# Simulated properties of Na4Tl2Zn12Ag3Hg3Au36, polymorph F3

The nominal charges in Na4Tl2Zn12Ag3Hg3Au36 are Na +1, Tl +1, Zn +2, Ag +1, Hg +1 and Au -1. A structure search gave the polymorphs and their orderings their names. “The learned potential” is the interatomic potential of that search. These logs supplement a report on the compound, whose other calculations supply the inputs that aren't derived here.

F3-106, an ordering of polymorph F3, as partly relaxed in r²SCAN+rVV10 with no U, in fractional coordinates:
P1; a 9.700, b 10.560, c 10.599, α 84.4, β 74.8, γ 79.9
Na 0.552 0.412 0.398
Na 0.455 0.588 0.599
Na 0.059 0.905 0.903
Na 0.782 0.263 0.931
Tl 0.284 0.750 0.422
Tl 0.892 0.074 0.734
Zn 0.283 0.286 0.946
Zn 0.057 0.383 0.386
Zn 0.454 0.119 0.112
Zn 0.222 0.217 0.556
Zn 0.615 0.954 0.281
Zn 0.384 0.046 0.724
Zn 0.779 0.782 0.445
Zn 0.558 0.884 0.881
Zn 0.951 0.617 0.611
Zn 0.731 0.716 0.047
Zn 0.119 0.448 0.776
Zn 0.889 0.550 0.220
Ag 0.451 0.845 0.147
Ag 0.113 0.932 0.260
Ag 0.615 0.430 0.769
Hg 0.948 0.096 0.095
Hg 0.712 0.255 0.570
Hg 0.220 0.743 0.074
Au 0.044 0.652 0.350
Au 0.290 0.012 0.985
Au 0.177 0.474 0.150
Au 0.167 0.193 0.182
Au 0.856 0.308 0.296
Au 0.483 0.363 0.038
Au 0.401 0.568 0.226
Au 0.331 0.028 0.347
Au 0.342 0.308 0.312
Au 0.197 0.966 0.623
Au 0.030 0.136 0.453
Au 0.648 0.202 0.208
Au 0.389 0.318 0.684
Au 0.623 0.685 0.308
Au 0.505 0.141 0.479
Au 0.497 0.855 0.519
Au 0.148 0.696 0.706
Au 0.813 0.033 0.373
Au 0.548 0.153 0.853
Au 0.785 0.519 0.482
Au 0.669 0.975 0.642
Au 0.666 0.691 0.687
Au 0.359 0.798 0.792
Au 0.979 0.864 0.533
Au 0.712 0.977 0.021
Au 0.951 0.352 0.649
Au 0.845 0.807 0.807
Au 0.833 0.526 0.852
Au 0.529 0.637 0.957
Au 0.218 0.479 0.517
Au 0.886 0.821 0.182
Au 0.123 0.184 0.819
Au 0.013 0.639 0.978
Au 0.998 0.364 0.021
Au 0.695 0.469 0.123
Au 0.316 0.529 0.871
Na has 9 or 10 Au at 2.85–3.25 Å; Tl has 9 Au at 2.84–3.25 Å; Zn has 8 or 9 Au at 2.63–2.98 Å; Ag has 6 to 9 Au at 2.86–3.20 Å; Hg has 9 Au at 2.89–3.21 Å; Au–Au contacts of 2.82–3.12 Å.
By those neighbours, the Na polyhedra share edges and faces with one another and form chains; the Tl polyhedra share edges with one another and form isolated groups; the Zn polyhedra share corners, edges and faces with one another and form sheets; the Ag polyhedra share corners and edges with one another and form isolated groups; the Hg polyhedra share edges with one another and form isolated groups. All the bonds between cations and anions together form a three-dimensional network.

F3-1, one ordering of polymorph F3, as relaxed in r²SCAN+rVV10 with no U, in fractional coordinates:
P1; a 9.693, b 10.578, c 10.581, α 84.2, β 74.8, γ 79.7
Na 0.949 0.091 0.102
Na 0.553 0.409 0.398
Na 0.887 0.072 0.727
Na 0.223 0.734 0.070
Tl 0.054 0.907 0.900
Tl 0.783 0.256 0.930
Zn 0.284 0.284 0.944
Zn 0.058 0.388 0.385
Zn 0.453 0.122 0.111
Zn 0.221 0.223 0.554
Zn 0.623 0.953 0.278
Zn 0.387 0.049 0.720
Zn 0.783 0.783 0.444
Zn 0.553 0.883 0.887
Zn 0.950 0.619 0.610
Zn 0.728 0.716 0.051
Zn 0.116 0.450 0.775
Zn 0.890 0.553 0.220
Ag 0.447 0.840 0.155
Ag 0.285 0.757 0.425
Ag 0.612 0.427 0.763
Hg 0.120 0.924 0.262
Hg 0.718 0.245 0.569
Hg 0.450 0.592 0.593
Au 0.058 0.651 0.349
Au 0.291 0.013 0.986
Au 0.176 0.474 0.146
Au 0.166 0.192 0.185
Au 0.860 0.307 0.292
Au 0.478 0.370 0.038
Au 0.388 0.574 0.236
Au 0.336 0.026 0.347
Au 0.341 0.307 0.311
Au 0.194 0.973 0.618
Au 0.027 0.143 0.458
Au 0.648 0.201 0.211
Au 0.387 0.320 0.680
Au 0.614 0.681 0.313
Au 0.505 0.141 0.479
Au 0.495 0.859 0.514
Au 0.149 0.699 0.701
Au 0.816 0.033 0.376
Au 0.549 0.150 0.845
Au 0.787 0.518 0.478
Au 0.670 0.968 0.643
Au 0.662 0.688 0.685
Au 0.361 0.802 0.794
Au 0.982 0.865 0.537
Au 0.707 0.975 0.020
Au 0.952 0.353 0.644
Au 0.837 0.807 0.806
Au 0.830 0.526 0.849
Au 0.527 0.637 0.962
Au 0.224 0.488 0.512
Au 0.888 0.814 0.185
Au 0.125 0.184 0.813
Au 0.011 0.633 0.975
Au 0.001 0.358 0.022
Au 0.692 0.473 0.128
Au 0.314 0.532 0.871
Na has 9 or 10 Au at 2.86–3.30 Å; Tl has 9 Au at 2.94–3.24 Å; Zn has 8 or 9 Au at 2.62–3.03 Å; Ag has 6 or 9 Au at 2.80–3.19 Å; Hg has 8 or 9 Au at 2.86–3.15 Å; Au–Au contacts of 2.85–3.14 Å.
By those neighbours, the Na polyhedra share corners and edges with one another and form chains; the Tl polyhedra share edges with one another and form isolated groups; the Zn polyhedra share corners, edges and faces with one another and form sheets; the Ag polyhedra share corners and faces with one another and form isolated groups; the Hg polyhedra share edges with one another and form isolated groups. All the bonds between cations and anions together form a three-dimensional network.

F3-298, an ordering of polymorph F3, as partly relaxed in r²SCAN+rVV10 with no U, in fractional coordinates:
P1; a 9.702, b 10.579, c 10.584, α 84.3, β 75.2, γ 79.6
Na 0.285 0.755 0.423
Na 0.723 0.242 0.564
Na 0.619 0.426 0.764
Na 0.784 0.265 0.931
Tl 0.557 0.419 0.401
Tl 0.890 0.078 0.733
Zn 0.286 0.281 0.944
Zn 0.053 0.381 0.390
Zn 0.451 0.114 0.110
Zn 0.219 0.213 0.555
Zn 0.613 0.951 0.281
Zn 0.386 0.050 0.720
Zn 0.782 0.784 0.442
Zn 0.560 0.883 0.881
Zn 0.950 0.618 0.609
Zn 0.729 0.716 0.046
Zn 0.118 0.450 0.778
Zn 0.891 0.549 0.218
Ag 0.447 0.845 0.149
Ag 0.113 0.930 0.263
Ag 0.060 0.906 0.900
Hg 0.950 0.089 0.090
Hg 0.437 0.599 0.613
Hg 0.223 0.742 0.078
Au 0.054 0.655 0.349
Au 0.287 0.012 0.983
Au 0.177 0.472 0.155
Au 0.168 0.192 0.181
Au 0.862 0.300 0.288
Au 0.482 0.359 0.040
Au 0.399 0.572 0.227
Au 0.330 0.023 0.350
Au 0.340 0.306 0.316
Au 0.195 0.964 0.622
Au 0.029 0.134 0.451
Au 0.647 0.196 0.204
Au 0.382 0.313 0.685
Au 0.625 0.692 0.304
Au 0.505 0.138 0.477
Au 0.496 0.856 0.518
Au 0.141 0.701 0.708
Au 0.813 0.032 0.371
Au 0.551 0.152 0.849
Au 0.792 0.519 0.480
Au 0.671 0.976 0.640
Au 0.665 0.694 0.686
Au 0.356 0.807 0.798
Au 0.982 0.862 0.531
Au 0.710 0.977 0.022
Au 0.953 0.354 0.650
Au 0.845 0.810 0.808
Au 0.837 0.532 0.852
Au 0.528 0.636 0.957
Au 0.215 0.487 0.517
Au 0.889 0.821 0.181
Au 0.118 0.184 0.820
Au 0.014 0.645 0.981
Au 0.001 0.366 0.020
Au 0.697 0.469 0.118
Au 0.312 0.527 0.881
Na has 9 Au at 2.84–3.25 Å; Tl has 9 or 10 Au at 2.89–3.29 Å; Zn has 8 or 9 Au at 2.64–3.01 Å; Ag has 6 to 9 Au at 2.84–3.29 Å; Hg has 8 or 9 Au at 2.84–3.35 Å; Au–Au contacts of 2.84–3.14 Å.
By those neighbours, the Na polyhedra share edges and faces with one another and form isolated groups; no two Tl share an anion; the Zn polyhedra share corners, edges and faces with one another and form sheets; the Ag polyhedra share corners and edges with one another and form chains; the Hg polyhedra share edges with one another and form isolated groups. All the bonds between cations and anions together form a three-dimensional network.

A calculation below may use another cell or other axes, or relax the structure again.

## Charges and bonding of Na4Tl2Zn12Ag3Hg3Au36 in polymorph F3

Values are weighted means over 2 orderings of this polymorph, ordering F3-106 (P1) (56%) and ordering F3-1 (P1) (36%), which together stand for 92% of its weight at 300 K. Each one's share includes the orderings that it stands for, which have no DFT of their own.

Bader's analysis divides space at the surfaces across which the electron density has no gradient, so that each nucleus has a basin. The basins were found in the density of all electrons, rebuilt from the projector-augmented waves, with the weights of Yu and Trinkle in critic2. The smooth valence density was then added up in them, since a grid can't resolve the cusps at the nuclei.

### Ordering F3-106 (P1)

The cell has 60 atoms, and these vectors in Å, which fix the axes x, y and z and all fractional coordinates: a₁ = (9.7000, 0.0096, -0.0888); a₂ = (2.7737, 10.2294, -0.0072); a₃ = (1.9515, 0.5411, 10.3644). The density is that of r²SCAN+rVV10 in VASP at 600 eV, on a 4×4×3 mesh of k-points, and is tabulated on a grid of 162×180×180 points.

```
       N       E                     dE             d eps       ncg     rms          rms(c)
DAV:   1    -0.221214601286E+04   -0.22121E+04   -0.28966E+01 49328   0.329E+01    0.205E+01
DAV:   2    -0.221090532635E+04    0.12407E+01   -0.57899E+00 49008   0.263E+01    0.163E+01
DAV:   3    -0.221094873597E+04   -0.43410E-01   -0.12195E+00 52328   0.805E+00    0.100E+01
DAV:   4    -0.221094872954E+04    0.64284E-05   -0.24174E-01 46592   0.719E+00    0.131E+00
DAV:   5    -0.221094606239E+04    0.26671E-02   -0.70725E-02 41976   0.506E+00    0.394E-01
DAV:   6    -0.221094765501E+04   -0.15926E-02   -0.21091E-02 55112   0.119E+00    0.282E-01
DAV:   7    -0.221094811230E+04   -0.45729E-03   -0.49291E-03 45096   0.648E-01    0.187E-01
DAV:   8    -0.221094811932E+04   -0.70290E-05   -0.20036E-03 36360   0.770E-01    0.463E-02
DAV:   9    -0.221094810821E+04    0.11114E-04   -0.73151E-04 33720   0.363E-01    0.278E-02
DAV:  10    -0.221094809612E+04    0.12094E-04   -0.98948E-05 23344   0.851E-02
   1 F= -.22109481E+04 E0= -.22109141E+04  d E =-.679374E-01
```

This is critic2's table, with the atoms in order of atomic number. Volumes are in bohr³, each of 0.14818 Å³. The last column has the valence electrons in each basin, and the columns cp, ncp and mult, which label the sites, aren't used. Nor are Pop and Lap, the sums of the whole density and its Laplacian, which the cusps spoil.

```
* Integrated atomic properties
# Integrable properties 1 to 4
# Id   cp   ncp   Name  Z   mult     Volume            Pop             Lap          electrons
  1    1    1      Na   11  --   5.28519986E+01  1.01293500E+01  6.60482199E-01  6.20262203E+00
  2    2    2      Na   11  --   5.37207752E+01  1.01748790E+01 -1.94089822E+00  6.20308712E+00
  3    3    3      Na   11  --   5.12846549E+01  1.01377107E+01 -2.10475584E+00  6.19842870E+00
  4    4    4      Na   11  --   5.13549166E+01  1.01054454E+01  1.40504898E+00  6.20086272E+00
  5    5    5      Zn   30  --   7.31375062E+01  2.87396431E+01 -8.74502644E-01  1.13308198E+01
  6    6    6      Zn   30  --   7.37176177E+01  2.87964613E+01  7.22402206E-01  1.13402435E+01
  7    7    7      Zn   30  --   7.42922627E+01  2.83133010E+01  9.39365026E-01  1.13547640E+01
  8    8    8      Zn   30  --   7.44665864E+01  4.62010377E+01  1.18540260E+01  1.13341053E+01
  9    9    9      Zn   30  --   7.52587225E+01  2.82274612E+01  2.49621112E-01  1.13661117E+01
  10   10   10     Zn   30  --   7.46424321E+01  2.82562080E+01 -3.16846113E+00  1.13477688E+01
  11   11   11     Zn   30  --   7.28295571E+01  3.31707274E+01 -2.06198965E+00  1.13209412E+01
  12   12   12     Zn   30  --   7.50905255E+01  2.83347007E+01  7.94685615E-02  1.13685549E+01
  13   13   13     Zn   30  --   7.34649316E+01  3.51135386E+01  4.06321771E+00  1.13341518E+01
  14   14   14     Zn   30  --   7.45804831E+01  2.83447227E+01  1.96957343E+00  1.13599654E+01
  15   15   15     Zn   30  --   7.32923324E+01  2.86962211E+01 -9.35103779E-02  1.13234113E+01
  16   16   16     Zn   30  --   7.30851462E+01  2.90123852E+01  4.02530415E-01  1.13299563E+01
  17   17   17     Ag   47  --   1.12719548E+02  4.57081230E+01 -1.54613340E+00  1.89111429E+01
  18   18   18     Ag   47  --   1.10557740E+02  4.56281259E+01  5.63851780E-01  1.87987243E+01
  19   19   19     Ag   47  --   1.18686959E+02  4.52178352E+01 -1.92837113E-01  1.88490267E+01
  20   20   20     Au   79  --   1.32313433E+02  7.84895191E+01 -2.61276331E-01  1.93720404E+01
  21   21   21     Au   79  --   1.39118679E+02  8.27100452E+01  1.02635796E+00  1.94271936E+01
  22   22   22     Au   79  --   1.23901971E+02  7.77718602E+01 -1.31625119E+00  1.92275278E+01
  23   23   23     Au   79  --   1.24530861E+02  8.16711302E+01  1.95438762E+00  1.92521260E+01
  24   24   24     Au   79  --   1.31957512E+02  7.60981163E+01  6.60536297E-01  1.93097233E+01
  25   25   25     Au   79  --   1.30542572E+02  7.72588912E+01  4.81516355E-01  1.92960563E+01
  26   26   26     Au   79  --   1.34295800E+02  7.93579826E+01 -3.80109933E+00  1.92200104E+01
  27   27   27     Au   79  --   1.28265458E+02  7.68530716E+01  1.93026507E+00  1.93163752E+01
  28   28   28     Au   79  --   1.28182296E+02  7.52615553E+01 -2.61606858E+00  1.92674294E+01
  29   29   29     Au   79  --   1.34958924E+02  1.25710430E+02 -9.86464728E-01  1.93507030E+01
  30   30   30     Au   79  --   1.29205742E+02  7.45056715E+01  1.09048514E-02  1.92972444E+01
  31   31   31     Au   79  --   1.36085131E+02  7.52328441E+01  1.69459729E-01  1.93407360E+01
  32   32   32     Au   79  --   1.43670664E+02  8.02533805E+01  6.80372847E-01  1.94516849E+01
  33   33   33     Au   79  --   1.44648007E+02  7.62749359E+01  9.09908055E-01  1.94841389E+01
  34   34   34     Au   79  --   1.30477791E+02  7.93916811E+01  2.78423710E+00  1.92910465E+01
  35   35   35     Au   79  --   1.31665313E+02  7.54362794E+01  2.20024220E+01  1.93201410E+01
  36   36   36     Au   79  --   1.38011549E+02  8.02464750E+01 -8.29411275E+00  1.93750796E+01
  37   37   37     Au   79  --   1.27428813E+02  8.04837700E+01 -1.05209247E+00  1.92589235E+01
  38   38   38     Au   79  --   1.39536125E+02  7.44765402E+01  8.15679902E-01  1.94172848E+01
  39   39   39     Au   79  --   1.43758911E+02  7.62933670E+01 -2.18714139E+00  1.94559006E+01
  40   40   40     Au   79  --   1.27223415E+02  7.43430524E+01  2.05422876E+00  1.92888078E+01
  41   41   41     Au   79  --   1.29938336E+02  7.60341396E+01  1.41177440E+00  1.93049554E+01
  42   42   42     Au   79  --   1.36247591E+02  7.53015272E+01  1.55222397E+00  1.93426648E+01
  43   43   43     Au   79  --   1.28963888E+02  7.49067406E+01 -3.85213007E+00  1.93059066E+01
  44   44   44     Au   79  --   1.44694249E+02  7.82058641E+01  7.49126026E-01  1.95018707E+01
  45   45   45     Au   79  --   1.38538990E+02  7.73312005E+01 -1.44676673E+00  1.94199103E+01
  46   46   46     Au   79  --   1.31774836E+02  7.89453728E+01 -1.51524020E+00  1.93251465E+01
  47   47   47     Au   79  --   1.29848157E+02  7.71967196E+01  2.53476034E+00  1.93050349E+01
  48   48   48     Au   79  --   1.26237156E+02  7.57564908E+01 -2.83565317E+00  1.92597080E+01
  49   49   49     Au   79  --   1.45094824E+02  8.03680416E+01 -1.52383882E-01  1.94854461E+01
  50   50   50     Au   79  --   1.36525268E+02  7.51400807E+01 -9.63872747E-01  1.93759347E+01
  51   51   51     Au   79  --   1.43813577E+02  7.92326758E+01 -2.21755051E+00  1.94777015E+01
  52   52   52     Au   79  --   1.30053730E+02  1.05049532E+02  1.20388526E+01  1.92988124E+01
  53   53   53     Au   79  --   1.29426140E+02  7.54048305E+01 -6.71592251E+00  1.92864208E+01
  54   54   54     Au   79  --   1.32852456E+02  7.52080420E+01 -3.36677655E+00  1.93075100E+01
  55   55   55     Au   79  --   1.32310854E+02  7.85852906E+01  1.12435840E+00  1.93130335E+01
  56   56   56     Hg   80  --   1.42572198E+02  7.69977133E+01 -9.42937418E-01  1.99810231E+01
  57   57   57     Hg   80  --   1.36700742E+02  7.93082511E+01 -2.26286524E+00  1.99413940E+01
  58   58   58     Hg   80  --   1.33424029E+02  7.74113094E+01 -6.75514857E-01  1.99090348E+01
  59   59   59     Tl   81  --   1.36230104E+02  1.24370638E+02 -1.76521987E+01  1.46372050E+01
  60   60   60     Tl   81  --   1.45353570E+02  7.67983057E+01 -7.03551963E-01  1.47264240E+01
------------------------------------------------------------------------------------------------
  Sum                            6.94941436E+03  3.84398124E+03  7.05201453E-11  1.00300000E+03
```

critic2 took 19.6 s, reading the grids included, with 16 threads (AMD EPYC).

The basins hold 1003.000 of the cell's 1003 valence electrons, and fill 1029.80 of its 1029.80 Å³. An atom's charge is the valence count that the calculation gives it, less the electrons N in its basin. Its radius is that of a sphere of the basin's volume.

| Site | Atoms | Fractional position | Valence | N | Charge (e) | Volume (Å³) | Radius (Å) |
| --- | --- | --- | --- | --- | --- | --- | --- |
| Na1 | 1 | 0.448 0.602 0.588 | 7 | 6.203 | +0.797 | 7.83 | 1.23 |
| Na2 | 1 | 0.545 0.401 0.412 | 7 | 6.203 | +0.797 | 7.96 | 1.24 |
| Na3 | 1 | 0.941 0.097 0.095 | 7 | 6.198 | +0.802 | 7.60 | 1.22 |
| Na4 | 1 | 0.218 0.069 0.737 | 7 | 6.201 | +0.799 | 7.61 | 1.22 |
| Tl1 | 1 | 0.716 0.578 0.250 | 15 | 14.637 | +0.363 | 20.19 | 1.69 |
| Tl2 | 1 | 0.108 0.266 0.925 | 15 | 14.726 | +0.274 | 21.54 | 1.73 |
| Zn1 | 1 | 0.717 0.054 0.714 | 12 | 11.331 | +0.669 | 10.84 | 1.37 |
| Zn2 | 1 | 0.943 0.614 0.617 | 12 | 11.340 | +0.660 | 10.92 | 1.38 |
| Zn3 | 1 | 0.546 0.888 0.881 | 12 | 11.355 | +0.645 | 11.01 | 1.38 |
| Zn4 | 1 | 0.778 0.444 0.783 | 12 | 11.334 | +0.666 | 11.03 | 1.38 |
| Zn5 | 1 | 0.385 0.719 0.046 | 12 | 11.366 | +0.634 | 11.15 | 1.39 |
| Zn6 | 1 | 0.616 0.276 0.954 | 12 | 11.348 | +0.652 | 11.06 | 1.38 |
| Zn7 | 1 | 0.221 0.555 0.218 | 12 | 11.321 | +0.679 | 10.79 | 1.37 |
| Zn8 | 1 | 0.442 0.119 0.116 | 12 | 11.369 | +0.631 | 11.13 | 1.38 |
| Zn9 | 1 | 0.049 0.389 0.383 | 12 | 11.334 | +0.666 | 10.89 | 1.37 |
| Zn10 | 1 | 0.269 0.953 0.284 | 12 | 11.360 | +0.640 | 11.05 | 1.38 |
| Zn11 | 1 | 0.881 0.224 0.552 | 12 | 11.323 | +0.677 | 10.86 | 1.37 |
| Zn12 | 1 | 0.111 0.780 0.450 | 12 | 11.330 | +0.670 | 10.83 | 1.37 |
| Ag1 | 1 | 0.549 0.853 0.155 | 19 | 18.911 | +0.089 | 16.70 | 1.59 |
| Ag2 | 1 | 0.887 0.740 0.068 | 19 | 18.799 | +0.201 | 16.38 | 1.58 |
| Ag3 | 1 | 0.385 0.231 0.570 | 19 | 18.849 | +0.151 | 17.59 | 1.61 |
| Hg1 | 1 | 0.052 0.905 0.904 | 20 | 19.981 | +0.019 | 21.13 | 1.71 |
| Hg2 | 1 | 0.288 0.430 0.745 | 20 | 19.941 | +0.059 | 20.26 | 1.69 |
| Hg3 | 1 | 0.780 0.926 0.257 | 20 | 19.909 | +0.091 | 19.77 | 1.68 |
| Au1 | 1 | 0.956 0.650 0.348 | 19 | 19.372 | -0.372 | 19.61 | 1.67 |
| Au2 | 1 | 0.710 0.015 0.988 | 19 | 19.427 | -0.427 | 20.62 | 1.70 |
| Au3 | 1 | 0.823 0.850 0.526 | 19 | 19.227 | -0.227 | 18.36 | 1.64 |
| Au4 | 1 | 0.833 0.818 0.806 | 19 | 19.252 | -0.252 | 18.45 | 1.64 |
| Au5 | 1 | 0.144 0.704 0.692 | 19 | 19.310 | -0.310 | 19.55 | 1.67 |
| Au6 | 1 | 0.517 0.962 0.637 | 19 | 19.296 | -0.296 | 19.34 | 1.67 |
| Au7 | 1 | 0.599 0.774 0.432 | 19 | 19.220 | -0.220 | 19.90 | 1.68 |
| Au8 | 1 | 0.669 0.653 0.972 | 19 | 19.316 | -0.316 | 19.01 | 1.66 |
| Au9 | 1 | 0.658 0.689 0.692 | 19 | 19.267 | -0.267 | 18.99 | 1.66 |
| Au10 | 1 | 0.803 0.377 0.034 | 19 | 19.351 | -0.351 | 20.00 | 1.68 |
| Au11 | 1 | 0.970 0.547 0.864 | 19 | 19.297 | -0.297 | 19.15 | 1.66 |
| Au12 | 1 | 0.352 0.792 0.798 | 19 | 19.341 | -0.341 | 20.17 | 1.69 |
| Au13 | 1 | 0.611 0.316 0.682 | 19 | 19.452 | -0.452 | 21.29 | 1.72 |
| Au14 | 1 | 0.377 0.692 0.315 | 19 | 19.484 | -0.484 | 21.43 | 1.72 |
| Au15 | 1 | 0.495 0.521 0.859 | 19 | 19.291 | -0.291 | 19.33 | 1.67 |
| Au16 | 1 | 0.503 0.481 0.145 | 19 | 19.320 | -0.320 | 19.51 | 1.67 |
| Au17 | 1 | 0.852 0.294 0.304 | 19 | 19.375 | -0.375 | 20.45 | 1.70 |
| Au18 | 1 | 0.187 0.627 0.967 | 19 | 19.259 | -0.259 | 18.88 | 1.65 |
| Au19 | 1 | 0.452 0.147 0.847 | 19 | 19.417 | -0.417 | 20.68 | 1.70 |
| Au20 | 1 | 0.215 0.518 0.481 | 19 | 19.456 | -0.456 | 21.30 | 1.72 |
| Au21 | 1 | 0.331 0.357 0.025 | 19 | 19.289 | -0.289 | 18.85 | 1.65 |
| Au22 | 1 | 0.334 0.313 0.309 | 19 | 19.305 | -0.305 | 19.25 | 1.66 |
| Au23 | 1 | 0.641 0.208 0.202 | 19 | 19.343 | -0.343 | 20.19 | 1.69 |
| Au24 | 1 | 0.021 0.467 0.136 | 19 | 19.306 | -0.306 | 19.11 | 1.66 |
| Au25 | 1 | 0.288 0.979 0.023 | 19 | 19.502 | -0.502 | 21.44 | 1.72 |
| Au26 | 1 | 0.049 0.351 0.648 | 19 | 19.420 | -0.420 | 20.53 | 1.70 |
| Au27 | 1 | 0.155 0.193 0.193 | 19 | 19.325 | -0.325 | 19.53 | 1.67 |
| Au28 | 1 | 0.167 0.148 0.474 | 19 | 19.305 | -0.305 | 19.24 | 1.66 |
| Au29 | 1 | 0.471 0.043 0.363 | 19 | 19.260 | -0.260 | 18.71 | 1.65 |
| Au30 | 1 | 0.782 0.483 0.521 | 19 | 19.485 | -0.485 | 21.50 | 1.72 |
| Au31 | 1 | 0.114 0.818 0.179 | 19 | 19.376 | -0.376 | 20.23 | 1.69 |
| Au32 | 1 | 0.877 0.181 0.816 | 19 | 19.478 | -0.478 | 21.31 | 1.72 |
| Au33 | 1 | 0.987 0.022 0.361 | 19 | 19.299 | -0.299 | 19.27 | 1.66 |
| Au34 | 1 | 0.002 0.979 0.636 | 19 | 19.286 | -0.286 | 19.18 | 1.66 |
| Au35 | 1 | 0.305 0.877 0.531 | 19 | 19.308 | -0.308 | 19.69 | 1.68 |
| Au36 | 1 | 0.684 0.129 0.471 | 19 | 19.313 | -0.313 | 19.61 | 1.67 |

For an error bar the charges were found again in r²SCAN with lighter settings: 500 eV, a 3×3×3 mesh, a grid of 144×150×150 points and no rVV10.

```
* Integrated atomic properties
# Integrable properties 1 to 4
# Id   cp   ncp   Name  Z   mult     Volume            Pop             Lap          electrons
  1    1    1      Na   11  --   5.29860434E+01  1.01194176E+01  2.55281045E+00  6.20234333E+00
  2    2    2      Na   11  --   5.38670563E+01  1.01612486E+01  3.08808097E-01  6.20318399E+00
  3    3    3      Na   11  --   5.13922829E+01  1.00643392E+01 -2.45402275E-01  6.19816228E+00
  4    4    4      Na   11  --   5.14694005E+01  1.00298120E+01 -4.63143285E+00  6.20073912E+00
  5    5    5      Zn   30  --   7.29609870E+01  3.02286599E+01  9.82718282E-01  1.13240853E+01
  6    6    6      Zn   30  --   7.35748040E+01  2.86717421E+01 -5.76299178E-01  1.13354346E+01
  7    7    7      Zn   30  --   7.41184154E+01  2.89597521E+01  4.70105042E+01  1.13492430E+01
  8    8    8      Zn   30  --   7.42718496E+01  2.80473828E+01  1.82982477E+00  1.13275112E+01
  9    9    9      Zn   30  --   7.50790496E+01  2.87293330E+01  8.56617481E+00  1.13605147E+01
  10   10   10     Zn   30  --   7.44341491E+01  2.83894171E+01 -6.66117021E+00  1.13401887E+01
  11   11   11     Zn   30  --   7.26457127E+01  2.82834153E+01  1.32773406E+00  1.13140640E+01
  12   12   12     Zn   30  --   7.48968836E+01  2.84120302E+01  3.04886901E+01  1.13622427E+01
  13   13   13     Zn   30  --   7.33052115E+01  2.81364188E+01  1.72112576E+00  1.13291275E+01
  14   14   14     Zn   30  --   7.43861073E+01  2.82623744E+01 -5.98257666E-01  1.13541128E+01
  15   15   15     Zn   30  --   7.30841392E+01  2.81684838E+01 -4.70703802E-01  1.13165863E+01
  16   16   16     Zn   30  --   7.28559772E+01  2.85939805E+01 -1.50648387E+00  1.13214436E+01
  17   17   17     Ag   47  --   1.13173753E+02  4.94395255E+01 -3.32224352E+00  1.89237562E+01
  18   18   18     Ag   47  --   1.10900478E+02  4.70109264E+01  2.90997351E+00  1.88064652E+01
  19   19   19     Ag   47  --   1.18962297E+02  4.49361049E+01  2.74046839E+01  1.88562496E+01
  20   20   20     Au   79  --   1.32394784E+02  7.40251037E+01 -5.60872983E-01  1.93765461E+01
  21   21   21     Au   79  --   1.39054365E+02  7.43615753E+01  1.30588192E+00  1.94288027E+01
  22   22   22     Au   79  --   1.23985412E+02  7.39469170E+01 -1.94507255E+00  1.92308937E+01
  23   23   23     Au   79  --   1.24520702E+02  8.27658295E+01  3.22120030E+00  1.92517509E+01
  24   24   24     Au   79  --   1.31828419E+02  7.43235456E+01  9.51423181E+00  1.93074226E+01
  25   25   25     Au   79  --   1.30451252E+02  7.23116985E+01 -4.55744441E-01  1.92956103E+01
  26   26   26     Au   79  --   1.34264870E+02  8.39778184E+01 -1.72721892E+00  1.92191888E+01
  27   27   27     Au   79  --   1.28354499E+02  8.41076512E+01 -3.59718169E+00  1.93213046E+01
  28   28   28     Au   79  --   1.28157123E+02  7.97247600E+01 -2.85431874E+00  1.92678717E+01
  29   29   29     Au   79  --   1.35033457E+02  7.44602416E+01 -2.34494866E+00  1.93527432E+01
  30   30   30     Au   79  --   1.29175039E+02  7.50764715E+01  4.18948797E+00  1.92962161E+01
  31   31   31     Au   79  --   1.36217110E+02  7.41281493E+01 -4.14045007E+01  1.93439386E+01
  32   32   32     Au   79  --   1.43745996E+02  7.60531984E+01 -7.22353003E-01  1.94526979E+01
  33   33   33     Au   79  --   1.44699179E+02  8.04168674E+01  5.69012676E-01  1.94841003E+01
  34   34   34     Au   79  --   1.30548329E+02  7.99175760E+01 -9.93734288E-01  1.92932980E+01
  35   35   35     Au   79  --   1.31763763E+02  7.53742593E+01 -2.70336407E+00  1.93219530E+01
  36   36   36     Au   79  --   1.38013082E+02  7.45152081E+01  3.34371716E-01  1.93761061E+01
  37   37   37     Au   79  --   1.27432328E+02  1.27272409E+02 -1.50350252E+01  1.92601342E+01
  38   38   38     Au   79  --   1.39527983E+02  2.27071534E+02 -5.79746258E+01  1.94209826E+01
  39   39   39     Au   79  --   1.43617154E+02  8.63987995E+01 -2.79870253E-01  1.94572992E+01
  40   40   40     Au   79  --   1.27286112E+02  7.36237858E+01  1.22234919E-01  1.92904456E+01
  41   41   41     Au   79  --   1.29933953E+02  8.05405115E+01  2.40941401E+00  1.93070928E+01
  42   42   42     Au   79  --   1.36245075E+02  7.54504359E+01 -5.77098567E-01  1.93434244E+01
  43   43   43     Au   79  --   1.28954974E+02  7.76267412E+01  9.82555807E-02  1.93055645E+01
  44   44   44     Au   79  --   1.44624629E+02  7.41852864E+01  3.14362036E+00  1.95020118E+01
  45   45   45     Au   79  --   1.38664412E+02  8.33074390E+01  9.20986104E-01  1.94255770E+01
  46   46   46     Au   79  --   1.31803017E+02  8.74639594E+01 -7.60500639E+00  1.93278128E+01
  47   47   47     Au   79  --   1.29931261E+02  8.80118507E+01  1.07230262E+00  1.93078916E+01
  48   48   48     Au   79  --   1.26211682E+02  7.38839208E+01 -3.26049391E+00  1.92605532E+01
  49   49   49     Au   79  --   1.45023553E+02  7.42754828E+01 -4.14263120E-01  1.94894587E+01
  50   50   50     Au   79  --   1.36556809E+02  7.82369476E+01 -2.55675526E-02  1.93784815E+01
  51   51   51     Au   79  --   1.43829371E+02  7.37151096E+01  7.70535015E-01  1.94809627E+01
  52   52   52     Au   79  --   1.30203434E+02  7.85542869E+01  1.76277747E+00  1.93044861E+01
  53   53   53     Au   79  --   1.29508535E+02  7.56801083E+01 -1.21843924E+00  1.92916707E+01
  54   54   54     Au   79  --   1.32927417E+02  7.30285051E+01  2.93861058E+00  1.93078988E+01
  55   55   55     Au   79  --   1.32337848E+02  7.25994710E+01  1.62517896E+00  1.93151203E+01
  56   56   56     Hg   80  --   1.42628857E+02  7.36053315E+01 -5.96306210E+00  1.99795473E+01
  57   57   57     Hg   80  --   1.36790666E+02  7.31944496E+01 -4.08904407E+00  1.99419576E+01
  58   58   58     Hg   80  --   1.33418048E+02  7.69160916E+01  2.55527103E+00  1.99067164E+01
  59   59   59     Tl   81  --   1.36083280E+02  7.66589674E+01  2.33396766E-02  1.46289913E+01
  60   60   60     Tl   81  --   1.45301980E+02  7.85102705E+01  1.20840390E+01  1.47200249E+01
------------------------------------------------------------------------------------------------
  Sum                            6.94941436E+03  3.89394293E+03  5.54223334E-11  1.00300000E+03
```

critic2 took 12.6 s, reading the grids included, with 16 threads (AMD EPYC).

The error bar is the size of the change in each element's mean. It covers the settings, but neither the functional nor the choice of how to divide space.

| Element | First run (e) | Lighter settings (e) | ± |
| --- | --- | --- | --- |
| Na | +0.799 | +0.799 | 0.000 |
| Tl | +0.318 | +0.325 | 0.007 |
| Zn | +0.657 | +0.664 | 0.006 |
| Ag | +0.147 | +0.138 | 0.009 |
| Hg | +0.056 | +0.057 | 0.001 |
| Au | -0.342 | -0.344 | 0.002 |

Hirshfeld's rule divides space otherwise. It shares the density at each point among the atoms in proportion to their free, neutral densities, and usually gives smaller charges. Here it was applied to the smooth valence density of the first run.

```
* Integrated atomic properties
# Integrable properties 1 to 4
# Id   cp   ncp   Name  Z   mult     Volume            Pop             Lap          electrons
  1    1    1      Na   11  --   8.64480791E+01  1.09415592E+01  1.73636997E+00  7.00438394E+00
  2    2    2      Na   11  --   8.76993200E+01  1.09790696E+01  1.68360552E+00  6.99602362E+00
  3    3    3      Na   11  --   8.38239392E+01  1.09643140E+01  1.75475429E+00  7.01290377E+00
  4    4    4      Na   11  --   8.38322835E+01  1.09283621E+01  1.71342042E+00  7.01168967E+00
  5    5    5      Zn   30  --   8.98267604E+01  2.93560943E+01  1.04960930E+00  1.19473609E+01
  6    6    6      Zn   30  --   9.02581607E+01  2.94058926E+01  1.05532865E+00  1.19497244E+01
  7    7    7      Zn   30  --   9.07873122E+01  2.89087834E+01  9.98261578E-01  1.19509211E+01
  8    8    8      Zn   30  --   9.13929092E+01  4.68079441E+01  8.59253605E-01  1.19411769E+01
  9    9    9      Zn   30  --   9.13494809E+01  2.88111932E+01  1.00390219E+00  1.19505140E+01
  10   10   10     Zn   30  --   9.14125767E+01  2.88549917E+01  1.02431488E+00  1.19467824E+01
  11   11   11     Zn   30  --   8.99180894E+01  3.37958216E+01  9.97963351E-01  1.19461783E+01
  12   12   12     Zn   30  --   9.11037012E+01  2.89167806E+01  9.99478670E-01  1.19514320E+01
  13   13   13     Zn   30  --   8.99655366E+01  3.57223168E+01  9.67796780E-01  1.19430096E+01
  14   14   14     Zn   30  --   9.07948291E+01  2.89332518E+01  1.00976123E+00  1.19492876E+01
  15   15   15     Zn   30  --   9.05280474E+01  2.93141425E+01  1.01531368E+00  1.19416165E+01
  16   16   16     Zn   30  --   8.99809229E+01  2.96297612E+01  1.03419400E+00  1.19474910E+01
  17   17   17     Ag   47  --   1.14403684E+02  4.57676314E+01 -5.42462087E-02  1.89631346E+01
  18   18   18     Ag   47  --   1.16525971E+02  4.58167737E+01  2.01317703E-01  1.89805068E+01
  19   19   19     Ag   47  --   1.22564802E+02  4.53488913E+01  1.01062819E-01  1.89747784E+01
  20   20   20     Au   79  --   1.22174572E+02  7.81306633E+01 -6.41255435E-01  1.90127588E+01
  21   21   21     Au   79  --   1.26553758E+02  8.23135100E+01 -7.07012649E-01  1.90325759E+01
  22   22   22     Au   79  --   1.18257663E+02  7.75566540E+01 -3.89249895E-01  1.90126059E+01
  23   23   23     Au   79  --   1.18298136E+02  8.14339086E+01 -4.27511136E-01  1.90157940E+01
  24   24   24     Au   79  --   1.23586426E+02  7.58198382E+01 -4.99206671E-01  1.90327777E+01
  25   25   25     Au   79  --   1.22437304E+02  7.69856082E+01 -4.79687619E-01  1.90245979E+01
  26   26   26     Au   79  --   1.27628888E+02  7.91699472E+01 -4.20665243E-01  1.90319690E+01
  27   27   27     Au   79  --   1.20049146E+02  7.65544654E+01 -5.22777165E-01  1.90183652E+01
  28   28   28     Au   79  --   1.21187224E+02  7.50102412E+01 -4.61860105E-01  1.90172080E+01
  29   29   29     Au   79  --   1.24868751E+02  1.25382226E+02 -7.38364399E-01  1.90218677E+01
  30   30   30     Au   79  --   1.21652763E+02  7.42401987E+01 -4.66365111E-01  1.90315053E+01
  31   31   31     Au   79  --   1.26257559E+02  7.49271916E+01 -5.70827605E-01  1.90369538E+01
  32   32   32     Au   79  --   1.27975939E+02  7.98263973E+01 -7.64205646E-01  1.90267327E+01
  33   33   33     Au   79  --   1.27820567E+02  7.58100643E+01 -8.42616004E-01  1.90207138E+01
  34   34   34     Au   79  --   1.22321047E+02  7.91181892E+01 -5.00750768E-01  1.90186043E+01
  35   35   35     Au   79  --   1.22563942E+02  7.51306391E+01 -5.97879446E-01  1.90144493E+01
  36   36   36     Au   79  --   1.26795317E+02  7.99018255E+01 -6.63320467E-01  1.90312429E+01
  37   37   37     Au   79  --   1.21041240E+02  8.02537934E+01 -4.04983404E-01  1.90299623E+01
  38   38   38     Au   79  --   1.26717448E+02  7.40777890E+01 -7.42674690E-01  1.90194707E+01
  39   39   39     Au   79  --   1.27773985E+02  7.58623930E+01 -7.71008179E-01  1.90268760E+01
  40   40   40     Au   79  --   1.19852290E+02  7.40704121E+01 -5.19880877E-01  1.90154235E+01
  41   41   41     Au   79  --   1.21688517E+02  7.57471081E+01 -5.16920626E-01  1.90196191E+01
  42   42   42     Au   79  --   1.26308615E+02  7.49924516E+01 -5.74749142E-01  1.90355206E+01
  43   43   43     Au   79  --   1.21147012E+02  7.46221291E+01 -5.42636145E-01  1.90203595E+01
  44   44   44     Au   79  --   1.28537416E+02  7.77238387E+01 -8.68165407E-01  1.90212005E+01
  45   45   45     Au   79  --   1.25631125E+02  7.69286340E+01 -7.35307686E-01  1.90178376E+01
  46   46   46     Au   79  --   1.22669950E+02  7.86359072E+01 -6.18040458E-01  1.90155326E+01
  47   47   47     Au   79  --   1.21406988E+02  7.69091107E+01 -5.17533662E-01  1.90191196E+01
  48   48   48     Au   79  --   1.19700455E+02  7.55139383E+01 -4.20370243E-01  1.90185719E+01
  49   49   49     Au   79  --   1.28224217E+02  7.99022459E+01 -8.44334675E-01  1.90203976E+01
  50   50   50     Au   79  --   1.25360517E+02  7.47872075E+01 -6.34465791E-01  1.90244143E+01
  51   51   51     Au   79  --   1.28425946E+02  7.87747295E+01 -8.40380586E-01  1.90203834E+01
  52   52   52     Au   79  --   1.21828452E+02  1.04770057E+02 -5.64959176E-01  1.90205021E+01
  53   53   53     Au   79  --   1.21696562E+02  7.51364386E+01 -5.04976012E-01  1.90191518E+01
  54   54   54     Au   79  --   1.24260855E+02  7.49266879E+01 -5.31567676E-01  1.90279497E+01
  55   55   55     Au   79  --   1.23741104E+02  7.83016249E+01 -5.01116799E-01  1.90312103E+01
  56   56   56     Hg   80  --   1.39058218E+02  7.69404636E+01 -1.28906503E-01  1.99246994E+01
  57   57   57     Hg   80  --   1.35378371E+02  7.92801029E+01 -1.22232096E-01  1.99130990E+01
  58   58   58     Hg   80  --   1.33389457E+02  7.74207362E+01  1.05590059E-02  1.99192284E+01
  59   59   59     Tl   81  --   1.47903480E+02  1.24765374E+02  1.26134062E+00  1.50456510E+01
  60   60   60     Tl   81  --   1.54626727E+02  7.71229253E+01  1.17540313E+00  1.50641804E+01
------------------------------------------------------------------------------------------------
  Sum                            6.94941436E+03  3.84398124E+03 -1.94270884E-08  1.00300000E+03
```

critic2 took 41.6 s, reading the grids included, with 16 threads (AMD EPYC).

| Element | Valence | Mean N | Hirshfeld charge (e) | Bader charge (e) |
| --- | --- | --- | --- | --- |
| Na | 7 | 7.006 | -0.006 | +0.799 |
| Tl | 15 | 15.055 | -0.055 | +0.318 |
| Zn | 12 | 11.947 | +0.053 | +0.657 |
| Ag | 19 | 18.973 | +0.027 | +0.147 |
| Hg | 20 | 19.919 | +0.081 | +0.056 |
| Au | 19 | 19.023 | -0.023 | -0.342 |

The nominal charges are oxidation states that were assumed with the composition, and not calculated, so they need not be this structure's. Against them the mean Bader charges are Na +0.80 for +1 (80%), Tl +0.32 for +1 (32%), Zn +0.66 for +2 (33%), Ag +0.15 for +1 (15%), Hg +0.06 for +1 (6%) and Au -0.34 for -1 (34%).

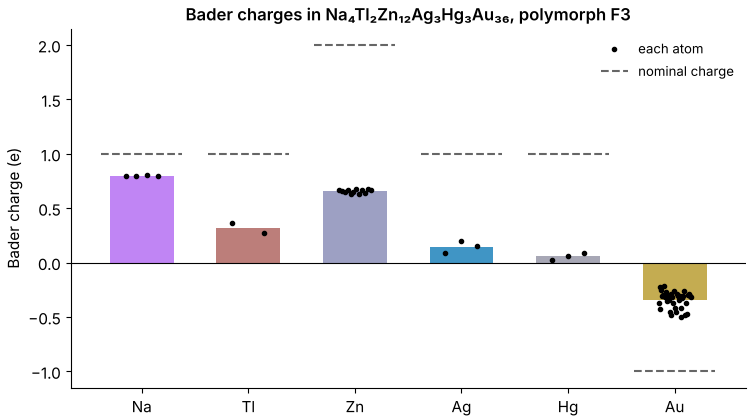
Ordering F3-106 (P1). The Bader charge of each atom (dots) and each element's mean (bars), with the assumed nominal charges (dashed).

Neighbours are pairs with no third atom in the sphere that they span, and within 1.2 times either atom's nearest distance, with each distance scaled by the two covalent radii. A contact with under a fifth of the density of the densest one between the same elements is left out, as is one whose line dips twice. Along each pair's straight line the density of all electrons was interpolated, and its least value found. That lies close to the bond critical point of an unbent bond. It is low where closed shells touch, and higher where electrons are shared. Its place divides the distance into two radii.

| Pair | Distance (Å) | In the cell | Least density (e/Å³) | First radius (Å) | Second radius (Å) |
| --- | --- | --- | --- | --- | --- |
| Zn6–Au10 | 2.628 | 1 | 0.314 | 1.18 | 1.45 |
| Zn8–Au21 | 2.630 | 1 | 0.314 | 1.16 | 1.47 |
| Zn1–Au4 | 2.632 | 1 | 0.314 | 1.18 | 1.45 |
| Zn3–Au8 | 2.635 | 1 | 0.314 | 1.16 | 1.48 |
| Zn7–Au16 | 2.635 | 1 | 0.312 | 1.19 | 1.45 |
| Zn2–Au3 | 2.639 | 1 | 0.308 | 1.19 | 1.45 |
| Zn10–Au33 | 2.639 | 1 | 0.308 | 1.19 | 1.45 |
| Zn2–Au5 | 2.643 | 1 | 0.307 | 1.19 | 1.45 |
| Zn5–Au8 | 2.645 | 1 | 0.311 | 1.16 | 1.48 |
| Zn10–Au27 | 2.649 | 1 | 0.304 | 1.19 | 1.46 |
| Zn4–Au15 | 2.650 | 1 | 0.304 | 1.17 | 1.48 |
| Zn5–Au18 | 2.651 | 1 | 0.301 | 1.19 | 1.46 |
| Zn12–Au5 | 2.655 | 1 | 0.299 | 1.19 | 1.46 |
| Zn12–Au35 | 2.655 | 1 | 0.300 | 1.19 | 1.46 |
| Zn1–Au6 | 2.656 | 1 | 0.298 | 1.20 | 1.46 |
| Zn6–Au21 | 2.658 | 1 | 0.301 | 1.17 | 1.49 |
| Zn3–Au6 | 2.659 | 1 | 0.297 | 1.20 | 1.46 |
| Zn7–Au24 | 2.660 | 1 | 0.296 | 1.20 | 1.46 |
| Zn3–Au19 | 2.661 | 1 | 0.298 | 1.20 | 1.46 |
| Zn1–Au36 | 2.662 | 1 | 0.296 | 1.20 | 1.46 |
| Zn9–Au22 | 2.662 | 1 | 0.297 | 1.20 | 1.46 |
| Zn3–Au12 | 2.664 | 1 | 0.294 | 1.20 | 1.47 |
| Zn9–Au17 | 2.665 | 1 | 0.295 | 1.20 | 1.47 |
| Zn2–Au11 | 2.669 | 1 | 0.293 | 1.20 | 1.47 |
| Zn9–Au28 | 2.669 | 1 | 0.292 | 1.20 | 1.47 |
| Zn11–Au30 | 2.670 | 1 | 0.293 | 1.17 | 1.50 |
| Zn1–Au34 | 2.671 | 1 | 0.293 | 1.20 | 1.47 |
| Zn2–Au9 | 2.671 | 1 | 0.292 | 1.20 | 1.47 |
| Zn3–Au25 | 2.672 | 1 | 0.293 | 1.20 | 1.47 |
| Zn5–Au25 | 2.672 | 1 | 0.293 | 1.18 | 1.50 |
| Zn7–Au22 | 2.672 | 1 | 0.293 | 1.18 | 1.50 |
| Zn10–Au29 | 2.673 | 1 | 0.292 | 1.20 | 1.47 |
| Zn11–Au36 | 2.673 | 1 | 0.290 | 1.20 | 1.47 |
| Zn11–Au28 | 2.674 | 1 | 0.291 | 1.18 | 1.50 |
| Zn5–Au16 | 2.676 | 1 | 0.290 | 1.20 | 1.47 |
| Zn8–Au23 | 2.677 | 1 | 0.288 | 1.20 | 1.47 |
| Zn3–Au4 | 2.680 | 1 | 0.288 | 1.18 | 1.50 |
| Zn7–Au1 | 2.682 | 1 | 0.287 | 1.18 | 1.50 |
| Zn1–Au19 | 2.684 | 1 | 0.284 | 1.18 | 1.50 |
| Zn12–Au33 | 2.686 | 1 | 0.284 | 1.18 | 1.50 |
| Zn4–Au11 | 2.687 | 1 | 0.283 | 1.21 | 1.48 |
| Zn6–Au32 | 2.687 | 1 | 0.284 | 1.21 | 1.48 |
| Zn6–Au2 | 2.687 | 1 | 0.285 | 1.21 | 1.48 |
| Zn6–Au23 | 2.687 | 1 | 0.282 | 1.21 | 1.48 |
| Zn9–Au1 | 2.687 | 1 | 0.285 | 1.18 | 1.50 |
| Zn8–Au27 | 2.688 | 1 | 0.283 | 1.21 | 1.48 |
| Zn11–Au34 | 2.691 | 1 | 0.283 | 1.21 | 1.48 |
| Zn9–Au24 | 2.692 | 1 | 0.281 | 1.21 | 1.48 |
| Zn11–Au17 | 2.692 | 1 | 0.281 | 1.21 | 1.48 |
| Zn12–Au3 | 2.692 | 1 | 0.282 | 1.18 | 1.51 |
| Zn12–Au14 | 2.693 | 1 | 0.280 | 1.18 | 1.51 |
| Zn8–Au29 | 2.696 | 1 | 0.282 | 1.21 | 1.48 |
| Zn10–Au14 | 2.698 | 1 | 0.278 | 1.21 | 1.48 |
| Zn4–Au9 | 2.702 | 1 | 0.277 | 1.22 | 1.49 |
| Zn12–Au1 | 2.702 | 1 | 0.275 | 1.19 | 1.51 |
| Zn1–Au13 | 2.704 | 1 | 0.273 | 1.22 | 1.49 |
| Zn12–Au20 | 2.704 | 1 | 0.276 | 1.22 | 1.49 |
| Zn10–Au35 | 2.707 | 1 | 0.274 | 1.22 | 1.49 |
| Zn2–Au26 | 2.708 | 1 | 0.272 | 1.22 | 1.49 |
| Zn5–Au12 | 2.708 | 1 | 0.273 | 1.22 | 1.49 |
| Zn4–Au32 | 2.709 | 1 | 0.274 | 1.19 | 1.52 |
| Zn4–Au10 | 2.710 | 1 | 0.274 | 1.22 | 1.49 |
| Zn8–Au2 | 2.711 | 1 | 0.276 | 1.19 | 1.52 |
| Zn2–Au30 | 2.712 | 1 | 0.268 | 1.22 | 1.49 |
| Zn1–Au32 | 2.713 | 1 | 0.270 | 1.19 | 1.52 |
| Zn11–Au13 | 2.713 | 1 | 0.272 | 1.19 | 1.52 |
| Zn8–Au25 | 2.717 | 1 | 0.272 | 1.20 | 1.52 |
| Zn7–Au31 | 2.723 | 1 | 0.262 | 1.23 | 1.50 |
| Zn10–Au25 | 2.723 | 1 | 0.266 | 1.23 | 1.50 |
| Zn7–Au14 | 2.724 | 1 | 0.268 | 1.20 | 1.53 |
| Zn6–Au15 | 2.726 | 1 | 0.265 | 1.20 | 1.53 |
| Zn9–Au30 | 2.726 | 1 | 0.264 | 1.23 | 1.50 |
| Zn7–Au18 | 2.729 | 1 | 0.265 | 1.20 | 1.53 |
| Zn11–Au26 | 2.740 | 1 | 0.258 | 1.21 | 1.53 |
| Zn4–Au26 | 2.744 | 1 | 0.258 | 1.21 | 1.54 |
| Zn5–Au31 | 2.748 | 1 | 0.256 | 1.24 | 1.51 |
| Zn10–Au31 | 2.748 | 1 | 0.256 | 1.24 | 1.51 |
| Zn4–Au30 | 2.750 | 1 | 0.253 | 1.24 | 1.51 |
| Zn9–Au20 | 2.755 | 1 | 0.248 | 1.24 | 1.52 |
| Zn2–Au20 | 2.757 | 1 | 0.249 | 1.24 | 1.52 |
| Zn7–Au20 | 2.762 | 1 | 0.249 | 1.24 | 1.52 |
| Zn4–Au13 | 2.769 | 1 | 0.246 | 1.25 | 1.52 |
| Zn3–Au2 | 2.776 | 1 | 0.240 | 1.25 | 1.53 |
| Zn11–Au32 | 2.777 | 1 | 0.240 | 1.25 | 1.53 |
| Zn6–Au19 | 2.784 | 1 | 0.237 | 1.25 | 1.53 |
| Zn9–Au26 | 2.790 | 1 | 0.239 | 1.26 | 1.53 |
| Zn8–Au19 | 2.811 | 1 | 0.229 | 1.26 | 1.55 |
| Zn2–Au1 | 2.818 | 1 | 0.230 | 1.27 | 1.55 |
| Zn5–Au14 | 2.818 | 1 | 0.227 | 1.27 | 1.55 |
| Zn12–Au31 | 2.846 | 1 | 0.217 | 1.28 | 1.57 |
| Zn6–Au13 | 2.871 | 1 | 0.205 | 1.29 | 1.58 |
| Zn1–Au2 | 2.877 | 1 | 0.207 | 1.29 | 1.58 |
| Zn5–Au15 | 2.877 | 1 | 0.208 | 1.29 | 1.58 |
| Zn12–Au34 | 2.879 | 1 | 0.207 | 1.30 | 1.58 |
| Zn10–Au28 | 2.884 | 1 | 0.206 | 1.30 | 1.59 |
| Zn9–Au27 | 2.888 | 1 | 0.206 | 1.30 | 1.59 |
| Zn8–Au22 | 2.903 | 1 | 0.200 | 1.31 | 1.60 |
| Zn3–Au9 | 2.911 | 1 | 0.197 | 1.31 | 1.60 |
| Zn7–Au21 | 2.925 | 1 | 0.193 | 1.32 | 1.61 |
| Zn1–Au3 | 2.939 | 1 | 0.191 | 1.32 | 1.62 |
| Zn11–Au33 | 2.942 | 1 | 0.188 | 1.32 | 1.62 |
| Zn2–Au4 | 2.949 | 1 | 0.188 | 1.33 | 1.62 |
| Zn6–Au16 | 2.969 | 1 | 0.182 | 1.34 | 1.63 |
| Zn4–Au8 | 2.980 | 1 | 0.176 | 1.34 | 1.64 |
| Au35–Au7 | 2.818 | 1 | 0.321 | 1.41 | 1.41 |
| Au26–Au28 | 2.837 | 1 | 0.320 | 1.42 | 1.42 |
| Au20–Au22 | 2.839 | 1 | 0.322 | 1.42 | 1.42 |
| Au30–Au9 | 2.840 | 1 | 0.317 | 1.42 | 1.42 |
| Au17–Au23 | 2.850 | 1 | 0.305 | 1.43 | 1.43 |
| Au2–Au4 | 2.853 | 1 | 0.308 | 1.43 | 1.43 |
| Au12–Au5 | 2.859 | 1 | 0.297 | 1.43 | 1.43 |
| Au1–Au3 | 2.861 | 1 | 0.304 | 1.43 | 1.43 |
| Au3–Au7 | 2.861 | 1 | 0.294 | 1.43 | 1.43 |
| Au29–Au7 | 2.870 | 1 | 0.290 | 1.44 | 1.44 |
| Au11–Au18 | 2.871 | 1 | 0.286 | 1.44 | 1.44 |
| Au22–Au29 | 2.874 | 1 | 0.290 | 1.44 | 1.44 |
| Au13–Au15 | 2.879 | 1 | 0.298 | 1.44 | 1.44 |
| Au14–Au16 | 2.880 | 1 | 0.298 | 1.44 | 1.44 |
| Au11–Au4 | 2.882 | 1 | 0.282 | 1.44 | 1.44 |
| Au16–Au21 | 2.882 | 1 | 0.283 | 1.44 | 1.44 |
| Au32–Au34 | 2.882 | 1 | 0.296 | 1.44 | 1.44 |
| Au17–Au33 | 2.883 | 1 | 0.285 | 1.44 | 1.44 |
| Au35–Au6 | 2.884 | 1 | 0.282 | 1.44 | 1.44 |
| Au28–Au35 | 2.886 | 1 | 0.281 | 1.44 | 1.44 |
| Au18–Au21 | 2.889 | 1 | 0.278 | 1.44 | 1.44 |
| Au22–Au27 | 2.892 | 1 | 0.272 | 1.45 | 1.45 |
| Au10–Au16 | 2.899 | 1 | 0.275 | 1.45 | 1.45 |
| Au12–Au15 | 2.904 | 1 | 0.272 | 1.45 | 1.45 |
| Au16–Au23 | 2.904 | 1 | 0.275 | 1.45 | 1.45 |
| Au29–Au36 | 2.905 | 1 | 0.269 | 1.45 | 1.45 |
| Au31–Au33 | 2.905 | 1 | 0.285 | 1.45 | 1.45 |
| Au25–Au31 | 2.908 | 1 | 0.282 | 1.45 | 1.45 |
| Au3–Au9 | 2.909 | 1 | 0.275 | 1.45 | 1.45 |
| Au3–Au34 | 2.909 | 1 | 0.269 | 1.45 | 1.45 |
| Au18–Au24 | 2.909 | 1 | 0.279 | 1.45 | 1.45 |
| Au34–Au35 | 2.909 | 1 | 0.276 | 1.45 | 1.45 |
| Au15–Au8 | 2.910 | 1 | 0.271 | 1.46 | 1.46 |
| Au24–Au27 | 2.910 | 1 | 0.271 | 1.46 | 1.46 |
| Au11–Au8 | 2.912 | 1 | 0.268 | 1.46 | 1.46 |
| Au25–Au27 | 2.912 | 1 | 0.284 | 1.46 | 1.46 |
| Au15–Au21 | 2.913 | 1 | 0.274 | 1.46 | 1.46 |
| Au4–Au9 | 2.914 | 1 | 0.265 | 1.46 | 1.46 |
| Au7–Au9 | 2.914 | 1 | 0.271 | 1.46 | 1.46 |
| Au6–Au9 | 2.916 | 1 | 0.265 | 1.46 | 1.46 |
| Au28–Au33 | 2.918 | 1 | 0.266 | 1.46 | 1.46 |
| Au17–Au27 | 2.921 | 1 | 0.264 | 1.46 | 1.46 |
| Au33–Au34 | 2.921 | 1 | 0.263 | 1.46 | 1.46 |
| Au4–Au8 | 2.924 | 1 | 0.270 | 1.46 | 1.46 |
| Au13–Au19 | 2.924 | 1 | 0.272 | 1.46 | 1.46 |
| Au19–Au21 | 2.926 | 1 | 0.274 | 1.46 | 1.46 |
| Au1–Au31 | 2.927 | 1 | 0.271 | 1.46 | 1.46 |
| Au34–Au5 | 2.927 | 1 | 0.261 | 1.46 | 1.46 |
| Au10–Au8 | 2.930 | 1 | 0.256 | 1.47 | 1.47 |
| Au33–Au36 | 2.931 | 1 | 0.258 | 1.47 | 1.47 |
| Au12–Au9 | 2.932 | 1 | 0.262 | 1.47 | 1.47 |
| Au23–Au29 | 2.932 | 1 | 0.268 | 1.47 | 1.47 |
| Au10–Au24 | 2.934 | 1 | 0.258 | 1.47 | 1.47 |
| Au15–Au9 | 2.936 | 1 | 0.268 | 1.47 | 1.47 |
| Au22–Au28 | 2.938 | 1 | 0.264 | 1.47 | 1.47 |
| Au28–Au34 | 2.941 | 1 | 0.266 | 1.47 | 1.47 |
| Au34–Au4 | 2.942 | 1 | 0.261 | 1.47 | 1.47 |
| Au28–Au29 | 2.944 | 1 | 0.255 | 1.47 | 1.47 |
| Au12–Au6 | 2.945 | 1 | 0.267 | 1.47 | 1.47 |
| Au11–Au5 | 2.946 | 1 | 0.262 | 1.47 | 1.47 |
| Au17–Au36 | 2.946 | 1 | 0.265 | 1.47 | 1.47 |
| Au35–Au5 | 2.946 | 1 | 0.266 | 1.47 | 1.47 |
| Au6–Au7 | 2.947 | 1 | 0.255 | 1.47 | 1.47 |
| Au22–Au23 | 2.949 | 1 | 0.251 | 1.47 | 1.47 |
| Au12–Au18 | 2.950 | 1 | 0.261 | 1.48 | 1.48 |
| Au29–Au35 | 2.950 | 1 | 0.258 | 1.48 | 1.48 |
| Au36–Au6 | 2.951 | 1 | 0.261 | 1.48 | 1.48 |
| Au12–Au35 | 2.953 | 1 | 0.256 | 1.48 | 1.48 |
| Au23–Au36 | 2.953 | 1 | 0.252 | 1.48 | 1.48 |
| Au20–Au26 | 2.955 | 1 | 0.257 | 1.48 | 1.48 |
| Au10–Au23 | 2.956 | 1 | 0.262 | 1.48 | 1.48 |
| Au3–Au36 | 2.958 | 1 | 0.243 | 1.48 | 1.48 |
| Au8–Au9 | 2.958 | 1 | 0.249 | 1.48 | 1.48 |
| Au13–Au30 | 2.958 | 1 | 0.265 | 1.48 | 1.48 |
| Au3–Au6 | 2.961 | 1 | 0.242 | 1.48 | 1.48 |
| Au15–Au18 | 2.962 | 1 | 0.246 | 1.48 | 1.48 |
| Au3–Au4 | 2.965 | 1 | 0.247 | 1.48 | 1.48 |
| Au16–Au22 | 2.967 | 1 | 0.255 | 1.48 | 1.48 |
| Au3–Au33 | 2.971 | 1 | 0.249 | 1.49 | 1.49 |
| Au14–Au20 | 2.973 | 1 | 0.257 | 1.49 | 1.49 |
| Au1–Au24 | 2.974 | 1 | 0.256 | 1.49 | 1.49 |
| Au19–Au6 | 2.974 | 1 | 0.261 | 1.49 | 1.49 |
| Au27–Au28 | 2.977 | 1 | 0.238 | 1.49 | 1.49 |
| Au2–Au32 | 2.980 | 1 | 0.249 | 1.49 | 1.49 |
| Au10–Au17 | 2.985 | 1 | 0.239 | 1.49 | 1.49 |
| Au13–Au36 | 2.988 | 1 | 0.253 | 1.49 | 1.49 |
| Au19–Au25 | 2.991 | 1 | 0.249 | 1.50 | 1.50 |
| Au20–Au5 | 2.991 | 1 | 0.252 | 1.50 | 1.50 |
| Au21–Au22 | 2.992 | 1 | 0.235 | 1.50 | 1.50 |
| Au27–Au33 | 2.994 | 1 | 0.245 | 1.50 | 1.50 |
| Au21–Au24 | 2.996 | 1 | 0.234 | 1.50 | 1.50 |
| Au10–Au11 | 2.999 | 1 | 0.242 | 1.50 | 1.50 |
| Au21–Au27 | 3.004 | 1 | 0.238 | 1.50 | 1.50 |
| Au11–Au24 | 3.006 | 1 | 0.228 | 1.50 | 1.50 |
| Au14–Au7 | 3.011 | 1 | 0.234 | 1.51 | 1.51 |
| Au18–Au5 | 3.011 | 1 | 0.224 | 1.51 | 1.51 |
| Au29–Au6 | 3.014 | 1 | 0.222 | 1.51 | 1.51 |
| Au16–Au8 | 3.015 | 1 | 0.232 | 1.51 | 1.51 |
| Au4–Au5 | 3.016 | 1 | 0.221 | 1.51 | 1.51 |
| Au26–Au32 | 3.016 | 1 | 0.237 | 1.51 | 1.51 |
| Au14–Au35 | 3.018 | 1 | 0.236 | 1.51 | 1.51 |
| Au15–Au16 | 3.019 | 1 | 0.218 | 1.51 | 1.51 |
| Au1–Au30 | 3.026 | 1 | 0.231 | 1.51 | 1.51 |
| Au17–Au24 | 3.026 | 1 | 0.231 | 1.51 | 1.51 |
| Au18–Au31 | 3.031 | 1 | 0.231 | 1.52 | 1.52 |
| Au1–Au20 | 3.044 | 1 | 0.226 | 1.52 | 1.52 |
| Au2–Au23 | 3.058 | 1 | 0.224 | 1.53 | 1.53 |
| Au26–Au30 | 3.063 | 1 | 0.221 | 1.53 | 1.53 |
| Au17–Au30 | 3.067 | 1 | 0.223 | 1.53 | 1.53 |
| Au14–Au31 | 3.077 | 1 | 0.215 | 1.54 | 1.54 |
| Au19–Au2 | 3.090 | 1 | 0.210 | 1.54 | 1.54 |
| Au11–Au26 | 3.095 | 1 | 0.210 | 1.55 | 1.55 |
| Au13–Au32 | 3.113 | 1 | 0.204 | 1.56 | 1.56 |
| Au10–Au32 | 3.115 | 1 | 0.209 | 1.56 | 1.56 |
| Au12–Au25 | 3.115 | 1 | 0.204 | 1.56 | 1.56 |
| Au30–Au7 | 3.270 | 1 | 0.153 | 1.64 | 1.64 |
| Au1–Au7 | 3.356 | 1 | 0.132 | 1.68 | 1.68 |
| Ag3–Hg2 | 2.797 | 1 | 0.279 | 1.34 | 1.45 |
| Ag2–Hg3 | 2.810 | 1 | 0.273 | 1.35 | 1.46 |
| Ag2–Hg1 | 2.920 | 1 | 0.218 | 1.43 | 1.49 |
| Ag1–Hg3 | 2.946 | 1 | 0.212 | 1.41 | 1.53 |
| Tl1–Au7 | 2.837 | 1 | 0.309 | 1.39 | 1.45 |
| Tl2–Au27 | 2.939 | 1 | 0.257 | 1.44 | 1.50 |
| Tl2–Au10 | 2.946 | 1 | 0.252 | 1.44 | 1.50 |
| Tl1–Au16 | 2.952 | 1 | 0.254 | 1.45 | 1.51 |
| Tl1–Au24 | 2.964 | 1 | 0.244 | 1.45 | 1.51 |
| Tl2–Au21 | 2.977 | 1 | 0.236 | 1.46 | 1.52 |
| Tl2–Au11 | 2.989 | 1 | 0.228 | 1.46 | 1.52 |
| Tl1–Au1 | 2.995 | 1 | 0.227 | 1.50 | 1.50 |
| Tl1–Au17 | 3.000 | 1 | 0.231 | 1.47 | 1.53 |
| Tl2–Au32 | 3.050 | 1 | 0.218 | 1.52 | 1.52 |
| Tl1–Au8 | 3.052 | 1 | 0.211 | 1.50 | 1.56 |
| Tl1–Au30 | 3.058 | 1 | 0.210 | 1.53 | 1.53 |
| Tl2–Au24 | 3.087 | 1 | 0.198 | 1.51 | 1.57 |
| Tl2–Au26 | 3.090 | 1 | 0.201 | 1.54 | 1.54 |
| Tl1–Au10 | 3.131 | 1 | 0.183 | 1.53 | 1.60 |
| Tl1–Au14 | 3.167 | 1 | 0.178 | 1.58 | 1.58 |
| Tl2–Au19 | 3.232 | 1 | 0.159 | 1.62 | 1.62 |
| Tl2–Au25 | 3.254 | 1 | 0.157 | 1.63 | 1.63 |
| Hg3–Au33 | 2.889 | 1 | 0.279 | 1.44 | 1.44 |
| Hg1–Au12 | 2.904 | 1 | 0.270 | 1.45 | 1.45 |
| Hg1–Au4 | 2.904 | 1 | 0.266 | 1.45 | 1.45 |
| Hg2–Au15 | 2.922 | 1 | 0.263 | 1.46 | 1.46 |
| Hg2–Au5 | 2.924 | 1 | 0.261 | 1.46 | 1.46 |
| Hg3–Au3 | 2.947 | 1 | 0.246 | 1.47 | 1.47 |
| Hg1–Au18 | 2.955 | 1 | 0.241 | 1.48 | 1.48 |
| Hg1–Au34 | 2.956 | 1 | 0.248 | 1.48 | 1.48 |
| Hg3–Au7 | 2.976 | 1 | 0.229 | 1.49 | 1.49 |
| Hg3–Au29 | 2.977 | 1 | 0.233 | 1.49 | 1.49 |
| Hg3–Au23 | 2.982 | 1 | 0.234 | 1.49 | 1.49 |
| Hg2–Au20 | 2.997 | 1 | 0.233 | 1.50 | 1.50 |
| Hg2–Au26 | 3.020 | 1 | 0.218 | 1.51 | 1.51 |
| Hg2–Au13 | 3.021 | 1 | 0.224 | 1.51 | 1.51 |
| Hg3–Au2 | 3.035 | 1 | 0.222 | 1.52 | 1.52 |
| Hg2–Au21 | 3.061 | 1 | 0.203 | 1.53 | 1.53 |
| Hg1–Au31 | 3.071 | 1 | 0.205 | 1.54 | 1.54 |
| Hg1–Au25 | 3.085 | 1 | 0.205 | 1.54 | 1.54 |
| Hg1–Au5 | 3.092 | 1 | 0.192 | 1.52 | 1.58 |
| Hg2–Au11 | 3.094 | 1 | 0.192 | 1.55 | 1.55 |
| Hg1–Au32 | 3.122 | 1 | 0.193 | 1.56 | 1.56 |
| Hg3–Au36 | 3.124 | 1 | 0.183 | 1.53 | 1.59 |
| Hg3–Au31 | 3.130 | 1 | 0.187 | 1.56 | 1.56 |
| Hg3–Au1 | 3.133 | 1 | 0.178 | 1.57 | 1.57 |
| Hg2–Au18 | 3.153 | 1 | 0.174 | 1.54 | 1.61 |
| Hg2–Au19 | 3.185 | 1 | 0.166 | 1.59 | 1.59 |
| Hg1–Au2 | 3.208 | 1 | 0.165 | 1.60 | 1.60 |
| Ag3–Au36 | 2.860 | 1 | 0.256 | 1.37 | 1.49 |
| Ag3–Au28 | 2.860 | 1 | 0.256 | 1.37 | 1.49 |
| Ag3–Au6 | 2.873 | 1 | 0.249 | 1.38 | 1.49 |
| Ag1–Au8 | 2.881 | 1 | 0.254 | 1.38 | 1.50 |
| Ag1–Au2 | 2.889 | 1 | 0.247 | 1.39 | 1.50 |
| Ag2–Au8 | 2.890 | 1 | 0.241 | 1.39 | 1.50 |
| Ag2–Au18 | 2.892 | 1 | 0.238 | 1.39 | 1.50 |
| Ag3–Au22 | 2.897 | 1 | 0.240 | 1.39 | 1.51 |
| Ag2–Au4 | 2.905 | 1 | 0.234 | 1.39 | 1.51 |
| Ag1–Au14 | 2.915 | 1 | 0.236 | 1.40 | 1.52 |
| Ag2–Au24 | 2.918 | 1 | 0.227 | 1.40 | 1.52 |
| Ag3–Au29 | 2.967 | 1 | 0.210 | 1.42 | 1.54 |
| Ag2–Au11 | 2.979 | 1 | 0.207 | 1.43 | 1.55 |
| Ag1–Au29 | 2.980 | 1 | 0.215 | 1.43 | 1.55 |
| Ag2–Au31 | 2.990 | 1 | 0.201 | 1.44 | 1.55 |
| Ag3–Au13 | 3.028 | 1 | 0.193 | 1.45 | 1.57 |
| Ag1–Au25 | 3.045 | 1 | 0.199 | 1.46 | 1.58 |
| Ag1–Au7 | 3.053 | 1 | 0.183 | 1.47 | 1.59 |
| Ag2–Au2 | 3.089 | 1 | 0.173 | 1.48 | 1.61 |
| Ag3–Au19 | 3.102 | 1 | 0.171 | 1.49 | 1.61 |
| Ag2–Au1 | 3.145 | 1 | 0.157 | 1.51 | 1.64 |
| Ag3–Au26 | 3.160 | 1 | 0.157 | 1.52 | 1.64 |
| Ag3–Au20 | 3.199 | 1 | 0.148 | 1.54 | 1.66 |
| Zn8–Ag1 | 2.752 | 1 | 0.218 | 1.29 | 1.46 |
| Zn10–Ag1 | 2.795 | 1 | 0.205 | 1.31 | 1.48 |
| Zn5–Ag1 | 2.836 | 1 | 0.193 | 1.33 | 1.50 |
| Zn3–Ag1 | 2.888 | 1 | 0.179 | 1.36 | 1.53 |
| Tl2–Hg2 | 3.082 | 1 | 0.190 | 1.54 | 1.54 |
| Tl1–Ag2 | 3.023 | 1 | 0.187 | 1.54 | 1.48 |
| Tl1–Ag1 | 3.108 | 1 | 0.161 | 1.59 | 1.52 |
| Zn6–Zn8 | 2.905 | 1 | 0.167 | 1.45 | 1.45 |
| Zn3–Zn5 | 2.931 | 1 | 0.165 | 1.47 | 1.47 |
| Zn5–Zn7 | 2.941 | 1 | 0.159 | 1.47 | 1.47 |
| Zn1–Zn11 | 2.944 | 1 | 0.160 | 1.47 | 1.47 |
| Zn10–Zn12 | 2.947 | 1 | 0.159 | 1.47 | 1.47 |
| Zn4–Zn6 | 2.957 | 1 | 0.157 | 1.48 | 1.48 |
| Zn11–Zn9 | 2.959 | 1 | 0.157 | 1.48 | 1.48 |
| Zn12–Zn2 | 2.962 | 1 | 0.158 | 1.48 | 1.48 |
| Zn2–Zn4 | 2.966 | 1 | 0.158 | 1.48 | 1.48 |
| Zn1–Zn3 | 2.974 | 1 | 0.157 | 1.49 | 1.49 |
| Zn7–Zn9 | 2.979 | 1 | 0.155 | 1.49 | 1.49 |
| Zn10–Zn8 | 2.993 | 1 | 0.156 | 1.50 | 1.50 |
| Ag1–Ag2 | 3.182 | 1 | 0.132 | 1.59 | 1.59 |
| Na3–Hg1 | 2.870 | 1 | 0.096 | 1.15 | 1.72 |
| Na1–Hg2 | 2.918 | 1 | 0.090 | 1.17 | 1.75 |
| Na3–Hg3 | 2.932 | 1 | 0.087 | 1.17 | 1.76 |
| Na4–Hg1 | 2.933 | 1 | 0.087 | 1.17 | 1.76 |
| Na1–Au7 | 2.847 | 1 | 0.105 | 1.14 | 1.71 |
| Na1–Au9 | 2.854 | 1 | 0.104 | 1.14 | 1.71 |
| Na2–Au22 | 2.870 | 1 | 0.102 | 1.12 | 1.75 |
| Na4–Au6 | 2.870 | 1 | 0.102 | 1.15 | 1.72 |
| Na2–Au36 | 2.901 | 1 | 0.096 | 1.13 | 1.77 |
| Na3–Au23 | 2.905 | 1 | 0.095 | 1.13 | 1.77 |
| Na4–Au28 | 2.911 | 1 | 0.096 | 1.14 | 1.78 |
| Na3–Au27 | 2.913 | 1 | 0.094 | 1.14 | 1.78 |
| Na4–Au34 | 2.916 | 1 | 0.094 | 1.14 | 1.78 |
| Na1–Au5 | 2.918 | 1 | 0.094 | 1.14 | 1.78 |
| Na3–Au33 | 2.921 | 1 | 0.094 | 1.14 | 1.78 |
| Na1–Au35 | 2.932 | 1 | 0.091 | 1.14 | 1.79 |
| Na2–Au16 | 2.933 | 1 | 0.092 | 1.14 | 1.79 |
| Na4–Au12 | 2.938 | 1 | 0.090 | 1.15 | 1.79 |
| Na2–Au17 | 2.957 | 1 | 0.088 | 1.15 | 1.80 |
| Na3–Au10 | 2.981 | 1 | 0.085 | 1.16 | 1.82 |
| Na4–Au35 | 2.984 | 1 | 0.088 | 1.16 | 1.82 |
| Na1–Au15 | 2.990 | 1 | 0.084 | 1.17 | 1.82 |
| Na1–Au12 | 2.996 | 1 | 0.085 | 1.17 | 1.83 |
| Na3–Au2 | 3.016 | 1 | 0.079 | 1.18 | 1.84 |
| Na2–Au13 | 3.025 | 1 | 0.082 | 1.18 | 1.85 |
| Na2–Au23 | 3.025 | 1 | 0.083 | 1.18 | 1.85 |
| Na3–Au17 | 3.041 | 1 | 0.081 | 1.19 | 1.86 |
| Na4–Au19 | 3.043 | 1 | 0.078 | 1.19 | 1.86 |
| Na1–Au20 | 3.055 | 1 | 0.079 | 1.19 | 1.86 |
| Na1–Au14 | 3.084 | 1 | 0.075 | 1.20 | 1.88 |
| Na2–Au20 | 3.092 | 1 | 0.076 | 1.21 | 1.89 |
| Na2–Au30 | 3.093 | 1 | 0.075 | 1.21 | 1.89 |
| Na3–Au32 | 3.114 | 1 | 0.071 | 1.21 | 1.90 |
| Na3–Au31 | 3.121 | 1 | 0.069 | 1.22 | 1.90 |
| Na1–Au30 | 3.131 | 1 | 0.071 | 1.22 | 1.91 |
| Na4–Au26 | 3.156 | 1 | 0.068 | 1.23 | 1.93 |
| Na1–Au13 | 3.183 | 1 | 0.066 | 1.21 | 1.97 |
| Na4–Au32 | 3.195 | 1 | 0.065 | 1.25 | 1.95 |
| Na4–Au25 | 3.207 | 1 | 0.062 | 1.25 | 1.96 |
| Na3–Au25 | 3.246 | 1 | 0.061 | 1.23 | 2.01 |
| Na2–Au14 | 3.249 | 1 | 0.061 | 1.23 | 2.01 |
| Na4–Tl2 | 2.893 | 1 | 0.093 | 1.16 | 1.74 |
| Na3–Tl2 | 2.986 | 1 | 0.081 | 1.16 | 1.82 |
| Na2–Tl1 | 3.034 | 1 | 0.075 | 1.18 | 1.85 |
| Na2–Ag3 | 2.904 | 1 | 0.080 | 1.19 | 1.71 |
| Na4–Ag3 | 2.919 | 1 | 0.078 | 1.20 | 1.72 |
| Na1–Na2 | 2.822 | 1 | 0.032 | 1.41 | 1.41 |

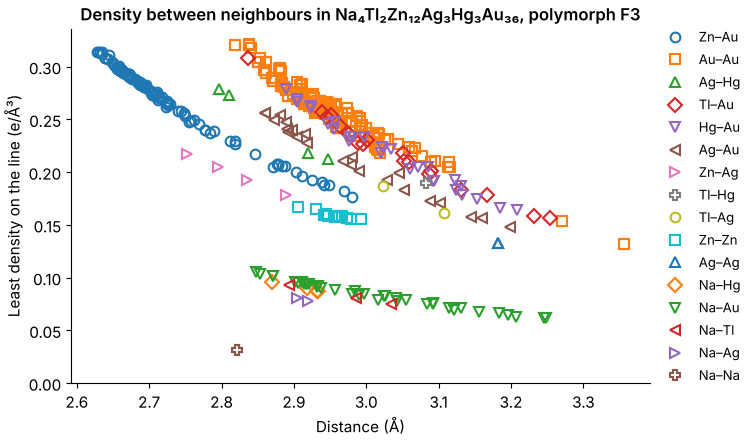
Ordering F3-106 (P1). The least electron density on the straight line between each pair of neighbours, against their distance.

This is the density in e/Å³ along the densest contact of each pair of elements, against the share of the way from the first atom to the second.

| Share | Zn–Au, 2.63 Å | Au–Au, 2.84 Å | Ag–Hg, 2.80 Å | Tl–Au, 2.84 Å | Hg–Au, 2.89 Å | Ag–Au, 2.86 Å | Zn–Ag, 2.75 Å | Tl–Hg, 3.08 Å | Tl–Ag, 3.02 Å | Zn–Zn, 2.91 Å | Ag–Ag, 3.18 Å | Na–Hg, 2.87 Å | Na–Au, 2.85 Å | Na–Tl, 2.89 Å | Na–Ag, 2.90 Å | Na–Na, 2.82 Å |
| --- | --- | --- | --- | --- | --- | --- | --- | --- | --- | --- | --- | --- | --- | --- | --- | --- |
| 0.15 | 19.9 | 20.1 | 15.7 | 21.3 | 19.6 | 15.2 | 16.9 | 16.9 | 17.9 | 13.8 | 12.4 | 6.06 | 6.23 | 5.9 | 5.82 | 6.41 |
| 0.20 | 6.21 | 8.49 | 8.05 | 9.06 | 8.33 | 7.47 | 5 | 6.67 | 7.18 | 3.86 | 5.05 | 1.96 | 2.03 | 1.89 | 1.85 | 2.12 |
| 0.25 | 2.09 | 3.67 | 3.4 | 3.72 | 3.46 | 3.07 | 1.66 | 2.55 | 2.79 | 1.26 | 1.86 | 0.651 | 0.678 | 0.625 | 0.608 | 0.711 |
| 0.30 | 0.87 | 1.66 | 1.46 | 1.61 | 1.51 | 1.3 | 0.695 | 1.07 | 1.17 | 0.539 | 0.753 | 0.242 | 0.255 | 0.232 | 0.223 | 0.254 |
| 0.35 | 0.476 | 0.834 | 0.699 | 0.797 | 0.745 | 0.622 | 0.378 | 0.527 | 0.572 | 0.304 | 0.356 | 0.12 | 0.129 | 0.115 | 0.107 | 0.102 |
| 0.40 | 0.344 | 0.494 | 0.401 | 0.47 | 0.431 | 0.361 | 0.259 | 0.306 | 0.328 | 0.211 | 0.207 | 0.0956 | 0.105 | 0.0931 | 0.0806 | 0.0512 |
| 0.45 | 0.314 | 0.357 | 0.295 | 0.34 | 0.308 | 0.269 | 0.22 | 0.214 | 0.224 | 0.176 | 0.148 | 0.114 | 0.126 | 0.112 | 0.0889 | 0.0355 |
| 0.50 | 0.35 | 0.322 | 0.282 | 0.309 | 0.279 | 0.26 | 0.227 | 0.19 | 0.189 | 0.167 | 0.132 | 0.163 | 0.178 | 0.158 | 0.119 | 0.0319 |
| 0.55 | 0.456 | 0.358 | 0.34 | 0.354 | 0.319 | 0.315 | 0.281 | 0.217 | 0.202 | 0.176 | 0.15 | 0.253 | 0.273 | 0.244 | 0.18 | 0.0355 |
| 0.60 | 0.694 | 0.496 | 0.505 | 0.503 | 0.455 | 0.466 | 0.419 | 0.311 | 0.275 | 0.212 | 0.21 | 0.426 | 0.456 | 0.405 | 0.3 | 0.0512 |
| 0.65 | 1.21 | 0.839 | 0.883 | 0.861 | 0.783 | 0.814 | 0.755 | 0.545 | 0.473 | 0.304 | 0.361 | 0.784 | 0.838 | 0.732 | 0.57 | 0.102 |
| 0.70 | 2.37 | 1.67 | 1.77 | 1.7 | 1.56 | 1.63 | 1.58 | 1.11 | 0.992 | 0.54 | 0.761 | 1.59 | 1.69 | 1.49 | 1.22 | 0.254 |
| 0.75 | 5.02 | 3.69 | 3.98 | 3.74 | 3.45 | 3.6 | 3.65 | 2.61 | 2.39 | 1.26 | 1.87 | 3.59 | 3.71 | 3.42 | 2.9 | 0.711 |
| 0.80 | 10.8 | 8.53 | 9.29 | 8.54 | 8.02 | 8.29 | 8.46 | 6.61 | 6.13 | 3.86 | 5.05 | 8.49 | 8.45 | 8.41 | 7.11 | 2.12 |
| 0.85 | 25.9 | 20.2 | 21.5 | 20.1 | 19 | 19.6 | 16.1 | 16.4 | 13.7 | 13.8 | 12.4 | 19.9 | 19.9 | 20.1 | 14.7 | 6.41 |

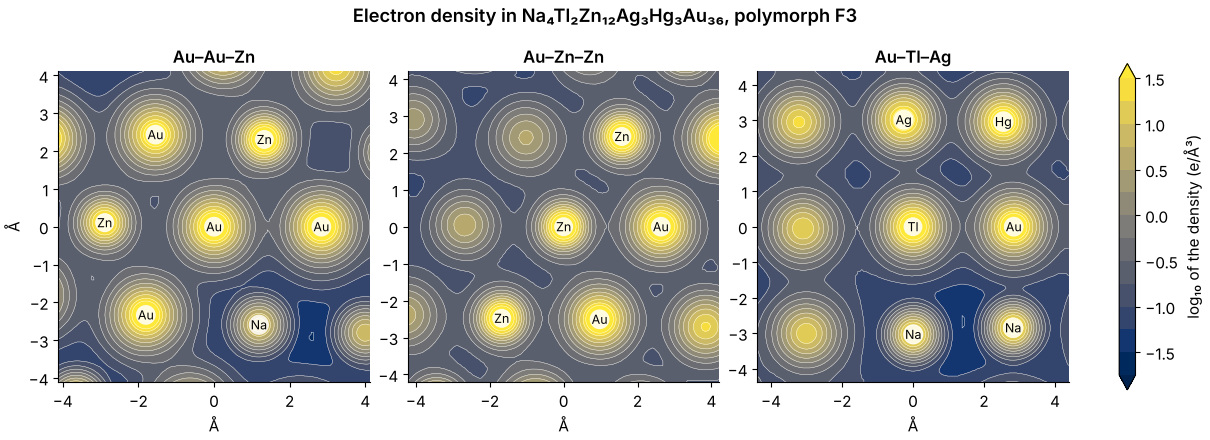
Ordering F3-106 (P1). The density of all electrons in planes through Au–Au–Zn, Au–Zn–Zn and Au–Tl–Ag, with contours a quarter of a decade apart. Atoms within 0.35 Å of a plane are labelled.

The electron localisation function, ELF, is near 1 where electrons pair, 0.5 in a uniform gas, and near 0 between closed shells. It was found from the smooth valence orbitals on a grid of 60×64×64 points, so it is only qualitative near a nucleus, and means nothing inside the cores. These are its values along the same lines.

| Share | Zn–Au | Au–Au | Ag–Hg | Tl–Au | Hg–Au | Ag–Au | Zn–Ag | Tl–Hg | Tl–Ag | Zn–Zn | Ag–Ag | Na–Hg | Na–Au | Na–Tl | Na–Ag | Na–Na |
| --- | --- | --- | --- | --- | --- | --- | --- | --- | --- | --- | --- | --- | --- | --- | --- | --- |
| 0.25 | 0.14 | 0.54 | 0.54 | 0.19 | 0.51 | 0.53 | 0.16 | 0.23 | 0.22 | 0.17 | 0.46 | 0.31 | 0.30 | 0.30 | 0.30 | 0.36 |
| 0.30 | 0.20 | 0.43 | 0.41 | 0.32 | 0.41 | 0.39 | 0.20 | 0.35 | 0.34 | 0.18 | 0.30 | 0.11 | 0.10 | 0.10 | 0.10 | 0.20 |
| 0.35 | 0.19 | 0.33 | 0.27 | 0.37 | 0.32 | 0.25 | 0.18 | 0.34 | 0.35 | 0.16 | 0.20 | 0.02 | 0.02 | 0.02 | 0.02 | 0.05 |
| 0.40 | 0.18 | 0.27 | 0.18 | 0.31 | 0.24 | 0.18 | 0.17 | 0.26 | 0.27 | 0.17 | 0.15 | 0.03 | 0.04 | 0.04 | 0.03 | 0.01 |
| 0.45 | 0.24 | 0.25 | 0.16 | 0.24 | 0.21 | 0.16 | 0.19 | 0.20 | 0.21 | 0.22 | 0.13 | 0.13 | 0.13 | 0.15 | 0.08 | 0.01 |
| 0.50 | 0.30 | 0.24 | 0.19 | 0.23 | 0.21 | 0.19 | 0.19 | 0.17 | 0.17 | 0.23 | 0.12 | 0.27 | 0.26 | 0.32 | 0.14 | 0.01 |
| 0.55 | 0.32 | 0.25 | 0.24 | 0.25 | 0.24 | 0.24 | 0.20 | 0.18 | 0.15 | 0.22 | 0.13 | 0.34 | 0.32 | 0.39 | 0.19 | 0.01 |
| 0.60 | 0.34 | 0.26 | 0.29 | 0.29 | 0.28 | 0.29 | 0.22 | 0.23 | 0.17 | 0.18 | 0.16 | 0.35 | 0.35 | 0.42 | 0.23 | 0.01 |
| 0.65 | 0.40 | 0.33 | 0.36 | 0.35 | 0.34 | 0.35 | 0.30 | 0.30 | 0.23 | 0.16 | 0.20 | 0.39 | 0.40 | 0.43 | 0.29 | 0.05 |
| 0.70 | 0.49 | 0.43 | 0.44 | 0.45 | 0.44 | 0.44 | 0.43 | 0.39 | 0.35 | 0.18 | 0.31 | 0.45 | 0.47 | 0.35 | 0.41 | 0.20 |
| 0.75 | 0.57 | 0.54 | 0.53 | 0.55 | 0.54 | 0.54 | 0.56 | 0.49 | 0.50 | 0.17 | 0.46 | 0.52 | 0.56 | 0.21 | 0.54 | 0.36 |

| Pair | Mean ELF where the density is least |
| --- | --- |
| Zn–Au | 0.22 |
| Au–Au | 0.20 |
| Ag–Hg | 0.16 |
| Tl–Au | 0.19 |
| Hg–Au | 0.18 |
| Ag–Au | 0.16 |
| Zn–Ag | 0.19 |
| Tl–Hg | 0.17 |
| Tl–Ag | 0.15 |
| Zn–Zn | 0.23 |
| Ag–Ag | 0.12 |
| Na–Hg | 0.04 |
| Na–Au | 0.03 |
| Na–Tl | 0.03 |
| Na–Ag | 0.03 |
| Na–Na | 0.01 |

Its maxima above 0.6 that lie over 0.45 Å from every nucleus mark bonding pairs, lone pairs, or the closed outer shell of an anion or a cation. One this close to a heavy atom can lie inside its core. In a void with almost no density the function is unreliable. Those over 0.5 Å beyond the nearest atom's covalent radius aren't listed. This is the highest beside each site.

| Nearest site | ELF | Fractional position | Distance (Å) | Next nearest | Its distance (Å) |
| --- | --- | --- | --- | --- | --- |
| Au35 | 0.64 | 0.350 0.859 0.547 | 0.48 | Au7 | 2.48 |
| Au5 | 0.63 | 0.150 0.750 0.688 | 0.50 | Au34 | 2.54 |
| Au23 | 0.63 | 0.650 0.172 0.172 | 0.50 | Zn8 | 2.41 |
| Au6 | 0.63 | 0.500 0.922 0.641 | 0.50 | Au12 | 2.54 |
| Au24 | 0.63 | 0.983 0.484 0.109 | 0.49 | Au10 | 2.59 |
| Au8 | 0.63 | 0.717 0.625 0.984 | 0.51 | Au11 | 2.53 |
| Au22 | 0.63 | 0.367 0.312 0.266 | 0.51 | Zn8 | 2.58 |
| Au28 | 0.63 | 0.150 0.109 0.469 | 0.49 | Au33 | 2.50 |
| Au16 | 0.63 | 0.550 0.453 0.156 | 0.50 | Au10 | 2.53 |
| Au17 | 0.63 | 0.900 0.266 0.312 | 0.50 | Zn9 | 2.43 |
| Au18 | 0.63 | 0.150 0.641 0.938 | 0.50 | Au11 | 2.48 |
| Au34 | 0.63 | 0.033 0.984 0.594 | 0.50 | Au28 | 2.54 |
| Au12 | 0.63 | 0.317 0.812 0.766 | 0.52 | Au5 | 2.52 |
| Au3 | 0.63 | 0.783 0.875 0.500 | 0.51 | Au7 | 2.54 |
| Au9 | 0.63 | 0.617 0.719 0.672 | 0.51 | Au6 | 2.52 |
| Au33 | 0.63 | 0.000 0.062 0.359 | 0.47 | Au28 | 2.56 |
| Au15 | 0.63 | 0.450 0.547 0.844 | 0.49 | Au12 | 2.55 |
| Au7 | 0.63 | 0.550 0.797 0.422 | 0.50 | Au35 | 2.42 |
| Au29 | 0.63 | 0.517 0.016 0.375 | 0.49 | Au7 | 2.52 |
| Au4 | 0.63 | 0.883 0.797 0.812 | 0.49 | Hg1 | 2.59 |
| Au13 | 0.63 | 0.617 0.359 0.688 | 0.49 | Zn4 | 2.40 |
| Au10 | 0.63 | 0.850 0.359 0.047 | 0.49 | Tl2 | 2.59 |
| Au27 | 0.63 | 0.167 0.234 0.203 | 0.51 | Au22 | 2.47 |
| Au21 | 0.63 | 0.333 0.312 0.016 | 0.49 | Zn8 | 2.29 |
| Au36 | 0.63 | 0.733 0.109 0.484 | 0.51 | Zn11 | 2.34 |
| Au14 | 0.63 | 0.350 0.719 0.281 | 0.50 | Zn10 | 2.40 |
| Au30 | 0.63 | 0.833 0.469 0.531 | 0.51 | Zn9 | 2.39 |
| Au20 | 0.63 | 0.250 0.516 0.438 | 0.52 | Zn7 | 2.37 |
| Au11 | 0.63 | 0.933 0.578 0.844 | 0.48 | Zn2 | 2.37 |
| Au2 | 0.63 | 0.750 0.016 0.953 | 0.49 | Zn1 | 2.58 |
| Au26 | 0.63 | 0.033 0.312 0.641 | 0.49 | Zn11 | 2.31 |
| Au25 | 0.63 | 0.267 0.953 0.000 | 0.48 | Zn5 | 2.49 |
| Au19 | 0.63 | 0.433 0.109 0.844 | 0.48 | Zn3 | 2.34 |
| Au32 | 0.63 | 0.900 0.219 0.812 | 0.50 | Zn4 | 2.39 |
| Au31 | 0.63 | 0.083 0.828 0.219 | 0.47 | Zn12 | 2.49 |
| Au1 | 0.63 | 0.900 0.656 0.359 | 0.52 | Tl1 | 2.62 |
| Ag3 | 0.62 | 0.433 0.203 0.578 | 0.50 | Au36 | 2.45 |
| Ag1 | 0.62 | 0.533 0.844 0.203 | 0.51 | Zn10 | 2.55 |
| Ag2 | 0.62 | 0.900 0.781 0.078 | 0.51 | Hg3 | 2.48 |

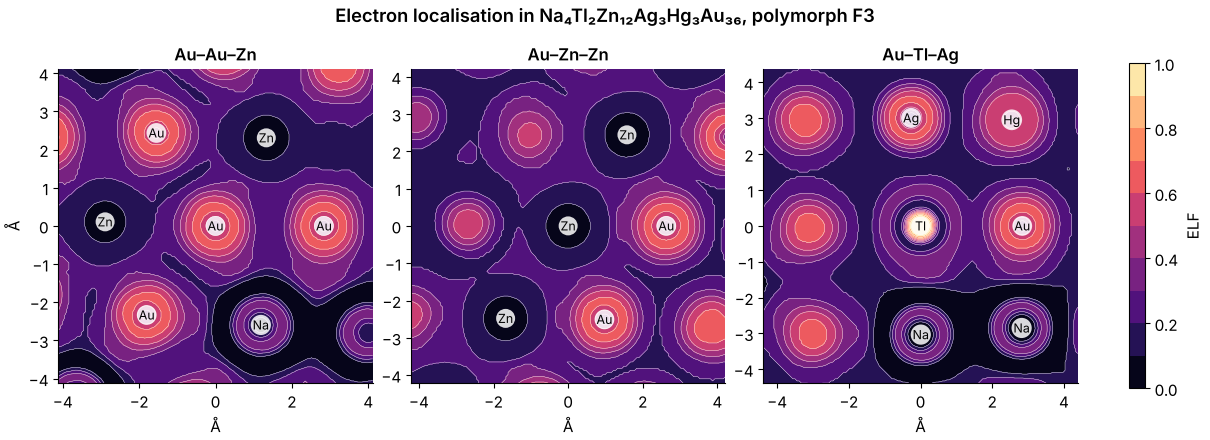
Ordering F3-106 (P1). The electron localisation function of the valence electrons in planes through Au–Au–Zn, Au–Zn–Zn and Au–Tl–Ag. Atoms within 0.35 Å of a plane are labelled, and values inside their cores mean nothing. Any specks or ragged edges where the density is low are numerical noise.

VASP averages an electron's electrostatic energy in the smooth density over a small sphere round each nucleus. Between atoms of one element, a lower energy tends to bind the core electrons more tightly. It isn't a core level, which also feels exchange and correlation, and the true shape of the atom's own shells inside its sphere. So calculated core levels can split by more or less. These are VASP's values in eV, with the atoms in order of atomic number.

```
 average (electrostatic) potential at core
       1 -46.7994       2 -46.9174       3 -46.7380       4 -46.7233       5 -67.0381
       6 -67.0517       7 -67.0129       8 -67.0118       9 -67.0309      10 -67.0109
      11 -67.0219      12 -67.0323      13 -67.0460      14 -67.0433      15 -66.9967
      16 -67.0190      17 -92.8806      18 -92.5997      19 -92.5506      20 -92.9406
      21 -92.8541      22 -92.8061      23 -92.8120      24 -92.7407      25 -92.7187
      26 -92.5548      27 -92.8224      28 -92.7364      29 -92.7504      30 -92.7556
      31 -92.6873      32 -92.8768      33 -92.9076      34 -92.7917      35 -92.8040
      36 -92.7226      37 -92.7358      38 -92.8665      39 -92.8908      40 -92.8305
      41 -92.7696      42 -92.6821      43 -92.8093      44 -92.9540      45 -92.8971
      46 -92.8025      47 -92.7800      48 -92.7538      49 -92.9172      50 -92.8549
      51 -92.9198      52 -92.8129      53 -92.7966      54 -92.6945      55 -92.7096
      56 -94.0126      57 -94.0346      58 -94.0263      59 -52.0151      60 -51.9996
```

| Site | Energy at the core (eV) | Below the element's mean (eV) | Madelung potential of the Bader charges (V) | Of the nominal charges (V) |
| --- | --- | --- | --- | --- |
| Na1 | -46.799 | 0.00 | -5.43 | -11.77 |
| Na2 | -46.917 | +0.12 | -4.87 | -9.41 |
| Na3 | -46.738 | -0.06 | -5.76 | -7.00 |
| Na4 | -46.723 | -0.07 | -5.60 | -8.24 |
| Tl1 | -52.015 | +0.01 | -3.05 | -8.95 |
| Tl2 | -52.000 | -0.01 | -2.10 | -7.36 |
| Zn1 | -67.038 | +0.01 | -5.33 | -15.08 |
| Zn2 | -67.052 | +0.03 | -5.56 | -16.66 |
| Zn3 | -67.013 | -0.01 | -4.63 | -11.99 |
| Zn4 | -67.012 | -0.01 | -5.26 | -14.92 |
| Zn5 | -67.031 | 0.00 | -4.68 | -11.61 |
| Zn6 | -67.011 | -0.02 | -5.08 | -13.54 |
| Zn7 | -67.022 | 0.00 | -5.35 | -14.69 |
| Zn8 | -67.032 | +0.01 | -4.57 | -11.08 |
| Zn9 | -67.046 | +0.02 | -5.38 | -15.55 |
| Zn10 | -67.043 | +0.02 | -4.65 | -12.87 |
| Zn11 | -66.997 | -0.03 | -5.07 | -15.27 |
| Zn12 | -67.019 | -0.01 | -5.18 | -15.99 |
| Ag1 | -92.881 | +0.20 | +0.64 | +1.86 |
| Ag2 | -92.600 | -0.08 | -2.76 | -6.64 |
| Ag3 | -92.551 | -0.13 | -1.27 | -9.12 |
| Hg1 | -94.013 | -0.01 | -0.59 | -7.24 |
| Hg2 | -94.035 | +0.01 | -1.15 | -8.34 |
| Hg3 | -94.026 | 0.00 | -1.60 | -8.05 |
| Au1 | -92.941 | +0.14 | +3.36 | +10.80 |
| Au2 | -92.854 | +0.06 | +4.62 | +16.18 |
| Au3 | -92.806 | +0.01 | +0.81 | +3.00 |
| Au4 | -92.812 | +0.01 | +1.32 | +6.98 |
| Au5 | -92.741 | -0.06 | +1.62 | +4.18 |
| Au6 | -92.719 | -0.08 | +1.58 | +2.37 |
| Au7 | -92.555 | -0.24 | +0.51 | +1.31 |
| Au8 | -92.822 | +0.02 | +2.37 | +9.31 |
| Au9 | -92.736 | -0.06 | +1.78 | +3.24 |
| Au10 | -92.750 | -0.05 | +2.22 | +5.60 |
| Au11 | -92.756 | -0.04 | +0.85 | +4.90 |
| Au12 | -92.687 | -0.11 | +2.31 | +4.52 |
| Au13 | -92.877 | +0.08 | +4.92 | +12.14 |
| Au14 | -92.908 | +0.11 | +5.49 | +12.79 |
| Au15 | -92.792 | -0.01 | +2.08 | +6.48 |
| Au16 | -92.804 | +0.01 | +2.76 | +7.38 |
| Au17 | -92.723 | -0.08 | +2.82 | +4.47 |
| Au18 | -92.736 | -0.06 | +0.50 | +5.20 |
| Au19 | -92.867 | +0.07 | +4.41 | +13.99 |
| Au20 | -92.891 | +0.09 | +4.97 | +11.77 |
| Au21 | -92.831 | +0.03 | +1.71 | +7.42 |
| Au22 | -92.770 | -0.03 | +2.56 | +6.79 |
| Au23 | -92.682 | -0.12 | +2.49 | +5.67 |
| Au24 | -92.809 | +0.01 | +1.27 | +5.09 |
| Au25 | -92.954 | +0.16 | +5.67 | +16.49 |
| Au26 | -92.897 | +0.10 | +4.24 | +12.40 |
| Au27 | -92.802 | 0.00 | +2.66 | +7.70 |
| Au28 | -92.780 | -0.02 | +2.54 | +6.27 |
| Au29 | -92.754 | -0.05 | +1.00 | +4.47 |
| Au30 | -92.917 | +0.12 | +5.19 | +10.24 |
| Au31 | -92.855 | +0.06 | +3.78 | +13.60 |
| Au32 | -92.920 | +0.12 | +5.25 | +13.71 |
| Au33 | -92.813 | +0.01 | +2.34 | +6.27 |
| Au34 | -92.797 | 0.00 | +2.27 | +5.93 |
| Au35 | -92.695 | -0.10 | +2.02 | +2.01 |
| Au36 | -92.710 | -0.09 | +1.87 | +3.81 |

The Madelung potentials are Ewald sums over point charges at the other nuclei. A higher one binds electrons more tightly, but it leaves out the atom's own charge and the shapes of its neighbours, so it need not follow small shifts. Their energy, E = ½ Σ qV, is -0.81 eV per atom with the Bader charges and -5.86 with the nominal ones.

### Ordering F3-1 (P1)

The cell has 60 atoms, and these vectors in Å, which fix the axes x, y and z and all fractional coordinates: a₁ = (9.6931, -0.0032, -0.0317); a₂ = (1.9016, 10.4053, 0.0178); a₃ = (2.8080, 0.5649, 10.1864). The density is that of r²SCAN+rVV10 in VASP at 600 eV, on a 4×3×4 mesh of k-points, and is tabulated on a grid of 162×180×180 points.

```
       N       E                     dE             d eps       ncg     rms          rms(c)
DAV:   1    -0.221224587918E+04   -0.22122E+04   -0.29411E+01 47152   0.440E+01    0.195E+01
DAV:   2    -0.221104315300E+04    0.12027E+01   -0.73627E+00 47544   0.326E+01    0.154E+01
DAV:   3    -0.221110654471E+04   -0.63392E-01   -0.13531E+00 52176   0.110E+01    0.107E+01
DAV:   4    -0.221112801450E+04   -0.21470E-01   -0.42628E-01 44856   0.113E+01    0.268E+00
DAV:   5    -0.221111544908E+04    0.12565E-01   -0.18067E-01 41840   0.791E+00    0.372E-01
DAV:   6    -0.221112415519E+04   -0.87061E-02   -0.90941E-02 50352   0.155E+00    0.423E-01
DAV:   7    -0.221112493672E+04   -0.78153E-03   -0.76406E-03 41416   0.450E-01    0.448E-01
DAV:   8    -0.221112569703E+04   -0.76032E-03   -0.18896E-03 34632   0.899E-01    0.473E-01
DAV:   9    -0.221112793347E+04   -0.22364E-02   -0.43220E-03 29896   0.115E+00    0.531E-01
DAV:  10    -0.221114297762E+04   -0.15044E-01   -0.36770E-02 30400   0.351E+00    0.863E-01
DAV:  11    -0.221113654693E+04    0.64307E-02   -0.99591E-03 42088   0.117E+00    0.742E-01
DAV:  12    -0.221113393990E+04    0.26070E-02   -0.99968E-04 28992   0.636E-01    0.664E-01
DAV:  13    -0.221113053093E+04    0.34090E-02   -0.18400E-03 27752   0.842E-01    0.553E-01
DAV:  14    -0.221112491790E+04    0.56130E-02   -0.10636E-02 29616   0.204E+00    0.279E-01
DAV:  15    -0.221112492900E+04   -0.11103E-04   -0.66717E-03 43576   0.505E-01    0.195E-01
DAV:  16    -0.221112508613E+04   -0.15713E-03   -0.51691E-04 22376   0.184E-01    0.209E-01
DAV:  17    -0.221112524554E+04   -0.15941E-03   -0.58272E-05 19568   0.136E-01    0.225E-01
DAV:  18    -0.221112524299E+04    0.25440E-05   -0.61651E-05 21280   0.333E-02
   1 F= -.22111252E+04 E0= -.22110896E+04  d E =-.712808E-01
```

This is critic2's table, with the atoms in order of atomic number. Volumes are in bohr³, each of 0.14818 Å³. The last column has the valence electrons in each basin, and the columns cp, ncp and mult, which label the sites, aren't used. Nor are Pop and Lap, the sums of the whole density and its Laplacian, which the cusps spoil.

```
* Integrated atomic properties
# Integrable properties 1 to 4
# Id   cp   ncp   Name  Z   mult     Volume            Pop             Lap          electrons
  1    1    1      Na   11  --   5.15455123E+01  1.01289962E+01  1.96916555E-02  6.19996807E+00
  2    2    2      Na   11  --   5.02812018E+01  1.01014296E+01 -2.11190853E+00  6.19904924E+00
  3    3    3      Na   11  --   5.16712127E+01  1.02244407E+01 -1.89912995E-02  6.20022344E+00
  4    4    4      Na   11  --   5.07650651E+01  1.02430276E+01  2.07573213E+00  6.20098452E+00
  5    5    5      Zn   30  --   7.38134591E+01  3.47099466E+01 -1.12253934E-01  1.13325297E+01
  6    6    6      Zn   30  --   7.29224667E+01  2.85776159E+01  2.34012892E+00  1.13295836E+01
  7    7    7      Zn   30  --   7.52545942E+01  2.98441294E+01 -3.95449479E+00  1.13622812E+01
  8    8    8      Zn   30  --   7.33168230E+01  2.90493120E+01  4.42823527E-01  1.13279361E+01
  9    9    9      Zn   30  --   7.56766398E+01  2.93296427E+01  2.45787502E+00  1.13686101E+01
  10   10   10     Zn   30  --   7.37667754E+01  2.83269099E+01  1.37336665E-01  1.13369459E+01
  11   11   11     Zn   30  --   7.44794124E+01  3.05916026E+01  1.57102207E+00  1.13364840E+01
  12   12   12     Zn   30  --   7.41203788E+01  2.84406537E+01  1.38911653E-01  1.13626443E+01
  13   13   13     Zn   30  --   7.37538513E+01  2.87362668E+01 -1.99753425E-01  1.13373563E+01
  14   14   14     Zn   30  --   7.46591592E+01  3.12237765E+01 -9.81347495E-01  1.13642077E+01
  15   15   15     Zn   30  --   7.42390410E+01  2.89132956E+01 -1.62925270E+00  1.13355766E+01
  16   16   16     Zn   30  --   7.31021690E+01  2.81909897E+01 -3.06514314E-01  1.13312295E+01
  17   17   17     Ag   47  --   1.15799228E+02  4.54668934E+01  1.72654596E+00  1.89237969E+01
  18   18   18     Ag   47  --   1.08121076E+02  4.52487391E+01  5.16706526E-01  1.87694958E+01
  19   19   19     Ag   47  --   1.10165318E+02  4.62724246E+01 -3.70200770E+00  1.87805836E+01
  20   20   20     Au   79  --   1.34426460E+02  7.73652137E+01 -7.62133066E-01  1.93714159E+01
  21   21   21     Au   79  --   1.44731790E+02  7.53262713E+01 -1.71202293E+00  1.94830544E+01
  22   22   22     Au   79  --   1.27653215E+02  7.61199753E+01  2.61904177E+00  1.92697427E+01
  23   23   23     Au   79  --   1.29671114E+02  7.67128925E+01 -2.63154029E+00  1.92893287E+01
  24   24   24     Au   79  --   1.35845546E+02  7.60758695E+01  5.71461378E-02  1.93428433E+01
  25   25   25     Au   79  --   1.27060596E+02  7.53978222E+01  1.74653348E+01  1.92714209E+01
  26   26   26     Au   79  --   1.37398487E+02  7.70002934E+01  2.73707646E+00  1.92335154E+01
  27   27   27     Au   79  --   1.26317586E+02  7.44295927E+01 -3.60091954E-01  1.92806819E+01
  28   28   28     Au   79  --   1.28284159E+02  7.82646627E+01  3.02435795E-01  1.92723957E+01
  29   29   29     Au   79  --   1.34546098E+02  7.66497096E+01 -2.63119017E-01  1.93404545E+01
  30   30   30     Au   79  --   1.32424056E+02  7.54765798E+01  5.60927445E-02  1.93129359E+01
  31   31   31     Au   79  --   1.38366065E+02  9.17592560E+01  9.68090504E+00  1.93846076E+01
  32   32   32     Au   79  --   1.35581981E+02  7.44021879E+01  4.68073290E-01  1.93905764E+01
  33   33   33     Au   79  --   1.36271273E+02  7.40349403E+01  3.28993701E-01  1.93855593E+01
  34   34   34     Au   79  --   1.29562725E+02  7.76999712E+01  1.42424564E+00  1.92933301E+01
  35   35   35     Au   79  --   1.24825803E+02  7.51854974E+01  7.68585075E-01  1.92499650E+01
  36   36   36     Au   79  --   1.27586709E+02  8.80059889E+01  6.39848384E+00  1.92747842E+01
  37   37   37     Au   79  --   1.32641652E+02  7.84994541E+01  2.51323058E-01  1.93082834E+01
  38   38   38     Au   79  --   1.38551075E+02  9.16824030E+01 -3.54543980E+00  1.94208378E+01
  39   39   39     Au   79  --   1.37071675E+02  7.59021277E+01 -1.02737996E+00  1.94033457E+01
  40   40   40     Au   79  --   1.30281412E+02  7.46110603E+01 -2.32987532E+00  1.93016134E+01
  41   41   41     Au   79  --   1.23977302E+02  7.80632855E+01 -8.62219518E-01  1.92433114E+01
  42   42   42     Au   79  --   1.33751240E+02  7.52543352E+01 -2.74725498E+00  1.93425240E+01
  43   43   43     Au   79  --   1.31290372E+02  7.89935334E+01  7.55140598E-01  1.93049212E+01
  44   44   44     Au   79  --   1.46404590E+02  7.37708670E+01 -3.00945167E+00  1.95453556E+01
  45   45   45     Au   79  --   1.38118408E+02  7.76814386E+01  1.10480920E+00  1.94178289E+01
  46   46   46     Au   79  --   1.31325618E+02  7.77853629E+01  1.85272916E+00  1.93303862E+01
  47   47   47     Au   79  --   1.26268738E+02  7.68356776E+01  4.75813037E+00  1.92840305E+01
  48   48   48     Au   79  --   1.32623807E+02  7.68932752E+01  1.86276020E-01  1.93169866E+01
  49   49   49     Au   79  --   1.34406828E+02  8.11628683E+01 -4.28354480E-01  1.93720708E+01
  50   50   50     Au   79  --   1.43942964E+02  7.57361215E+01  3.71901081E-01  1.94807724E+01
  51   51   51     Au   79  --   1.45008123E+02  7.61094059E+01 -1.28400576E+00  1.94901842E+01
  52   52   52     Au   79  --   1.31398429E+02  7.75470068E+01  3.83144176E-01  1.93308090E+01
  53   53   53     Au   79  --   1.30938419E+02  7.82354231E+01  2.43931833E+00  1.93162462E+01
  54   54   54     Au   79  --   1.31015712E+02  1.30121193E+02 -2.60555967E+01  1.92896938E+01
  55   55   55     Au   79  --   1.30824438E+02  7.80959630E+01 -1.38988451E+00  1.93001175E+01
  56   56   56     Hg   80  --   1.41090763E+02  7.61310954E+01 -5.83573815E-01  1.99939035E+01
  57   57   57     Hg   80  --   1.39313437E+02  7.67481143E+01 -2.22968754E+00  1.99478995E+01
  58   58   58     Hg   80  --   1.32940182E+02  7.74677366E+01  6.49615412E-01  1.99047805E+01
  59   59   59     Tl   81  --   1.51427230E+02  8.16515103E+01  2.26584861E-01  1.47684214E+01
  60   60   60     Tl   81  --   1.46354820E+02  8.26274953E+01 -2.47400528E+00  1.47395775E+01
------------------------------------------------------------------------------------------------
  Sum                            6.93897428E+03  3.78113357E+03 -1.96522798E-11  1.00300000E+03
```

critic2 took 21.0 s, reading the grids included, with 16 threads (AMD EPYC).

The basins hold 1003.000 of the cell's 1003 valence electrons, and fill 1028.25 of its 1028.25 Å³. An atom's charge is the valence count that the calculation gives it, less the electrons N in its basin. Its radius is that of a sphere of the basin's volume.

| Site | Atoms | Fractional position | Valence | N | Charge (e) | Volume (Å³) | Radius (Å) |
| --- | --- | --- | --- | --- | --- | --- | --- |
| Na1 | 1 | 0.949 0.091 0.102 | 7 | 6.200 | +0.800 | 7.64 | 1.22 |
| Na2 | 1 | 0.553 0.409 0.398 | 7 | 6.199 | +0.801 | 7.45 | 1.21 |
| Na3 | 1 | 0.887 0.072 0.727 | 7 | 6.200 | +0.800 | 7.66 | 1.22 |
| Na4 | 1 | 0.223 0.734 0.070 | 7 | 6.201 | +0.799 | 7.52 | 1.22 |
| Tl1 | 1 | 0.054 0.907 0.900 | 15 | 14.768 | +0.232 | 22.44 | 1.75 |
| Tl2 | 1 | 0.783 0.256 0.930 | 15 | 14.740 | +0.260 | 21.69 | 1.73 |
| Zn1 | 1 | 0.284 0.284 0.944 | 12 | 11.332 | +0.668 | 10.94 | 1.38 |
| Zn2 | 1 | 0.058 0.388 0.385 | 12 | 11.330 | +0.670 | 10.81 | 1.37 |
| Zn3 | 1 | 0.453 0.122 0.111 | 12 | 11.362 | +0.638 | 11.15 | 1.39 |
| Zn4 | 1 | 0.221 0.223 0.554 | 12 | 11.328 | +0.672 | 10.86 | 1.37 |
| Zn5 | 1 | 0.623 0.953 0.278 | 12 | 11.369 | +0.631 | 11.21 | 1.39 |
| Zn6 | 1 | 0.387 0.049 0.720 | 12 | 11.337 | +0.663 | 10.93 | 1.38 |
| Zn7 | 1 | 0.783 0.783 0.444 | 12 | 11.336 | +0.664 | 11.04 | 1.38 |
| Zn8 | 1 | 0.553 0.883 0.887 | 12 | 11.363 | +0.637 | 10.98 | 1.38 |
| Zn9 | 1 | 0.950 0.619 0.610 | 12 | 11.337 | +0.663 | 10.93 | 1.38 |
| Zn10 | 1 | 0.728 0.716 0.051 | 12 | 11.364 | +0.636 | 11.06 | 1.38 |
| Zn11 | 1 | 0.116 0.450 0.775 | 12 | 11.336 | +0.664 | 11.00 | 1.38 |
| Zn12 | 1 | 0.890 0.553 0.220 | 12 | 11.331 | +0.669 | 10.83 | 1.37 |
| Ag1 | 1 | 0.447 0.840 0.155 | 19 | 18.924 | +0.076 | 17.16 | 1.60 |
| Ag2 | 1 | 0.285 0.757 0.425 | 19 | 18.770 | +0.230 | 16.02 | 1.56 |
| Ag3 | 1 | 0.612 0.427 0.763 | 19 | 18.781 | +0.219 | 16.32 | 1.57 |
| Hg1 | 1 | 0.120 0.924 0.262 | 20 | 19.994 | +0.006 | 20.91 | 1.71 |
| Hg2 | 1 | 0.718 0.245 0.569 | 20 | 19.948 | +0.052 | 20.64 | 1.70 |
| Hg3 | 1 | 0.450 0.592 0.593 | 20 | 19.905 | +0.095 | 19.70 | 1.68 |
| Au1 | 1 | 0.058 0.651 0.349 | 19 | 19.371 | -0.371 | 19.92 | 1.68 |
| Au2 | 1 | 0.291 0.013 0.986 | 19 | 19.483 | -0.483 | 21.45 | 1.72 |
| Au3 | 1 | 0.176 0.474 0.146 | 19 | 19.270 | -0.270 | 18.92 | 1.65 |
| Au4 | 1 | 0.166 0.192 0.185 | 19 | 19.289 | -0.289 | 19.22 | 1.66 |
| Au5 | 1 | 0.860 0.307 0.292 | 19 | 19.343 | -0.343 | 20.13 | 1.69 |
| Au6 | 1 | 0.478 0.370 0.038 | 19 | 19.271 | -0.271 | 18.83 | 1.65 |
| Au7 | 1 | 0.388 0.574 0.236 | 19 | 19.233 | -0.233 | 20.36 | 1.69 |
| Au8 | 1 | 0.336 0.026 0.347 | 19 | 19.281 | -0.281 | 18.72 | 1.65 |
| Au9 | 1 | 0.341 0.307 0.311 | 19 | 19.272 | -0.272 | 19.01 | 1.66 |
| Au10 | 1 | 0.194 0.973 0.618 | 19 | 19.340 | -0.340 | 19.94 | 1.68 |
| Au11 | 1 | 0.027 0.143 0.458 | 19 | 19.313 | -0.313 | 19.62 | 1.67 |
| Au12 | 1 | 0.648 0.201 0.211 | 19 | 19.385 | -0.385 | 20.50 | 1.70 |
| Au13 | 1 | 0.387 0.320 0.680 | 19 | 19.391 | -0.391 | 20.09 | 1.69 |
| Au14 | 1 | 0.614 0.681 0.313 | 19 | 19.386 | -0.386 | 20.19 | 1.69 |
| Au15 | 1 | 0.505 0.141 0.479 | 19 | 19.293 | -0.293 | 19.20 | 1.66 |
| Au16 | 1 | 0.495 0.859 0.514 | 19 | 19.250 | -0.250 | 18.50 | 1.64 |
| Au17 | 1 | 0.149 0.699 0.701 | 19 | 19.275 | -0.275 | 18.91 | 1.65 |
| Au18 | 1 | 0.816 0.033 0.376 | 19 | 19.308 | -0.308 | 19.66 | 1.67 |
| Au19 | 1 | 0.549 0.150 0.846 | 19 | 19.421 | -0.421 | 20.53 | 1.70 |
| Au20 | 1 | 0.787 0.518 0.478 | 19 | 19.403 | -0.403 | 20.31 | 1.69 |
| Au21 | 1 | 0.670 0.968 0.643 | 19 | 19.302 | -0.302 | 19.31 | 1.66 |
| Au22 | 1 | 0.662 0.688 0.685 | 19 | 19.243 | -0.243 | 18.37 | 1.64 |
| Au23 | 1 | 0.361 0.802 0.794 | 19 | 19.343 | -0.343 | 19.82 | 1.68 |
| Au24 | 1 | 0.982 0.865 0.537 | 19 | 19.305 | -0.305 | 19.46 | 1.67 |
| Au25 | 1 | 0.707 0.975 0.020 | 19 | 19.545 | -0.545 | 21.69 | 1.73 |
| Au26 | 1 | 0.952 0.353 0.644 | 19 | 19.418 | -0.418 | 20.47 | 1.70 |
| Au27 | 1 | 0.837 0.807 0.806 | 19 | 19.330 | -0.330 | 19.46 | 1.67 |
| Au28 | 1 | 0.830 0.526 0.849 | 19 | 19.284 | -0.284 | 18.71 | 1.65 |
| Au29 | 1 | 0.527 0.637 0.962 | 19 | 19.317 | -0.317 | 19.65 | 1.67 |
| Au30 | 1 | 0.224 0.488 0.512 | 19 | 19.372 | -0.372 | 19.92 | 1.68 |
| Au31 | 1 | 0.887 0.814 0.185 | 19 | 19.481 | -0.481 | 21.33 | 1.72 |
| Au32 | 1 | 0.125 0.184 0.813 | 19 | 19.490 | -0.490 | 21.49 | 1.72 |
| Au33 | 1 | 0.011 0.633 0.975 | 19 | 19.331 | -0.331 | 19.47 | 1.67 |
| Au34 | 1 | 0.001 0.358 0.022 | 19 | 19.316 | -0.316 | 19.40 | 1.67 |
| Au35 | 1 | 0.692 0.473 0.128 | 19 | 19.290 | -0.290 | 19.41 | 1.67 |
| Au36 | 1 | 0.314 0.532 0.871 | 19 | 19.300 | -0.300 | 19.39 | 1.67 |

For an error bar the charges were found again in r²SCAN with lighter settings: 500 eV, a 3×3×3 mesh, a grid of 144×150×150 points and no rVV10.

```
* Integrated atomic properties
# Integrable properties 1 to 4
# Id   cp   ncp   Name  Z   mult     Volume            Pop             Lap          electrons
  1    1    1      Na   11  --   5.16394357E+01  1.01072617E+01  2.25820119E-01  6.19945240E+00
  2    2    2      Na   11  --   5.04043712E+01  1.00751390E+01  1.04818732E+00  6.19881294E+00
  3    3    3      Na   11  --   5.17707885E+01  1.02999197E+01 -4.22594992E-01  6.19999471E+00
  4    4    4      Na   11  --   5.08932356E+01  1.01872820E+01 -2.02338300E+00  6.20124393E+00
  5    5    5      Zn   30  --   7.36026722E+01  2.79504856E+01  5.56415098E-01  1.13256243E+01
  6    6    6      Zn   30  --   7.27052050E+01  2.89979487E+01  1.75165825E+00  1.13251195E+01
  7    7    7      Zn   30  --   7.50960931E+01  2.81269785E+01 -9.73890526E-01  1.13548899E+01
  8    8    8      Zn   30  --   7.31766195E+01  2.84581301E+01  2.42215964E+00  1.13193485E+01
  9    9    9      Zn   30  --   7.54474272E+01  2.85757083E+01 -9.91548428E-01  1.13601865E+01
  10   10   10     Zn   30  --   7.36228506E+01  2.92882040E+01 -3.71543841E+00  1.13301478E+01
  11   11   11     Zn   30  --   7.42741496E+01  2.78947906E+01  2.04634081E+00  1.13326173E+01
  12   12   12     Zn   30  --   7.39324052E+01  2.82783242E+01 -1.85370470E-01  1.13554463E+01
  13   13   13     Zn   30  --   7.35491002E+01  2.84043153E+01  2.25511463E+00  1.13319243E+01
  14   14   14     Zn   30  --   7.44507866E+01  2.83977038E+01 -5.48309905E-01  1.13592895E+01
  15   15   15     Zn   30  --   7.40693056E+01  2.80972958E+01  1.04552462E+00  1.13295312E+01
  16   16   16     Zn   30  --   7.29625405E+01  4.02160640E+01  5.97445005E+00  1.13228573E+01
  17   17   17     Ag   47  --   1.16131383E+02  4.54560657E+01 -6.99524595E-01  1.89342655E+01
  18   18   18     Ag   47  --   1.08423908E+02  4.51604752E+01  2.57923048E-01  1.87751727E+01
  19   19   19     Ag   47  --   1.10574338E+02  4.53955578E+01  1.45169337E+00  1.87899748E+01
  20   20   20     Au   79  --   1.34540694E+02  7.29820247E+01  9.99353230E-01  1.93767401E+01
  21   21   21     Au   79  --   1.44679838E+02  9.37087319E+01 -4.60344894E-01  1.94841001E+01
  22   22   22     Au   79  --   1.27743789E+02  7.91409003E+01  3.05676017E+00  1.92722064E+01
  23   23   23     Au   79  --   1.29693944E+02  7.89713500E+01 -7.88418023E-01  1.92926235E+01
  24   24   24     Au   79  --   1.35881363E+02  8.20813896E+01 -2.91618509E+00  1.93452266E+01
  25   25   25     Au   79  --   1.27059987E+02  7.38428678E+01  1.52583828E+00  1.92719989E+01
  26   26   26     Au   79  --   1.37349649E+02  8.07292279E+01  3.05358527E+00  1.92320339E+01
  27   27   27     Au   79  --   1.26279464E+02  8.16770751E+01  2.24210517E+00  1.92809033E+01
  28   28   28     Au   79  --   1.28342168E+02  8.01821279E+01 -1.68143044E+00  1.92778172E+01
  29   29   29     Au   79  --   1.34518847E+02  8.10997306E+01  2.45821870E+00  1.93427590E+01
  30   30   30     Au   79  --   1.32448360E+02  7.43008538E+01  9.71319661E-01  1.93144306E+01
  31   31   31     Au   79  --   1.38390682E+02  7.63201877E+01  8.67974251E-01  1.93865099E+01
  32   32   32     Au   79  --   1.35605433E+02  8.62799826E+01  2.50729052E+00  1.93930142E+01
  33   33   33     Au   79  --   1.36319479E+02  7.75407212E+01 -3.80615003E-01  1.93876329E+01
  34   34   34     Au   79  --   1.29604133E+02  7.98881028E+01  4.13935139E-01  1.92942492E+01
  35   35   35     Au   79  --   1.24848322E+02  8.33451711E+01 -3.82673265E+00  1.92520513E+01
  36   36   36     Au   79  --   1.27542049E+02  7.83725953E+01 -5.84455378E+00  1.92737416E+01
  37   37   37     Au   79  --   1.32647077E+02  7.49503013E+01 -7.94916336E-01  1.93084265E+01
  38   38   38     Au   79  --   1.38459753E+02  7.64691315E+01  7.32189293E-01  1.94217248E+01
  39   39   39     Au   79  --   1.37118946E+02  7.79073210E+01 -1.72760823E+00  1.94079859E+01
  40   40   40     Au   79  --   1.30310126E+02  7.35147974E+01  1.05841651E+00  1.93048966E+01
  41   41   41     Au   79  --   1.23952595E+02  7.66144497E+01  2.57446058E+00  1.92415637E+01
  42   42   42     Au   79  --   1.33814783E+02  8.16348270E+01  2.50953826E+00  1.93447226E+01
  43   43   43     Au   79  --   1.31339103E+02  7.40387962E+01 -2.97280939E-01  1.93059283E+01
  44   44   44     Au   79  --   1.46293085E+02  8.27312110E+01 -5.87805885E-01  1.95450739E+01
  45   45   45     Au   79  --   1.38199864E+02  7.94726244E+01 -1.29336845E+00  1.94211063E+01
  46   46   46     Au   79  --   1.31392350E+02  7.84459743E+01 -2.88877184E+00  1.93304023E+01
  47   47   47     Au   79  --   1.26326004E+02  7.49855897E+01 -1.24063536E+00  1.92863362E+01
  48   48   48     Au   79  --   1.32499269E+02  7.43842512E+01  3.57428732E-01  1.93154857E+01
  49   49   49     Au   79  --   1.34377294E+02  8.04658955E+01 -5.60072927E+00  1.93747884E+01
  50   50   50     Au   79  --   1.44036985E+02  8.17571934E+01 -4.02396769E+00  1.94864541E+01
  51   51   51     Au   79  --   1.44936718E+02  8.19464301E+01 -3.19526784E+00  1.94911776E+01
  52   52   52     Au   79  --   1.31478822E+02  7.79199135E+01  1.79663600E+00  1.93363179E+01
  53   53   53     Au   79  --   1.31017056E+02  7.70133735E+01 -4.85013765E+00  1.93176153E+01
  54   54   54     Au   79  --   1.31085587E+02  8.03036229E+01  1.67682652E-01  1.92927797E+01
  55   55   55     Au   79  --   1.30881972E+02  7.70400374E+01 -4.07810858E+00  1.93017439E+01
  56   56   56     Hg   80  --   1.41134146E+02  7.50529591E+01  1.96705909E+00  1.99922514E+01
  57   57   57     Hg   80  --   1.39344952E+02  7.38202827E+01 -5.79543198E+00  1.99466603E+01
  58   58   58     Hg   80  --   1.33004657E+02  8.71236722E+01  6.26414273E+00  1.99049497E+01
  59   59   59     Tl   81  --   1.51408350E+02  8.76836289E+01  4.56049868E+00  1.47632688E+01
  60   60   60     Tl   81  --   1.46339971E+02  7.44492890E+01  2.71265037E+00  1.47344107E+01
------------------------------------------------------------------------------------------------
  Sum                            6.93897428E+03  3.76955626E+03 -6.68012312E-11  1.00300001E+03
```

critic2 took 13.6 s, reading the grids included, with 16 threads (AMD EPYC).

The error bar is the size of the change in each element's mean. It covers the settings, but neither the functional nor the choice of how to divide space.

| Element | First run (e) | Lighter settings (e) | ± |
| --- | --- | --- | --- |
| Na | +0.800 | +0.800 | 0.000 |
| Tl | +0.246 | +0.251 | 0.005 |
| Zn | +0.656 | +0.663 | 0.007 |
| Ag | +0.175 | +0.167 | 0.009 |
| Hg | +0.051 | +0.052 | 0.001 |
| Au | -0.340 | -0.342 | 0.002 |

Hirshfeld's rule divides space otherwise. It shares the density at each point among the atoms in proportion to their free, neutral densities, and usually gives smaller charges. Here it was applied to the smooth valence density of the first run.

```
* Integrated atomic properties
# Integrable properties 1 to 4
# Id   cp   ncp   Name  Z   mult     Volume            Pop             Lap          electrons
  1    1    1      Na   11  --   8.45177547E+01  1.09447525E+01  1.63704319E+00  7.00095062E+00
  2    2    2      Na   11  --   8.11902958E+01  1.09345485E+01  1.84055659E+00  7.02156819E+00
  3    3    3      Na   11  --   8.43097311E+01  1.10406336E+01  1.65152286E+00  7.00167236E+00
  4    4    4      Na   11  --   8.22515485E+01  1.10670832E+01  1.72743512E+00  7.01312866E+00
  5    5    5      Zn   30  --   9.05835878E+01  3.53198043E+01  9.73086916E-01  1.19427691E+01
  6    6    6      Zn   30  --   8.94148799E+01  2.91925390E+01  1.04629939E+00  1.19453532E+01
  7    7    7      Zn   30  --   9.14166278E+01  3.04301710E+01  9.82930323E-01  1.19483974E+01
  8    8    8      Zn   30  --   9.06117024E+01  2.96696672E+01  1.01042392E+00  1.19476726E+01
  9    9    9      Zn   30  --   9.20346847E+01  2.99111796E+01  9.69638697E-01  1.19507466E+01
  10   10   10     Zn   30  --   9.04405370E+01  2.89362867E+01  1.02851577E+00  1.19460007E+01
  11   11   11     Zn   30  --   9.11081129E+01  3.11980328E+01  1.01988523E+00  1.19438807E+01
  12   12   12     Zn   30  --   9.05347614E+01  2.90303976E+01  9.79965284E-01  1.19531531E+01
  13   13   13     Zn   30  --   9.02175626E+01  2.93446267E+01  1.04604069E+00  1.19464387E+01
  14   14   14     Zn   30  --   9.05706801E+01  3.18060113E+01  9.77507289E-01  1.19473970E+01
  15   15   15     Zn   30  --   9.09111460E+01  2.95218128E+01  1.03332411E+00  1.19440775E+01
  16   16   16     Zn   30  --   9.01590529E+01  2.88067148E+01  1.02465930E+00  1.19463554E+01
  17   17   17     Ag   47  --   1.17044992E+02  4.55166423E+01 -5.63294182E-02  1.89674399E+01
  18   18   18     Ag   47  --   1.15037724E+02  4.54665559E+01  2.81645477E-01  1.89816354E+01
  19   19   19     Ag   47  --   1.16703604E+02  4.64723360E+01  2.05092249E-01  1.89732620E+01
  20   20   20     Au   79  --   1.23670321E+02  7.70102672E+01 -6.36128561E-01  1.90176626E+01
  21   21   21     Au   79  --   1.28703352E+02  7.48639827E+01 -8.57111880E-01  1.90221995E+01
  22   22   22     Au   79  --   1.20384400E+02  7.58618480E+01 -4.79320581E-01  1.90127017E+01
  23   23   23     Au   79  --   1.21841902E+02  7.64416593E+01 -5.05951723E-01  1.90193017E+01
  24   24   24     Au   79  --   1.25881552E+02  7.57658770E+01 -5.68988131E-01  1.90347097E+01
  25   25   25     Au   79  --   1.20142786E+02  7.51400523E+01 -4.77215306E-01  1.90135290E+01
  26   26   26     Au   79  --   1.30268465E+02  7.68070354E+01 -3.70317437E-01  1.90433398E+01
  27   27   27     Au   79  --   1.19087077E+02  7.41660258E+01 -4.46113823E-01  1.90186817E+01
  28   28   28     Au   79  --   1.21019368E+02  7.80038767E+01 -4.82508433E-01  1.90126946E+01
  29   29   29     Au   79  --   1.24824037E+02  7.63419352E+01 -5.76158703E-01  1.90333237E+01
  30   30   30     Au   79  --   1.23921478E+02  7.51961784E+01 -5.03600844E-01  1.90338995E+01
  31   31   31     Au   79  --   1.27019186E+02  9.14088077E+01 -7.03300405E-01  1.90350042E+01
  32   32   32     Au   79  --   1.24265255E+02  7.40362836E+01 -6.41107808E-01  1.90261418E+01
  33   33   33     Au   79  --   1.24887036E+02  7.36704882E+01 -6.33614577E-01  1.90230052E+01
  34   34   34     Au   79  --   1.21462785E+02  7.74252254E+01 -5.13157191E-01  1.90198655E+01
  35   35   35     Au   79  --   1.18648228E+02  7.49523912E+01 -4.07996933E-01  1.90176960E+01
  36   36   36     Au   79  --   1.20613687E+02  8.77497685E+01 -5.07276424E-01  1.90187315E+01
  37   37   37     Au   79  --   1.24204041E+02  7.82202394E+01 -5.18537820E-01  1.90304645E+01
  38   38   38     Au   79  --   1.25672544E+02  9.12782266E+01 -7.76289957E-01  1.90172012E+01
  39   39   39     Au   79  --   1.25373453E+02  7.55251935E+01 -6.66279067E-01  1.90274864E+01
  40   40   40     Au   79  --   1.22095583E+02  7.43309291E+01 -5.14462096E-01  1.90226257E+01
  41   41   41     Au   79  --   1.18023024E+02  7.78365897E+01 -4.09395616E-01  1.90173397E+01
  42   42   42     Au   79  --   1.24123626E+02  7.49421074E+01 -5.89268428E-01  1.90303557E+01
  43   43   43     Au   79  --   1.23123895E+02  7.87214199E+01 -4.91992743E-01  1.90342480E+01
  44   44   44     Au   79  --   1.28717039E+02  7.32395912E+01 -9.63414394E-01  1.90150233E+01
  45   45   45     Au   79  --   1.25431430E+02  7.72812919E+01 -7.43250551E-01  1.90183936E+01
  46   46   46     Au   79  --   1.21952684E+02  7.74716667E+01 -6.22803816E-01  1.90165398E+01
  47   47   47     Au   79  --   1.19053604E+02  7.65659281E+01 -5.08673020E-01  1.90139396E+01
  48   48   48     Au   79  --   1.23715880E+02  7.66042468E+01 -4.89530720E-01  1.90298789E+01
  49   49   49     Au   79  --   1.23535374E+02  8.08082524E+01 -6.34817214E-01  1.90186850E+01
  50   50   50     Au   79  --   1.28331184E+02  7.52743417E+01 -8.54120150E-01  1.90200432E+01
  51   51   51     Au   79  --   1.28800056E+02  7.56327184E+01 -9.16128404E-01  1.90139994E+01
  52   52   52     Au   79  --   1.22156805E+02  7.72314223E+01 -6.16750568E-01  1.90154395E+01
  53   53   53     Au   79  --   1.21917705E+02  7.79327958E+01 -6.01140518E-01  1.90135513E+01
  54   54   54     Au   79  --   1.23048138E+02  1.29847065E+02 -6.25507384E-01  1.90162400E+01
  55   55   55     Au   79  --   1.22806282E+02  7.78281479E+01 -4.76555054E-01  1.90339266E+01
  56   56   56     Hg   80  --   1.37363717E+02  7.60602175E+01 -1.47141818E-01  1.99243262E+01
  57   57   57     Hg   80  --   1.37495393E+02  7.67142209E+01 -9.82614187E-02  1.99149503E+01
  58   58   58     Hg   80  --   1.32890873E+02  7.74832447E+01  3.46642265E-02  1.99209331E+01
  59   59   59     Tl   81  --   1.58825236E+02  8.19193644E+01  1.02257443E+00  1.50509323E+01
  60   60   60     Tl   81  --   1.54616815E+02  8.29328513E+01  1.13770786E+00  1.50590896E+01
------------------------------------------------------------------------------------------------
  Sum                            6.93897428E+03  3.78113357E+03 -9.16277343E-09  1.00300000E+03
```

critic2 took 38.0 s, reading the grids included, with 16 threads (AMD EPYC).

| Element | Valence | Mean N | Hirshfeld charge (e) | Bader charge (e) |
| --- | --- | --- | --- | --- |
| Na | 7 | 7.009 | -0.009 | +0.800 |
| Tl | 15 | 15.055 | -0.055 | +0.246 |
| Zn | 12 | 11.947 | +0.053 | +0.656 |
| Ag | 19 | 18.974 | +0.026 | +0.175 |
| Hg | 20 | 19.920 | +0.080 | +0.051 |
| Au | 19 | 19.022 | -0.022 | -0.340 |

The nominal charges are oxidation states that were assumed with the composition, and not calculated, so they need not be this structure's. Against them the mean Bader charges are Na +0.80 for +1 (80%), Tl +0.25 for +1 (25%), Zn +0.66 for +2 (33%), Ag +0.18 for +1 (18%), Hg +0.05 for +1 (5%) and Au -0.34 for -1 (34%).

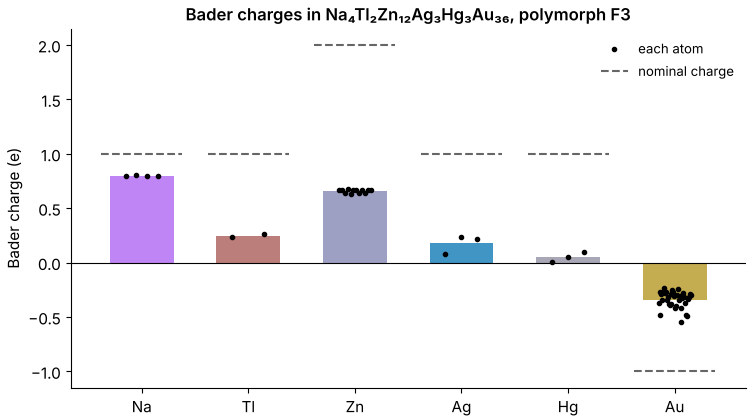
Ordering F3-1 (P1). The Bader charge of each atom (dots) and each element's mean (bars), with the assumed nominal charges (dashed).

Neighbours are pairs with no third atom in the sphere that they span, and within 1.2 times either atom's nearest distance, with each distance scaled by the two covalent radii. A contact with under a fifth of the density of the densest one between the same elements is left out, as is one whose line dips twice. Along each pair's straight line the density of all electrons was interpolated, and its least value found. That lies close to the bond critical point of an unbent bond. It is low where closed shells touch, and higher where electrons are shared. Its place divides the distance into two radii.

| Pair | Distance (Å) | In the cell | Least density (e/Å³) | First radius (Å) | Second radius (Å) |
| --- | --- | --- | --- | --- | --- |
| Zn8–Au23 | 2.622 | 1 | 0.319 | 1.18 | 1.44 |
| Zn5–Au25 | 2.634 | 1 | 0.315 | 1.19 | 1.45 |
| Zn2–Au3 | 2.636 | 1 | 0.311 | 1.19 | 1.45 |
| Zn1–Au34 | 2.643 | 1 | 0.308 | 1.16 | 1.48 |
| Zn3–Au8 | 2.645 | 1 | 0.308 | 1.16 | 1.48 |
| Zn5–Au18 | 2.652 | 1 | 0.300 | 1.19 | 1.46 |
| Zn4–Au11 | 2.653 | 1 | 0.302 | 1.19 | 1.46 |
| Zn8–Au27 | 2.653 | 1 | 0.303 | 1.17 | 1.49 |
| Zn6–Au21 | 2.654 | 1 | 0.303 | 1.19 | 1.46 |
| Zn8–Au25 | 2.654 | 1 | 0.299 | 1.19 | 1.46 |
| Zn9–Au17 | 2.655 | 1 | 0.300 | 1.19 | 1.46 |
| Zn10–Au33 | 2.657 | 1 | 0.300 | 1.20 | 1.46 |
| Zn2–Au9 | 2.660 | 1 | 0.297 | 1.20 | 1.46 |
| Zn5–Au16 | 2.660 | 1 | 0.299 | 1.17 | 1.49 |
| Zn9–Au28 | 2.660 | 1 | 0.298 | 1.17 | 1.49 |
| Zn6–Au10 | 2.662 | 1 | 0.296 | 1.20 | 1.46 |
| Zn3–Au25 | 2.663 | 1 | 0.299 | 1.17 | 1.49 |
| Zn4–Au15 | 2.663 | 1 | 0.297 | 1.17 | 1.49 |
| Zn4–Au9 | 2.663 | 1 | 0.297 | 1.17 | 1.49 |
| Zn12–Au35 | 2.664 | 1 | 0.294 | 1.20 | 1.47 |
| Zn6–Au15 | 2.666 | 1 | 0.294 | 1.20 | 1.47 |
| Zn10–Au29 | 2.666 | 1 | 0.296 | 1.20 | 1.47 |
| Zn12–Au20 | 2.666 | 1 | 0.295 | 1.17 | 1.49 |
| Zn3–Au4 | 2.667 | 1 | 0.294 | 1.20 | 1.47 |
| Zn8–Au2 | 2.667 | 1 | 0.295 | 1.20 | 1.47 |
| Zn1–Au6 | 2.668 | 1 | 0.293 | 1.20 | 1.47 |
| Zn1–Au4 | 2.668 | 1 | 0.294 | 1.17 | 1.49 |
| Zn7–Au31 | 2.668 | 1 | 0.292 | 1.17 | 1.49 |
| Zn8–Au21 | 2.668 | 1 | 0.292 | 1.17 | 1.49 |
| Zn12–Au33 | 2.670 | 1 | 0.294 | 1.17 | 1.50 |
| Zn10–Au35 | 2.673 | 1 | 0.291 | 1.20 | 1.47 |
| Zn2–Au11 | 2.674 | 1 | 0.291 | 1.20 | 1.47 |
| Zn2–Au5 | 2.674 | 1 | 0.290 | 1.20 | 1.47 |
| Zn4–Au32 | 2.674 | 1 | 0.287 | 1.20 | 1.47 |
| Zn11–Au28 | 2.674 | 1 | 0.291 | 1.20 | 1.47 |
| Zn2–Au26 | 2.676 | 1 | 0.288 | 1.20 | 1.47 |
| Zn3–Au12 | 2.677 | 1 | 0.288 | 1.20 | 1.47 |
| Zn5–Au8 | 2.677 | 1 | 0.292 | 1.18 | 1.50 |
| Zn6–Au32 | 2.677 | 1 | 0.289 | 1.18 | 1.50 |
| Zn8–Au29 | 2.679 | 1 | 0.290 | 1.21 | 1.47 |
| Zn5–Au12 | 2.680 | 1 | 0.286 | 1.21 | 1.47 |
| Zn12–Au3 | 2.680 | 1 | 0.288 | 1.18 | 1.50 |
| Zn9–Au22 | 2.681 | 1 | 0.288 | 1.18 | 1.50 |
| Zn7–Au22 | 2.683 | 1 | 0.287 | 1.21 | 1.48 |
| Zn10–Au27 | 2.683 | 1 | 0.286 | 1.21 | 1.48 |
| Zn6–Au23 | 2.684 | 1 | 0.285 | 1.21 | 1.48 |
| Zn7–Au16 | 2.684 | 1 | 0.285 | 1.21 | 1.48 |
| Zn3–Au6 | 2.685 | 1 | 0.285 | 1.21 | 1.48 |
| Zn12–Au5 | 2.687 | 1 | 0.284 | 1.21 | 1.48 |
| Zn9–Au24 | 2.688 | 1 | 0.284 | 1.21 | 1.48 |
| Zn9–Au1 | 2.693 | 1 | 0.278 | 1.21 | 1.48 |
| Zn4–Au26 | 2.697 | 1 | 0.280 | 1.21 | 1.48 |
| Zn7–Au24 | 2.697 | 1 | 0.278 | 1.21 | 1.48 |
| Zn11–Au36 | 2.697 | 1 | 0.278 | 1.21 | 1.48 |
| Zn1–Au19 | 2.702 | 1 | 0.275 | 1.22 | 1.49 |
| Zn1–Au36 | 2.705 | 1 | 0.275 | 1.22 | 1.49 |
| Zn10–Au25 | 2.706 | 1 | 0.277 | 1.19 | 1.52 |
| Zn4–Au10 | 2.708 | 1 | 0.274 | 1.19 | 1.52 |
| Zn5–Au31 | 2.708 | 1 | 0.273 | 1.22 | 1.49 |
| Zn10–Au14 | 2.710 | 1 | 0.274 | 1.19 | 1.52 |
| Zn1–Au13 | 2.715 | 1 | 0.269 | 1.22 | 1.49 |
| Zn2–Au20 | 2.716 | 1 | 0.272 | 1.20 | 1.52 |
| Zn11–Au30 | 2.716 | 1 | 0.270 | 1.20 | 1.52 |
| Zn11–Au34 | 2.716 | 1 | 0.271 | 1.22 | 1.49 |
| Zn11–Au13 | 2.717 | 1 | 0.270 | 1.20 | 1.52 |
| Zn6–Au19 | 2.718 | 1 | 0.267 | 1.20 | 1.52 |
| Zn1–Au32 | 2.719 | 1 | 0.266 | 1.22 | 1.50 |
| Zn3–Au19 | 2.719 | 1 | 0.270 | 1.22 | 1.50 |
| Zn11–Au17 | 2.723 | 1 | 0.267 | 1.23 | 1.50 |
| Zn7–Au18 | 2.724 | 1 | 0.267 | 1.23 | 1.50 |
| Zn4–Au13 | 2.728 | 1 | 0.263 | 1.23 | 1.50 |
| Zn10–Au31 | 2.733 | 1 | 0.263 | 1.23 | 1.50 |
| Zn6–Au2 | 2.736 | 1 | 0.261 | 1.20 | 1.53 |
| Zn12–Au31 | 2.739 | 1 | 0.255 | 1.23 | 1.51 |
| Zn11–Au26 | 2.743 | 1 | 0.258 | 1.21 | 1.54 |
| Zn12–Au14 | 2.744 | 1 | 0.258 | 1.23 | 1.51 |
| Zn9–Au30 | 2.747 | 1 | 0.255 | 1.24 | 1.51 |
| Zn2–Au30 | 2.750 | 1 | 0.254 | 1.24 | 1.51 |
| Zn3–Au2 | 2.756 | 1 | 0.251 | 1.21 | 1.54 |
| Zn7–Au1 | 2.761 | 1 | 0.253 | 1.21 | 1.55 |
| Zn9–Au20 | 2.766 | 1 | 0.245 | 1.24 | 1.52 |
| Zn12–Au1 | 2.768 | 1 | 0.246 | 1.25 | 1.52 |
| Zn2–Au1 | 2.769 | 1 | 0.247 | 1.25 | 1.52 |
| Zn7–Au20 | 2.775 | 1 | 0.244 | 1.25 | 1.53 |
| Zn11–Au32 | 2.786 | 1 | 0.238 | 1.25 | 1.53 |
| Zn4–Au30 | 2.798 | 1 | 0.234 | 1.26 | 1.54 |
| Zn7–Au14 | 2.802 | 1 | 0.235 | 1.26 | 1.54 |
| Zn9–Au26 | 2.803 | 1 | 0.232 | 1.26 | 1.54 |
| Zn8–Au19 | 2.809 | 1 | 0.231 | 1.26 | 1.54 |
| Zn1–Au2 | 2.848 | 1 | 0.215 | 1.28 | 1.57 |
| Zn6–Au13 | 2.859 | 1 | 0.213 | 1.29 | 1.57 |
| Zn11–Au33 | 2.871 | 1 | 0.210 | 1.29 | 1.58 |
| Zn9–Au27 | 2.879 | 1 | 0.207 | 1.30 | 1.58 |
| Zn5–Au14 | 2.880 | 1 | 0.205 | 1.30 | 1.58 |
| Zn7–Au21 | 2.888 | 1 | 0.205 | 1.30 | 1.59 |
| Zn3–Au9 | 2.889 | 1 | 0.205 | 1.30 | 1.59 |
| Zn5–Au15 | 2.922 | 1 | 0.193 | 1.31 | 1.61 |
| Zn1–Au3 | 2.935 | 1 | 0.190 | 1.32 | 1.61 |
| Zn10–Au28 | 2.940 | 1 | 0.191 | 1.32 | 1.62 |
| Zn12–Au34 | 2.950 | 1 | 0.185 | 1.33 | 1.62 |
| Zn6–Au16 | 2.967 | 1 | 0.184 | 1.34 | 1.63 |
| Zn2–Au4 | 2.974 | 1 | 0.182 | 1.34 | 1.64 |
| Zn8–Au22 | 2.978 | 1 | 0.179 | 1.34 | 1.64 |
| Zn4–Au8 | 3.031 | 1 | 0.163 | 1.36 | 1.67 |
| Au20–Au22 | 2.845 | 1 | 0.313 | 1.42 | 1.42 |
| Au2–Au4 | 2.849 | 1 | 0.313 | 1.42 | 1.42 |
| Au26–Au28 | 2.855 | 1 | 0.310 | 1.43 | 1.43 |
| Au12–Au5 | 2.856 | 1 | 0.301 | 1.43 | 1.43 |
| Au14–Au16 | 2.856 | 1 | 0.306 | 1.43 | 1.43 |
| Au10–Au24 | 2.861 | 1 | 0.295 | 1.43 | 1.43 |
| Au1–Au3 | 2.866 | 1 | 0.302 | 1.43 | 1.43 |
| Au34–Au5 | 2.868 | 1 | 0.292 | 1.43 | 1.43 |
| Au13–Au15 | 2.869 | 1 | 0.302 | 1.43 | 1.43 |
| Au3–Au7 | 2.873 | 1 | 0.292 | 1.44 | 1.44 |
| Au12–Au15 | 2.876 | 1 | 0.287 | 1.44 | 1.44 |
| Au11–Au18 | 2.879 | 1 | 0.283 | 1.44 | 1.44 |
| Au10–Au8 | 2.880 | 1 | 0.281 | 1.44 | 1.44 |
| Au30–Au9 | 2.880 | 1 | 0.297 | 1.44 | 1.44 |
| Au16–Au21 | 2.881 | 1 | 0.282 | 1.44 | 1.44 |
| Au18–Au21 | 2.881 | 1 | 0.279 | 1.44 | 1.44 |
| Au22–Au27 | 2.881 | 1 | 0.284 | 1.44 | 1.44 |
| Au24–Au27 | 2.884 | 1 | 0.286 | 1.44 | 1.44 |
| Au32–Au34 | 2.884 | 1 | 0.297 | 1.44 | 1.44 |
| Au3–Au34 | 2.890 | 1 | 0.281 | 1.45 | 1.45 |
| Au1–Au30 | 2.892 | 1 | 0.287 | 1.45 | 1.45 |
| Au11–Au4 | 2.892 | 1 | 0.274 | 1.45 | 1.45 |
| Au15–Au8 | 2.892 | 1 | 0.279 | 1.45 | 1.45 |
| Au28–Au33 | 2.892 | 1 | 0.276 | 1.45 | 1.45 |
| Au33–Au36 | 2.896 | 1 | 0.279 | 1.45 | 1.45 |
| Au21–Au27 | 2.897 | 1 | 0.286 | 1.45 | 1.45 |
| Au3–Au6 | 2.898 | 1 | 0.273 | 1.45 | 1.45 |
| Au4–Au9 | 2.898 | 1 | 0.270 | 1.45 | 1.45 |
| Au19–Au21 | 2.898 | 1 | 0.289 | 1.45 | 1.45 |
| Au25–Au27 | 2.902 | 1 | 0.289 | 1.45 | 1.45 |
| Au16–Au8 | 2.903 | 1 | 0.280 | 1.45 | 1.45 |
| Au6–Au9 | 2.905 | 1 | 0.270 | 1.45 | 1.45 |
| Au18–Au24 | 2.906 | 1 | 0.281 | 1.45 | 1.45 |
| Au34–Au4 | 2.906 | 1 | 0.282 | 1.45 | 1.45 |
| Au35–Au6 | 2.906 | 1 | 0.268 | 1.45 | 1.45 |
| Au22–Au28 | 2.908 | 1 | 0.278 | 1.45 | 1.45 |
| Au35–Au7 | 2.910 | 1 | 0.272 | 1.46 | 1.46 |
| Au33–Au34 | 2.913 | 1 | 0.265 | 1.46 | 1.46 |
| Au17–Au23 | 2.914 | 1 | 0.268 | 1.46 | 1.46 |
| Au10–Au16 | 2.915 | 1 | 0.263 | 1.46 | 1.46 |
| Au10–Au11 | 2.916 | 1 | 0.280 | 1.46 | 1.46 |
| Au36–Au6 | 2.916 | 1 | 0.276 | 1.46 | 1.46 |
| Au17–Au24 | 2.918 | 1 | 0.275 | 1.46 | 1.46 |
| Au29–Au36 | 2.918 | 1 | 0.267 | 1.46 | 1.46 |
| Au29–Au35 | 2.918 | 1 | 0.273 | 1.46 | 1.46 |
| Au29–Au7 | 2.918 | 1 | 0.270 | 1.46 | 1.46 |
| Au3–Au36 | 2.919 | 1 | 0.268 | 1.46 | 1.46 |
| Au20–Au26 | 2.922 | 1 | 0.272 | 1.46 | 1.46 |
| Au22–Au23 | 2.923 | 1 | 0.262 | 1.46 | 1.46 |
| Au22–Au29 | 2.923 | 1 | 0.265 | 1.46 | 1.46 |
| Au13–Au19 | 2.924 | 1 | 0.272 | 1.46 | 1.46 |
| Au4–Au8 | 2.925 | 1 | 0.270 | 1.46 | 1.46 |
| Au17–Au33 | 2.925 | 1 | 0.263 | 1.46 | 1.46 |
| Au3–Au9 | 2.926 | 1 | 0.268 | 1.46 | 1.46 |
| Au11–Au5 | 2.928 | 1 | 0.270 | 1.46 | 1.46 |
| Au1–Au31 | 2.930 | 1 | 0.273 | 1.47 | 1.47 |
| Au35–Au5 | 2.930 | 1 | 0.273 | 1.47 | 1.47 |
| Au12–Au9 | 2.932 | 1 | 0.259 | 1.47 | 1.47 |
| Au15–Au9 | 2.932 | 1 | 0.271 | 1.47 | 1.47 |
| Au3–Au33 | 2.933 | 1 | 0.270 | 1.47 | 1.47 |
| Au7–Au9 | 2.934 | 1 | 0.260 | 1.47 | 1.47 |
| Au23–Au29 | 2.940 | 1 | 0.268 | 1.47 | 1.47 |
| Au28–Au29 | 2.941 | 1 | 0.252 | 1.47 | 1.47 |
| Au13–Au30 | 2.943 | 1 | 0.267 | 1.47 | 1.47 |
| Au15–Au21 | 2.943 | 1 | 0.261 | 1.47 | 1.47 |
| Au28–Au35 | 2.944 | 1 | 0.252 | 1.47 | 1.47 |
| Au14–Au20 | 2.950 | 1 | 0.262 | 1.48 | 1.48 |
| Au29–Au6 | 2.950 | 1 | 0.248 | 1.48 | 1.48 |
| Au31–Au33 | 2.950 | 1 | 0.268 | 1.48 | 1.48 |
| Au12–Au18 | 2.951 | 1 | 0.265 | 1.48 | 1.48 |
| Au16–Au23 | 2.954 | 1 | 0.246 | 1.48 | 1.48 |
| Au17–Au36 | 2.959 | 1 | 0.257 | 1.48 | 1.48 |
| Au27–Au28 | 2.963 | 1 | 0.243 | 1.48 | 1.48 |
| Au14–Au35 | 2.964 | 1 | 0.259 | 1.48 | 1.48 |
| Au14–Au7 | 2.964 | 1 | 0.252 | 1.48 | 1.48 |
| Au21–Au22 | 2.964 | 1 | 0.246 | 1.48 | 1.48 |
| Au8–Au9 | 2.965 | 1 | 0.247 | 1.48 | 1.48 |
| Au4–Au5 | 2.967 | 1 | 0.244 | 1.48 | 1.48 |
| Au23–Au36 | 2.969 | 1 | 0.245 | 1.48 | 1.48 |
| Au11–Au26 | 2.979 | 1 | 0.256 | 1.49 | 1.49 |
| Au15–Au16 | 2.980 | 1 | 0.237 | 1.49 | 1.49 |
| Au21–Au24 | 2.980 | 1 | 0.242 | 1.49 | 1.49 |
| Au15–Au18 | 2.983 | 1 | 0.237 | 1.49 | 1.49 |
| Au34–Au35 | 2.984 | 1 | 0.239 | 1.49 | 1.49 |
| Au3–Au4 | 2.985 | 1 | 0.235 | 1.49 | 1.49 |
| Au17–Au27 | 2.987 | 1 | 0.237 | 1.49 | 1.49 |
| Au12–Au35 | 2.990 | 1 | 0.238 | 1.50 | 1.50 |
| Au19–Au25 | 2.990 | 1 | 0.249 | 1.50 | 1.50 |
| Au25–Au31 | 2.994 | 1 | 0.249 | 1.50 | 1.50 |
| Au16–Au22 | 2.998 | 1 | 0.238 | 1.50 | 1.50 |
| Au11–Au8 | 3.001 | 1 | 0.229 | 1.50 | 1.50 |
| Au20–Au5 | 3.002 | 1 | 0.245 | 1.50 | 1.50 |
| Au2–Au32 | 3.003 | 1 | 0.240 | 1.50 | 1.50 |
| Au26–Au32 | 3.009 | 1 | 0.241 | 1.50 | 1.50 |
| Au17–Au30 | 3.010 | 1 | 0.239 | 1.50 | 1.50 |
| Au6–Au7 | 3.012 | 1 | 0.224 | 1.51 | 1.51 |
| Au10–Au17 | 3.013 | 1 | 0.225 | 1.51 | 1.51 |
| Au18–Au5 | 3.013 | 1 | 0.228 | 1.51 | 1.51 |
| Au12–Au6 | 3.015 | 1 | 0.236 | 1.51 | 1.51 |
| Au28–Au34 | 3.025 | 1 | 0.229 | 1.51 | 1.51 |
| Au13–Au36 | 3.029 | 1 | 0.230 | 1.51 | 1.51 |
| Au1–Au24 | 3.033 | 1 | 0.228 | 1.52 | 1.52 |
| Au10–Au23 | 3.033 | 1 | 0.229 | 1.52 | 1.52 |
| Au27–Au33 | 3.036 | 1 | 0.225 | 1.52 | 1.52 |
| Au2–Au23 | 3.038 | 1 | 0.235 | 1.52 | 1.52 |
| Au11–Au24 | 3.046 | 1 | 0.216 | 1.52 | 1.52 |
| Au10–Au32 | 3.069 | 1 | 0.224 | 1.53 | 1.53 |
| Au30–Au7 | 3.073 | 1 | 0.207 | 1.54 | 1.54 |
| Au19–Au2 | 3.083 | 1 | 0.213 | 1.54 | 1.54 |
| Au13–Au32 | 3.086 | 1 | 0.213 | 1.54 | 1.54 |
| Au18–Au31 | 3.092 | 1 | 0.215 | 1.55 | 1.55 |
| Au1–Au7 | 3.098 | 1 | 0.200 | 1.55 | 1.55 |
| Au19–Au6 | 3.109 | 1 | 0.208 | 1.55 | 1.55 |
| Au1–Au20 | 3.129 | 1 | 0.201 | 1.56 | 1.56 |
| Au14–Au31 | 3.142 | 1 | 0.196 | 1.57 | 1.57 |
| Au26–Au30 | 3.157 | 1 | 0.193 | 1.58 | 1.58 |
| Au12–Au25 | 3.160 | 1 | 0.196 | 1.58 | 1.58 |
| Hg3–Au22 | 2.860 | 1 | 0.290 | 1.43 | 1.43 |
| Hg1–Au8 | 2.893 | 1 | 0.274 | 1.45 | 1.45 |
| Hg3–Au17 | 2.909 | 1 | 0.264 | 1.45 | 1.45 |
| Hg2–Au15 | 2.910 | 1 | 0.269 | 1.46 | 1.46 |
| Hg1–Au24 | 2.922 | 1 | 0.257 | 1.46 | 1.46 |
| Hg1–Au18 | 2.938 | 1 | 0.254 | 1.47 | 1.47 |
| Hg3–Au16 | 2.940 | 1 | 0.250 | 1.47 | 1.47 |
| Hg3–Au36 | 2.941 | 1 | 0.248 | 1.47 | 1.47 |
| Hg1–Au4 | 2.949 | 1 | 0.250 | 1.47 | 1.47 |
| Hg2–Au11 | 2.958 | 1 | 0.246 | 1.48 | 1.48 |
| Hg2–Au5 | 2.959 | 1 | 0.244 | 1.48 | 1.48 |
| Hg3–Au30 | 2.969 | 1 | 0.245 | 1.48 | 1.48 |
| Hg2–Au26 | 3.018 | 1 | 0.224 | 1.51 | 1.51 |
| Hg1–Au31 | 3.030 | 1 | 0.225 | 1.51 | 1.51 |
| Hg2–Au21 | 3.036 | 1 | 0.215 | 1.52 | 1.52 |
| Hg3–Au13 | 3.048 | 1 | 0.214 | 1.52 | 1.52 |
| Hg2–Au18 | 3.050 | 1 | 0.207 | 1.49 | 1.56 |
| Hg1–Au1 | 3.055 | 1 | 0.210 | 1.53 | 1.53 |
| Hg3–Au23 | 3.082 | 1 | 0.194 | 1.51 | 1.57 |
| Hg2–Au20 | 3.088 | 1 | 0.199 | 1.54 | 1.54 |
| Hg2–Au13 | 3.100 | 1 | 0.196 | 1.55 | 1.55 |
| Hg1–Au2 | 3.103 | 1 | 0.201 | 1.55 | 1.55 |
| Hg2–Au19 | 3.114 | 1 | 0.191 | 1.56 | 1.56 |
| Hg3–Au14 | 3.115 | 1 | 0.190 | 1.56 | 1.56 |
| Hg3–Au20 | 3.152 | 1 | 0.181 | 1.58 | 1.58 |
| Ag3–Hg2 | 2.814 | 1 | 0.269 | 1.35 | 1.46 |
| Ag2–Hg1 | 2.914 | 1 | 0.222 | 1.43 | 1.49 |
| Ag3–Hg3 | 2.931 | 1 | 0.218 | 1.44 | 1.49 |
| Ag2–Hg3 | 2.938 | 1 | 0.214 | 1.44 | 1.50 |
| Ag1–Hg1 | 3.078 | 1 | 0.176 | 1.48 | 1.60 |
| Ag2–Au7 | 2.799 | 1 | 0.283 | 1.34 | 1.46 |
| Ag1–Au8 | 2.844 | 1 | 0.267 | 1.37 | 1.48 |
| Ag1–Au14 | 2.848 | 1 | 0.264 | 1.37 | 1.48 |
| Ag2–Au16 | 2.862 | 1 | 0.250 | 1.37 | 1.49 |
| Ag3–Au36 | 2.878 | 1 | 0.243 | 1.38 | 1.50 |
| Ag3–Au22 | 2.891 | 1 | 0.238 | 1.39 | 1.50 |
| Ag3–Au28 | 2.896 | 1 | 0.238 | 1.39 | 1.51 |
| Ag3–Au6 | 2.915 | 1 | 0.229 | 1.40 | 1.52 |
| Ag2–Au17 | 2.923 | 1 | 0.223 | 1.40 | 1.52 |
| Ag2–Au24 | 2.928 | 1 | 0.223 | 1.41 | 1.52 |
| Ag1–Au2 | 2.937 | 1 | 0.231 | 1.41 | 1.53 |
| Ag2–Au1 | 2.958 | 1 | 0.211 | 1.42 | 1.54 |
| Ag1–Au29 | 2.968 | 1 | 0.222 | 1.42 | 1.54 |
| Ag1–Au7 | 2.971 | 1 | 0.214 | 1.43 | 1.54 |
| Ag2–Au8 | 2.971 | 1 | 0.210 | 1.43 | 1.54 |
| Ag3–Au13 | 2.978 | 1 | 0.205 | 1.43 | 1.55 |
| Ag2–Au30 | 3.011 | 1 | 0.193 | 1.45 | 1.57 |
| Ag1–Au25 | 3.065 | 1 | 0.191 | 1.47 | 1.59 |
| Ag2–Au10 | 3.070 | 1 | 0.177 | 1.47 | 1.60 |
| Ag3–Au29 | 3.082 | 1 | 0.174 | 1.48 | 1.60 |
| Ag3–Au19 | 3.087 | 1 | 0.172 | 1.48 | 1.61 |
| Ag2–Au14 | 3.088 | 1 | 0.173 | 1.48 | 1.61 |
| Ag3–Au26 | 3.182 | 1 | 0.149 | 1.53 | 1.65 |
| Ag3–Au20 | 3.192 | 1 | 0.145 | 1.53 | 1.66 |
| Tl1–Au27 | 2.939 | 1 | 0.257 | 1.44 | 1.50 |
| Tl2–Au34 | 2.945 | 1 | 0.255 | 1.44 | 1.50 |
| Tl1–Au23 | 2.947 | 1 | 0.252 | 1.44 | 1.50 |
| Tl2–Au6 | 2.960 | 1 | 0.242 | 1.45 | 1.51 |
| Tl2–Au12 | 2.964 | 1 | 0.244 | 1.45 | 1.51 |
| Tl2–Au28 | 2.977 | 1 | 0.235 | 1.46 | 1.52 |
| Tl1–Au33 | 2.998 | 1 | 0.231 | 1.47 | 1.53 |
| Tl1–Au10 | 3.003 | 1 | 0.227 | 1.47 | 1.53 |
| Tl1–Au17 | 3.047 | 1 | 0.210 | 1.49 | 1.55 |
| Tl2–Au19 | 3.060 | 1 | 0.209 | 1.53 | 1.53 |
| Tl1–Au2 | 3.101 | 1 | 0.200 | 1.55 | 1.55 |
| Tl2–Au35 | 3.114 | 1 | 0.188 | 1.53 | 1.59 |
| Tl1–Au32 | 3.129 | 1 | 0.193 | 1.56 | 1.56 |
| Tl1–Au31 | 3.177 | 1 | 0.177 | 1.59 | 1.59 |
| Tl2–Au25 | 3.185 | 1 | 0.176 | 1.59 | 1.59 |
| Tl2–Au32 | 3.193 | 1 | 0.175 | 1.60 | 1.60 |
| Tl2–Au26 | 3.196 | 1 | 0.168 | 1.60 | 1.60 |
| Tl1–Au25 | 3.244 | 1 | 0.160 | 1.62 | 1.62 |
| Tl2–Ag3 | 2.990 | 1 | 0.197 | 1.52 | 1.47 |
| Zn8–Ag1 | 2.774 | 1 | 0.213 | 1.30 | 1.47 |
| Zn10–Ag1 | 2.788 | 1 | 0.206 | 1.31 | 1.48 |
| Zn5–Ag1 | 2.872 | 1 | 0.178 | 1.35 | 1.52 |
| Zn3–Ag1 | 2.985 | 1 | 0.155 | 1.40 | 1.58 |
| Ag1–Ag2 | 3.007 | 1 | 0.168 | 1.50 | 1.50 |
| Zn10–Zn12 | 2.910 | 1 | 0.166 | 1.46 | 1.46 |
| Zn5–Zn7 | 2.918 | 1 | 0.163 | 1.46 | 1.46 |
| Zn7–Zn9 | 2.930 | 1 | 0.162 | 1.47 | 1.47 |
| Zn2–Zn4 | 2.932 | 1 | 0.163 | 1.47 | 1.47 |
| Zn12–Zn2 | 2.932 | 1 | 0.162 | 1.47 | 1.47 |
| Zn11–Zn9 | 2.936 | 1 | 0.161 | 1.47 | 1.47 |
| Zn1–Zn3 | 2.937 | 1 | 0.161 | 1.47 | 1.47 |
| Zn6–Zn8 | 2.940 | 1 | 0.161 | 1.47 | 1.47 |
| Zn1–Zn11 | 2.965 | 1 | 0.155 | 1.48 | 1.48 |
| Zn4–Zn6 | 2.972 | 1 | 0.156 | 1.49 | 1.49 |
| Zn3–Zn5 | 2.980 | 1 | 0.158 | 1.49 | 1.49 |
| Zn10–Zn8 | 2.981 | 1 | 0.159 | 1.49 | 1.49 |
| Na2–Hg3 | 2.837 | 1 | 0.100 | 1.13 | 1.70 |
| Na4–Hg1 | 2.864 | 1 | 0.098 | 1.15 | 1.72 |
| Na3–Hg2 | 2.921 | 1 | 0.086 | 1.17 | 1.75 |
| Na1–Hg1 | 2.925 | 1 | 0.089 | 1.17 | 1.75 |
| Na2–Hg2 | 2.956 | 1 | 0.081 | 1.18 | 1.77 |
| Na3–Tl2 | 2.896 | 1 | 0.093 | 1.16 | 1.74 |
| Na1–Tl1 | 2.901 | 1 | 0.092 | 1.16 | 1.74 |
| Na1–Tl2 | 2.968 | 1 | 0.084 | 1.16 | 1.81 |
| Na3–Tl1 | 2.984 | 1 | 0.080 | 1.19 | 1.79 |
| Na4–Tl1 | 3.019 | 1 | 0.075 | 1.18 | 1.84 |
| Na2–Au9 | 2.865 | 1 | 0.101 | 1.15 | 1.72 |
| Na4–Au3 | 2.866 | 1 | 0.101 | 1.15 | 1.72 |
| Na1–Au4 | 2.884 | 1 | 0.098 | 1.15 | 1.73 |
| Na2–Au7 | 2.891 | 1 | 0.094 | 1.16 | 1.73 |
| Na2–Au35 | 2.895 | 1 | 0.096 | 1.16 | 1.74 |
| Na4–Au7 | 2.896 | 1 | 0.095 | 1.16 | 1.74 |
| Na4–Au29 | 2.896 | 1 | 0.097 | 1.13 | 1.77 |
| Na3–Au11 | 2.898 | 1 | 0.096 | 1.13 | 1.77 |
| Na1–Au18 | 2.900 | 1 | 0.096 | 1.13 | 1.77 |
| Na3–Au21 | 2.905 | 1 | 0.096 | 1.13 | 1.77 |
| Na1–Au12 | 2.912 | 1 | 0.095 | 1.14 | 1.78 |
| Na4–Au33 | 2.919 | 1 | 0.095 | 1.14 | 1.78 |
| Na2–Au5 | 2.938 | 1 | 0.091 | 1.15 | 1.79 |
| Na3–Au27 | 2.939 | 1 | 0.092 | 1.15 | 1.79 |
| Na3–Au10 | 2.939 | 1 | 0.092 | 1.15 | 1.79 |
| Na1–Au34 | 2.953 | 1 | 0.090 | 1.15 | 1.80 |
| Na4–Au23 | 2.956 | 1 | 0.089 | 1.15 | 1.80 |
| Na2–Au15 | 2.959 | 1 | 0.089 | 1.15 | 1.80 |
| Na2–Au12 | 2.972 | 1 | 0.088 | 1.16 | 1.81 |
| Na3–Au24 | 2.981 | 1 | 0.088 | 1.16 | 1.82 |
| Na4–Au36 | 3.009 | 1 | 0.084 | 1.17 | 1.84 |
| Na2–Au14 | 3.043 | 1 | 0.078 | 1.19 | 1.86 |
| Na1–Au5 | 3.049 | 1 | 0.081 | 1.19 | 1.86 |
| Na2–Au20 | 3.060 | 1 | 0.076 | 1.19 | 1.87 |
| Na4–Au1 | 3.087 | 1 | 0.072 | 1.20 | 1.88 |
| Na2–Au30 | 3.093 | 1 | 0.074 | 1.21 | 1.89 |
| Na1–Au31 | 3.096 | 1 | 0.073 | 1.21 | 1.89 |
| Na4–Au2 | 3.131 | 1 | 0.071 | 1.22 | 1.91 |
| Na3–Au26 | 3.133 | 1 | 0.069 | 1.22 | 1.91 |
| Na2–Au13 | 3.136 | 1 | 0.069 | 1.22 | 1.91 |
| Na3–Au32 | 3.142 | 1 | 0.068 | 1.23 | 1.92 |
| Na4–Au31 | 3.152 | 1 | 0.069 | 1.23 | 1.92 |
| Na3–Au19 | 3.168 | 1 | 0.067 | 1.24 | 1.93 |
| Na1–Au25 | 3.174 | 1 | 0.065 | 1.24 | 1.94 |
| Na1–Au2 | 3.204 | 1 | 0.064 | 1.22 | 1.99 |
| Na1–Au32 | 3.232 | 1 | 0.062 | 1.23 | 2.00 |
| Na3–Au25 | 3.296 | 1 | 0.058 | 1.25 | 2.04 |
| Na4–Ag1 | 2.979 | 1 | 0.073 | 1.19 | 1.79 |

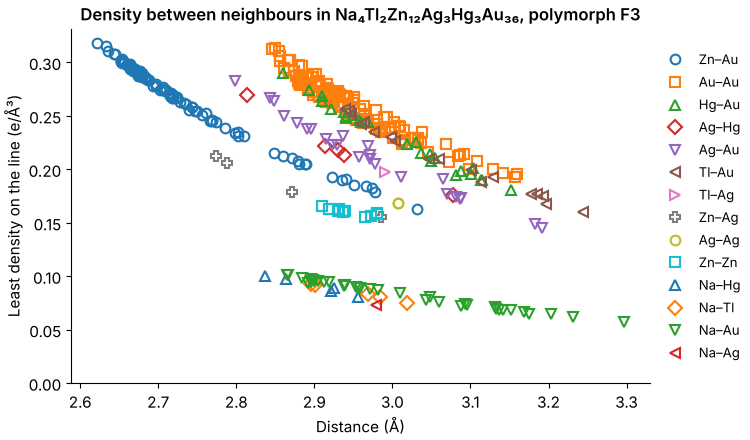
Ordering F3-1 (P1). The least electron density on the straight line between each pair of neighbours, against their distance.

This is the density in e/Å³ along the densest contact of each pair of elements, against the share of the way from the first atom to the second.

| Share | Zn–Au, 2.62 Å | Au–Au, 2.85 Å | Hg–Au, 2.86 Å | Ag–Hg, 2.81 Å | Ag–Au, 2.80 Å | Tl–Au, 2.94 Å | Tl–Ag, 2.99 Å | Zn–Ag, 2.77 Å | Ag–Ag, 3.01 Å | Zn–Zn, 2.91 Å | Na–Hg, 2.84 Å | Na–Tl, 2.90 Å | Na–Au, 2.87 Å | Na–Ag, 2.98 Å |
| --- | --- | --- | --- | --- | --- | --- | --- | --- | --- | --- | --- | --- | --- | --- |
| 0.15 | 20 | 19.9 | 20.2 | 15.6 | 15.7 | 19.3 | 18.4 | 16.4 | 13.9 | 13.7 | 6.3 | 5.88 | 6.09 | 5.34 |
| 0.20 | 6.27 | 8.39 | 8.61 | 7.89 | 8.03 | 7.98 | 7.48 | 4.82 | 6.25 | 3.83 | 2.07 | 1.89 | 1.97 | 1.65 |
| 0.25 | 2.12 | 3.62 | 3.61 | 3.32 | 3.39 | 3.18 | 2.93 | 1.6 | 2.43 | 1.25 | 0.695 | 0.622 | 0.654 | 0.529 |
| 0.30 | 0.882 | 1.63 | 1.58 | 1.42 | 1.45 | 1.36 | 1.24 | 0.671 | 1 | 0.537 | 0.26 | 0.231 | 0.245 | 0.192 |
| 0.35 | 0.483 | 0.82 | 0.786 | 0.68 | 0.694 | 0.67 | 0.605 | 0.368 | 0.472 | 0.303 | 0.128 | 0.115 | 0.124 | 0.0938 |
| 0.40 | 0.349 | 0.483 | 0.455 | 0.389 | 0.401 | 0.392 | 0.347 | 0.254 | 0.269 | 0.211 | 0.1 | 0.0927 | 0.101 | 0.0731 |
| 0.45 | 0.319 | 0.349 | 0.322 | 0.286 | 0.298 | 0.281 | 0.236 | 0.215 | 0.19 | 0.176 | 0.119 | 0.111 | 0.122 | 0.0814 |
| 0.50 | 0.353 | 0.313 | 0.29 | 0.272 | 0.287 | 0.257 | 0.199 | 0.221 | 0.168 | 0.166 | 0.17 | 0.158 | 0.173 | 0.108 |
| 0.55 | 0.46 | 0.35 | 0.332 | 0.33 | 0.349 | 0.298 | 0.213 | 0.271 | 0.192 | 0.175 | 0.265 | 0.243 | 0.266 | 0.161 |
| 0.60 | 0.699 | 0.486 | 0.474 | 0.49 | 0.518 | 0.425 | 0.29 | 0.402 | 0.272 | 0.209 | 0.448 | 0.404 | 0.445 | 0.266 |
| 0.65 | 1.22 | 0.826 | 0.819 | 0.858 | 0.907 | 0.73 | 0.501 | 0.723 | 0.478 | 0.301 | 0.827 | 0.73 | 0.817 | 0.498 |
| 0.70 | 2.39 | 1.64 | 1.63 | 1.72 | 1.81 | 1.45 | 1.05 | 1.51 | 1.01 | 0.534 | 1.68 | 1.48 | 1.65 | 1.07 |
| 0.75 | 5.07 | 3.65 | 3.61 | 3.88 | 3.96 | 3.22 | 2.52 | 3.53 | 2.44 | 1.25 | 3.78 | 3.41 | 3.62 | 2.57 |
| 0.80 | 10.9 | 8.43 | 8.31 | 9.1 | 8.95 | 7.56 | 6.39 | 8.27 | 6.26 | 3.83 | 8.84 | 8.38 | 8.27 | 6.48 |
| 0.85 | 26.1 | 19.9 | 19.6 | 21.1 | 21 | 18.1 | 14 | 15.9 | 13.9 | 13.7 | 20.6 | 20 | 19.5 | 14.1 |

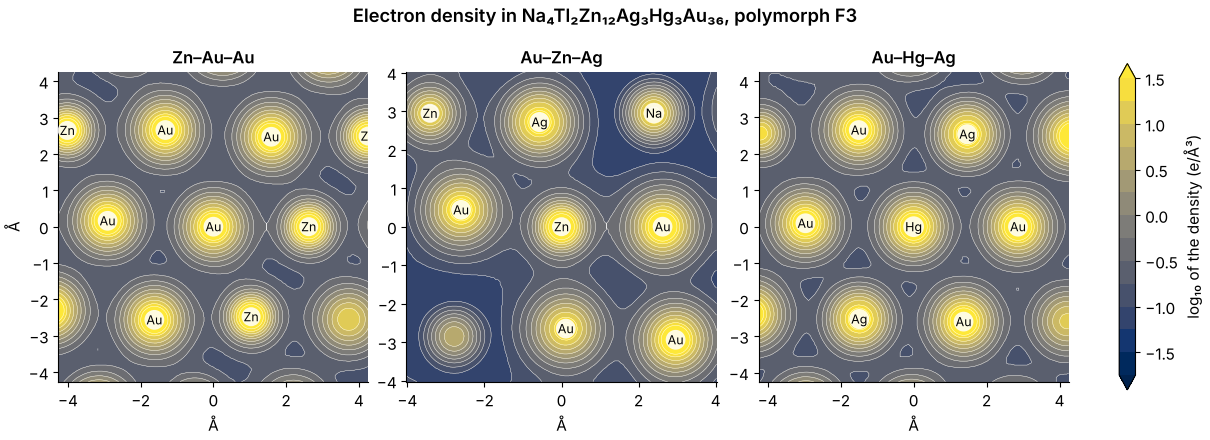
Ordering F3-1 (P1). The density of all electrons in planes through Zn–Au–Au, Au–Zn–Ag and Au–Hg–Ag, with contours a quarter of a decade apart. Atoms within 0.35 Å of a plane are labelled.

The electron localisation function, ELF, is near 1 where electrons pair, 0.5 in a uniform gas, and near 0 between closed shells. It was found from the smooth valence orbitals on a grid of 60×64×64 points, so it is only qualitative near a nucleus, and means nothing inside the cores. These are its values along the same lines.

| Share | Zn–Au | Au–Au | Hg–Au | Ag–Hg | Ag–Au | Tl–Au | Tl–Ag | Zn–Ag | Ag–Ag | Zn–Zn | Na–Hg | Na–Tl | Na–Au | Na–Ag |
| --- | --- | --- | --- | --- | --- | --- | --- | --- | --- | --- | --- | --- | --- | --- |
| 0.25 | 0.14 | 0.54 | 0.51 | 0.54 | 0.54 | 0.21 | 0.21 | 0.16 | 0.50 | 0.17 | 0.31 | 0.30 | 0.30 | 0.28 |
| 0.30 | 0.20 | 0.43 | 0.42 | 0.41 | 0.41 | 0.34 | 0.34 | 0.20 | 0.35 | 0.18 | 0.12 | 0.11 | 0.10 | 0.09 |
| 0.35 | 0.19 | 0.33 | 0.33 | 0.27 | 0.26 | 0.36 | 0.36 | 0.18 | 0.23 | 0.16 | 0.03 | 0.02 | 0.02 | 0.02 |
| 0.40 | 0.19 | 0.27 | 0.25 | 0.18 | 0.18 | 0.28 | 0.28 | 0.17 | 0.17 | 0.18 | 0.03 | 0.04 | 0.04 | 0.03 |
| 0.45 | 0.24 | 0.24 | 0.21 | 0.16 | 0.16 | 0.21 | 0.22 | 0.19 | 0.14 | 0.22 | 0.12 | 0.15 | 0.13 | 0.08 |
| 0.50 | 0.30 | 0.24 | 0.20 | 0.18 | 0.19 | 0.21 | 0.17 | 0.19 | 0.13 | 0.23 | 0.26 | 0.32 | 0.26 | 0.14 |
| 0.55 | 0.31 | 0.24 | 0.23 | 0.24 | 0.25 | 0.24 | 0.15 | 0.19 | 0.14 | 0.21 | 0.33 | 0.39 | 0.33 | 0.18 |
| 0.60 | 0.34 | 0.26 | 0.28 | 0.29 | 0.30 | 0.28 | 0.17 | 0.21 | 0.17 | 0.17 | 0.35 | 0.42 | 0.36 | 0.22 |
| 0.65 | 0.40 | 0.33 | 0.35 | 0.35 | 0.37 | 0.34 | 0.24 | 0.29 | 0.23 | 0.16 | 0.39 | 0.43 | 0.40 | 0.27 |
| 0.70 | 0.49 | 0.43 | 0.45 | 0.44 | 0.46 | 0.43 | 0.36 | 0.42 | 0.35 | 0.18 | 0.46 | 0.35 | 0.48 | 0.38 |
| 0.75 | 0.57 | 0.54 | 0.55 | 0.52 | 0.56 | 0.53 | 0.51 | 0.55 | 0.50 | 0.17 | 0.53 | 0.21 | 0.56 | 0.52 |

| Pair | Mean ELF where the density is least |
| --- | --- |
| Zn–Au | 0.22 |
| Au–Au | 0.20 |
| Hg–Au | 0.18 |
| Ag–Hg | 0.15 |
| Ag–Au | 0.15 |
| Tl–Au | 0.19 |
| Tl–Ag | 0.16 |
| Zn–Ag | 0.18 |
| Ag–Ag | 0.13 |
| Zn–Zn | 0.23 |
| Na–Hg | 0.03 |
| Na–Tl | 0.03 |
| Na–Au | 0.03 |
| Na–Ag | 0.03 |

Its maxima above 0.6 that lie over 0.45 Å from every nucleus mark bonding pairs, lone pairs, or the closed outer shell of an anion or a cation. One this close to a heavy atom can lie inside its core. In a void with almost no density the function is unreliable. Those over 0.5 Å beyond the nearest atom's covalent radius aren't listed. This is the highest beside each site.

| Nearest site | ELF | Fractional position | Distance (Å) | Next nearest | Its distance (Å) |
| --- | --- | --- | --- | --- | --- |
| Au3 | 0.63 | 0.183 0.484 0.188 | 0.49 | Zn2 | 2.36 |
| Au7 | 0.63 | 0.433 0.594 0.219 | 0.50 | Au14 | 2.57 |
| Au12 | 0.63 | 0.600 0.188 0.234 | 0.50 | Zn3 | 2.40 |
| Au34 | 0.63 | 0.017 0.359 0.062 | 0.49 | Au3 | 2.50 |
| Au27 | 0.63 | 0.817 0.812 0.766 | 0.51 | Au21 | 2.47 |
| Au23 | 0.63 | 0.317 0.781 0.812 | 0.51 | Au17 | 2.56 |
| Au36 | 0.63 | 0.267 0.516 0.891 | 0.51 | Zn11 | 2.37 |
| Au4 | 0.63 | 0.133 0.234 0.188 | 0.50 | Au34 | 2.56 |
| Au5 | 0.63 | 0.817 0.281 0.312 | 0.52 | Au12 | 2.49 |
| Au22 | 0.63 | 0.617 0.672 0.703 | 0.49 | Hg3 | 2.52 |
| Au30 | 0.63 | 0.217 0.484 0.469 | 0.49 | Zn2 | 2.38 |
| Au29 | 0.63 | 0.517 0.625 0.922 | 0.50 | Au36 | 2.54 |
| Au15 | 0.63 | 0.550 0.156 0.453 | 0.50 | Au12 | 2.52 |
| Au35 | 0.63 | 0.667 0.516 0.141 | 0.49 | Zn10 | 2.34 |
| Au28 | 0.63 | 0.783 0.516 0.875 | 0.49 | Au29 | 2.57 |
| Au10 | 0.63 | 0.150 0.953 0.641 | 0.50 | Au24 | 2.53 |
| Au24 | 0.63 | 0.000 0.859 0.578 | 0.50 | Au17 | 2.51 |
| Au14 | 0.63 | 0.617 0.688 0.359 | 0.51 | Zn7 | 2.43 |
| Au33 | 0.63 | 0.967 0.609 0.984 | 0.51 | Zn10 | 2.34 |
| Au8 | 0.63 | 0.300 0.000 0.375 | 0.50 | Au10 | 2.51 |
| Au9 | 0.63 | 0.383 0.328 0.281 | 0.52 | Au6 | 2.52 |
| Au17 | 0.63 | 0.150 0.688 0.656 | 0.50 | Zn9 | 2.36 |
| Au18 | 0.63 | 0.817 0.031 0.422 | 0.49 | Au21 | 2.49 |
| Au6 | 0.63 | 0.517 0.391 0.016 | 0.47 | Ag3 | 2.61 |
| Au21 | 0.63 | 0.700 0.922 0.641 | 0.52 | Au22 | 2.54 |
| Au16 | 0.63 | 0.450 0.844 0.531 | 0.48 | Ag2 | 2.52 |
| Au11 | 0.63 | 0.067 0.156 0.422 | 0.50 | Zn2 | 2.43 |
| Au31 | 0.63 | 0.883 0.812 0.141 | 0.48 | Zn10 | 2.39 |
| Au26 | 0.63 | 0.933 0.344 0.609 | 0.47 | Zn2 | 2.40 |
| Au19 | 0.63 | 0.550 0.156 0.797 | 0.51 | Zn6 | 2.44 |
| Au2 | 0.63 | 0.283 0.016 0.031 | 0.47 | Zn3 | 2.50 |
| Au1 | 0.63 | 0.067 0.656 0.391 | 0.48 | Zn9 | 2.33 |
| Au20 | 0.63 | 0.800 0.531 0.516 | 0.48 | Zn9 | 2.33 |
| Au32 | 0.63 | 0.083 0.219 0.828 | 0.49 | Zn11 | 2.51 |
| Au13 | 0.63 | 0.400 0.328 0.719 | 0.47 | Zn1 | 2.39 |
| Au25 | 0.63 | 0.717 0.016 0.031 | 0.49 | Zn3 | 2.56 |
| Ag1 | 0.62 | 0.450 0.844 0.203 | 0.52 | Au8 | 2.49 |
| Ag3 | 0.62 | 0.650 0.453 0.734 | 0.51 | Au22 | 2.50 |
| Ag2 | 0.62 | 0.233 0.750 0.453 | 0.53 | Au24 | 2.49 |

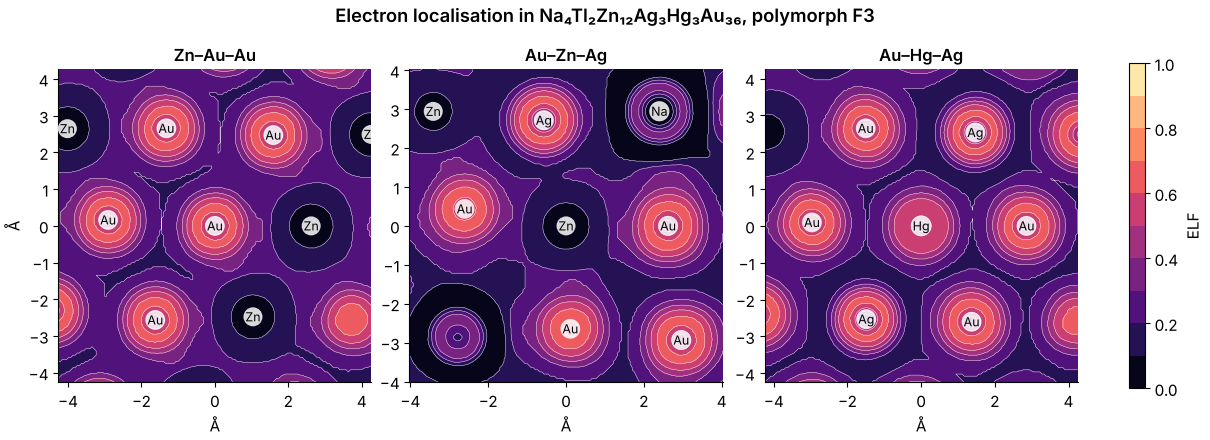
Ordering F3-1 (P1). The electron localisation function of the valence electrons in planes through Zn–Au–Au, Au–Zn–Ag and Au–Hg–Ag. Atoms within 0.35 Å of a plane are labelled, and values inside their cores mean nothing. Any specks or ragged edges where the density is low are numerical noise.

VASP averages an electron's electrostatic energy in the smooth density over a small sphere round each nucleus. Between atoms of one element, a lower energy tends to bind the core electrons more tightly. It isn't a core level, which also feels exchange and correlation, and the true shape of the atom's own shells inside its sphere. So calculated core levels can split by more or less. These are VASP's values in eV, with the atoms in order of atomic number.

```
 average (electrostatic) potential at core
       1 -46.8003       2 -46.6391       3 -46.8531       4 -46.6569       5 -67.0156
       6 -67.0117       7 -67.0103       8 -67.0131       9 -66.9959      10 -67.0123
      11 -67.0003      12 -66.9865      13 -67.0362      14 -67.0003      15 -67.0196
      16 -67.0208      17 -92.7788      18 -92.4613      19 -92.5674      20 -92.8504
      21 -92.8765      22 -92.7688      23 -92.7803      24 -92.7196      25 -92.7321
      26 -92.3912      27 -92.7919      28 -92.7840      29 -92.6998      30 -92.7355
      31 -92.7032      32 -92.8682      33 -92.8389      34 -92.7893      35 -92.7850
      36 -92.7816      37 -92.7249      38 -92.8828      39 -92.8808      40 -92.7948
      41 -92.7895      42 -92.7457      43 -92.7242      44 -92.9632      45 -92.9048
      46 -92.8044      47 -92.8039      48 -92.6883      49 -92.8845      50 -92.9147
      51 -92.8968      52 -92.8225      53 -92.7938      54 -92.7309      55 -92.6909
      56 -94.0239      57 -94.0375      58 -94.0358      59 -52.0039      60 -51.9752
```

| Site | Energy at the core (eV) | Below the element's mean (eV) | Madelung potential of the Bader charges (V) | Of the nominal charges (V) |
| --- | --- | --- | --- | --- |
| Na1 | -46.800 | +0.06 | -5.25 | -7.09 |
| Na2 | -46.639 | -0.10 | -6.54 | -12.02 |
| Na3 | -46.853 | +0.12 | -5.48 | -7.53 |
| Na4 | -46.657 | -0.08 | -5.68 | -8.64 |
| Tl1 | -52.004 | +0.01 | -0.94 | -6.83 |
| Tl2 | -51.975 | -0.01 | -1.68 | -7.77 |
| Zn1 | -67.016 | +0.01 | -5.22 | -14.92 |
| Zn2 | -67.012 | 0.00 | -5.27 | -16.62 |
| Zn3 | -67.010 | 0.00 | -4.70 | -12.07 |
| Zn4 | -67.013 | 0.00 | -5.06 | -15.18 |
| Zn5 | -66.996 | -0.01 | -4.49 | -11.40 |
| Zn6 | -67.012 | 0.00 | -5.30 | -13.93 |
| Zn7 | -67.000 | -0.01 | -5.14 | -14.12 |
| Zn8 | -66.987 | -0.02 | -4.55 | -11.29 |
| Zn9 | -67.036 | +0.03 | -5.30 | -15.35 |
| Zn10 | -67.000 | -0.01 | -4.70 | -12.49 |
| Zn11 | -67.020 | +0.01 | -5.23 | -15.17 |
| Zn12 | -67.021 | +0.01 | -4.95 | -15.55 |
| Ag1 | -92.779 | +0.18 | +1.05 | +1.35 |
| Ag2 | -92.461 | -0.14 | -3.18 | -9.34 |
| Ag3 | -92.567 | -0.04 | -2.97 | -9.00 |
| Hg1 | -94.024 | -0.01 | -0.14 | -6.31 |
| Hg2 | -94.037 | +0.01 | -0.90 | -8.46 |
| Hg3 | -94.036 | 0.00 | -1.90 | -9.70 |
| Au1 | -92.850 | +0.06 | +3.72 | +10.59 |
| Au2 | -92.876 | +0.09 | +5.61 | +15.99 |
| Au3 | -92.769 | -0.02 | +1.92 | +3.04 |
| Au4 | -92.780 | -0.01 | +2.29 | +6.71 |
| Au5 | -92.720 | -0.07 | +2.32 | +3.87 |
| Au6 | -92.732 | -0.06 | +0.86 | +2.20 |
| Au7 | -92.391 | -0.40 | +0.88 | +1.49 |
| Au8 | -92.792 | 0.00 | +1.93 | +9.00 |
| Au9 | -92.784 | 0.00 | +1.86 | +3.32 |
| Au10 | -92.700 | -0.09 | +1.96 | +5.28 |
| Au11 | -92.736 | -0.05 | +1.73 | +4.95 |
| Au12 | -92.703 | -0.08 | +2.86 | +4.78 |
| Au13 | -92.868 | +0.08 | +3.85 | +12.13 |
| Au14 | -92.839 | +0.05 | +4.01 | +12.43 |
| Au15 | -92.789 | 0.00 | +2.15 | +6.43 |
| Au16 | -92.785 | 0.00 | +1.30 | +7.23 |
| Au17 | -92.782 | -0.01 | +0.98 | +4.56 |
| Au18 | -92.725 | -0.06 | +1.76 | +5.55 |
| Au19 | -92.883 | +0.10 | +4.40 | +14.16 |
| Au20 | -92.881 | +0.09 | +4.07 | +11.83 |
| Au21 | -92.795 | +0.01 | +2.32 | +7.34 |
| Au22 | -92.790 | 0.00 | +1.15 | +6.45 |
| Au23 | -92.746 | -0.04 | +2.01 | +5.81 |
| Au24 | -92.724 | -0.06 | +1.51 | +5.08 |
| Au25 | -92.963 | +0.18 | +6.32 | +17.09 |
| Au26 | -92.905 | +0.12 | +4.36 | +12.37 |
| Au27 | -92.804 | +0.02 | +2.73 | +7.75 |
| Au28 | -92.804 | +0.02 | +1.68 | +6.16 |
| Au29 | -92.688 | -0.10 | +1.73 | +4.38 |
| Au30 | -92.885 | +0.10 | +3.59 | +9.66 |
| Au31 | -92.915 | +0.13 | +5.48 | +14.55 |
| Au32 | -92.897 | +0.11 | +5.57 | +13.51 |
| Au33 | -92.823 | +0.04 | +2.75 | +6.47 |
| Au34 | -92.794 | +0.01 | +2.63 | +5.84 |
| Au35 | -92.731 | -0.06 | +1.42 | +2.18 |
| Au36 | -92.691 | -0.10 | +1.37 | +3.63 |

The Madelung potentials are Ewald sums over point charges at the other nuclei. A higher one binds electrons more tightly, but it leaves out the atom's own charge and the shapes of its neighbours, so it need not follow small shifts. Their energy, E = ½ Σ qV, is -0.81 eV per atom with the Bader charges and -5.84 with the nominal ones.

### Means over the orderings

The weights are scaled to add to one: 0.610 and 0.390. The spread is the weighted standard deviation.

| Element | Bader charge (e) | Spread between orderings (e) | Volume (Å³) |
| --- | --- | --- | --- |
| Na | +0.799 | 0.001 | 7.68 |
| Tl | +0.290 | 0.035 | 21.33 |
| Zn | +0.657 | 0.001 | 10.97 |
| Ag | +0.158 | 0.014 | 16.74 |
| Hg | +0.054 | 0.002 | 20.40 |
| Au | -0.342 | 0.001 | 19.80 |

| Pair | Distance (Å) | Least density (e/Å³) | Orderings that have it |
| --- | --- | --- | --- |
| Zn–Au | 2.728 | 0.268 | F3-106 (P1) and F3-1 (P1) |
| Au–Au | 2.954 | 0.258 | F3-106 (P1) and F3-1 (P1) |
| Ag–Hg | 2.894 | 0.235 | F3-106 (P1) and F3-1 (P1) |
| Tl–Au | 3.050 | 0.216 | F3-106 (P1) and F3-1 (P1) |
| Hg–Au | 3.022 | 0.223 | F3-106 (P1) and F3-1 (P1) |
| Ag–Au | 2.977 | 0.213 | F3-106 (P1) and F3-1 (P1) |
| Zn–Ag | 2.832 | 0.194 | F3-106 (P1) and F3-1 (P1) |
| Tl–Hg | 3.082 | 0.190 | F3-106 (P1) |
| Tl–Ag | 3.036 | 0.183 | F3-106 (P1) and F3-1 (P1) |
| Zn–Zn | 2.951 | 0.160 | F3-106 (P1) and F3-1 (P1) |
| Ag–Ag | 3.114 | 0.146 | F3-106 (P1) and F3-1 (P1) |
| Na–Hg | 2.908 | 0.090 | F3-106 (P1) and F3-1 (P1) |
| Na–Au | 3.016 | 0.083 | F3-106 (P1) and F3-1 (P1) |
| Na–Tl | 2.964 | 0.084 | F3-106 (P1) and F3-1 (P1) |
| Na–Ag | 2.938 | 0.077 | F3-106 (P1) and F3-1 (P1) |
| Na–Na | 2.822 | 0.032 | F3-106 (P1) |

## Thermal expansion and heat capacity of polymorph F3

The phonons here are calculated in the learned interatomic potential that was used for the structure search.

A harmonic crystal doesn't expand. A real one does because its frequencies change with strain, so that straining it can lower the phonons' free energy at the cost of some elastic energy. Two routes are taken. The first expands to first order about the static structure, which gives every direction. The second finds the least of the free energy over several volumes, which also gives the bulk modulus against temperature, but it keeps the static shape of the cell at each volume. Neither includes the change of frequency that the phonons' own amplitudes bring.

Polymorph F3 is an ensemble of orderings. The values are for ordering F3-106 (P1, 60 atoms), ordering F3-1 (P1, 60 atoms) and ordering F3-298 (P1, 60 atoms), which stand for 56%, 36% and 8% of its weight at 300 K, each for itself and for any uncalculated orderings that are assigned to it. Its values are their averages with those weights, scaled to add up to one, at every temperature, and a spread is their weighted standard deviation. Each is a periodic ordering, so disorder within a crystal isn't included.

### Ordering F3-106

The ordering (P1, 60 atoms) was taken from DFT and relaxed again in the learned potential, since phonons need a structure at rest in the forces that are used. Its volume went from 17.163 to 16.714 Å³ per atom, a change of −2.6%, and the furthest that an atom moved within the cell was 0.090 Å. The conventional cell is then a = 9.733, b = 10.323 and c = 10.561 Å, with α = 84.6°, β = 74.5° and γ = 79.1°.

The force constants come from moving each of the 60 atoms of the primitive cell by ±0.02 Å along three axes, in a supercell of 2700 atoms whose shortest repeat is 37.0 Å. On a mesh of 6×6×6 wave vectors, which avoids Γ, the frequencies reach 7.56 THz and average 3.14 THz. The lowest is 0.13 THz, so none is imaginary.

The mesh's modes are spread as follows, per atom of the crystal. Each mode is divided among the elements by their shares of its kinetic energy.

| Frequency (THz) | All | Au | Zn | Hg | Ag | Na | Tl |
| --- | --- | --- | --- | --- | --- | --- | --- |
| 0.00 to 0.25 | 0.0012 | 0.0009 | 0.0001 | 0.0001 | 0.0000 | 0.0000 | 0.0001 |
| 0.25 to 0.50 | 0.0080 | 0.0061 | 0.0006 | 0.0005 | 0.0003 | 0.0001 | 0.0004 |
| 0.50 to 0.76 | 0.0252 | 0.0192 | 0.0018 | 0.0018 | 0.0009 | 0.0002 | 0.0013 |
| 0.76 to 1.01 | 0.0512 | 0.0391 | 0.0033 | 0.0037 | 0.0017 | 0.0004 | 0.0032 |
| 1.01 to 1.26 | 0.1000 | 0.0748 | 0.0060 | 0.0084 | 0.0028 | 0.0006 | 0.0074 |
| 1.26 to 1.51 | 0.1799 | 0.1384 | 0.0102 | 0.0151 | 0.0050 | 0.0008 | 0.0104 |
| 1.51 to 1.76 | 0.2698 | 0.2194 | 0.0121 | 0.0201 | 0.0064 | 0.0010 | 0.0108 |
| 1.76 to 2.02 | 0.2900 | 0.2428 | 0.0102 | 0.0185 | 0.0077 | 0.0009 | 0.0099 |
| 2.02 to 2.27 | 0.2394 | 0.1926 | 0.0103 | 0.0179 | 0.0082 | 0.0009 | 0.0095 |
| 2.27 to 2.52 | 0.1940 | 0.1521 | 0.0117 | 0.0123 | 0.0093 | 0.0009 | 0.0077 |
| 2.52 to 2.77 | 0.1753 | 0.1367 | 0.0140 | 0.0069 | 0.0109 | 0.0010 | 0.0058 |
| 2.77 to 3.02 | 0.1577 | 0.1201 | 0.0124 | 0.0067 | 0.0111 | 0.0016 | 0.0058 |
| 3.02 to 3.27 | 0.1491 | 0.1076 | 0.0150 | 0.0076 | 0.0111 | 0.0010 | 0.0068 |
| 3.27 to 3.53 | 0.1437 | 0.0964 | 0.0170 | 0.0101 | 0.0110 | 0.0006 | 0.0087 |
| 3.53 to 3.78 | 0.1002 | 0.0648 | 0.0106 | 0.0087 | 0.0108 | 0.0004 | 0.0049 |
| 3.78 to 4.03 | 0.1073 | 0.0442 | 0.0293 | 0.0043 | 0.0239 | 0.0002 | 0.0054 |
| 4.03 to 4.28 | 0.0506 | 0.0128 | 0.0234 | 0.0030 | 0.0110 | 0.0001 | 0.0003 |
| 4.28 to 4.53 | 0.0918 | 0.0249 | 0.0532 | 0.0026 | 0.0107 | 0.0001 | 0.0002 |
| 4.53 to 4.79 | 0.0929 | 0.0238 | 0.0666 | 0.0002 | 0.0020 | 0.0002 | 0.0001 |
| 4.79 to 5.04 | 0.1253 | 0.0271 | 0.0956 | 0.0002 | 0.0021 | 0.0002 | 0.0001 |
| 5.04 to 5.29 | 0.1309 | 0.0258 | 0.1026 | 0.0002 | 0.0016 | 0.0005 | 0.0002 |
| 5.29 to 5.54 | 0.1333 | 0.0239 | 0.0938 | 0.0001 | 0.0007 | 0.0148 | 0.0000 |
| 6.30 to 6.55 | 0.0167 | 0.0010 | 0.0001 | 0.0000 | 0.0000 | 0.0156 | 0.0000 |
| 6.55 to 6.80 | 0.0491 | 0.0026 | 0.0001 | 0.0001 | 0.0000 | 0.0461 | 0.0000 |
| 6.80 to 7.05 | 0.0343 | 0.0009 | 0.0000 | 0.0003 | 0.0007 | 0.0323 | 0.0002 |
| 7.05 to 7.30 | 0.0167 | 0.0004 | 0.0000 | 0.0003 | 0.0000 | 0.0159 | 0.0000 |
| 7.30 to 7.56 | 0.0667 | 0.0016 | 0.0000 | 0.0004 | 0.0001 | 0.0638 | 0.0007 |

#### Heat capacity and entropy

With x = hν/kT, a mode adds k·x²eˣ/(eˣ − 1)² to the heat capacity, k[x/(eˣ − 1) − ln(1 − e⁻ˣ)] to the entropy, and hν/2 + kT ln(1 − e⁻ˣ) to the free energy. These are averaged over the mesh, and given per atom. The mean square frequency is 12.50 THz², which corresponds to a Debye temperature of (h/k)·√(5⟨ν²⟩/3) = 219 K.

| T (K) | Free energy (meV) | Energy (meV) | Entropy (k) | Cv (k) | Cv (J/(g K)) |
| --- | --- | --- | --- | --- | --- |
| 0 | 19.48 | 19.48 | 0.0000 | 0.0000 | 0.0000 |
| 30 | 19.16 | 20.27 | 0.4292 | 0.8938 | 0.0479 |
| 40 | 18.65 | 21.21 | 0.7426 | 1.2913 | 0.0693 |
| 50 | 17.88 | 22.47 | 1.0666 | 1.6115 | 0.0864 |
| 75 | 14.74 | 26.57 | 1.8316 | 2.1448 | 0.1150 |
| 100 | 10.06 | 31.54 | 2.4931 | 2.4397 | 0.1309 |
| 125 | 4.06 | 37.00 | 3.0575 | 2.6110 | 0.1400 |
| 150 | −3.06 | 42.75 | 3.5436 | 2.7166 | 0.1457 |
| 200 | −20.12 | 54.73 | 4.3431 | 2.8323 | 0.1519 |
| 250 | −40.26 | 67.07 | 4.9819 | 2.8900 | 0.1550 |
| 300 | −62.90 | 79.60 | 5.5120 | 2.9226 | 0.1567 |
| 350 | −87.64 | 92.24 | 5.9641 | 2.9426 | 0.1578 |
| 400 | −114.21 | 104.95 | 6.3580 | 2.9558 | 0.1585 |
| 450 | −142.37 | 117.71 | 6.7067 | 2.9650 | 0.1590 |
| 500 | −171.95 | 130.50 | 7.0194 | 2.9716 | 0.1594 |
| 600 | −234.85 | 156.14 | 7.5620 | 2.9802 | 0.1598 |
| 700 | −302.04 | 181.85 | 8.0219 | 2.9854 | 0.1601 |
| 800 | −372.93 | 207.59 | 8.4208 | 2.9888 | 0.1603 |
| 900 | −447.04 | 233.36 | 8.7729 | 2.9911 | 0.1604 |
| 1000 | −524.02 | 259.14 | 9.0882 | 2.9928 | 0.1605 |

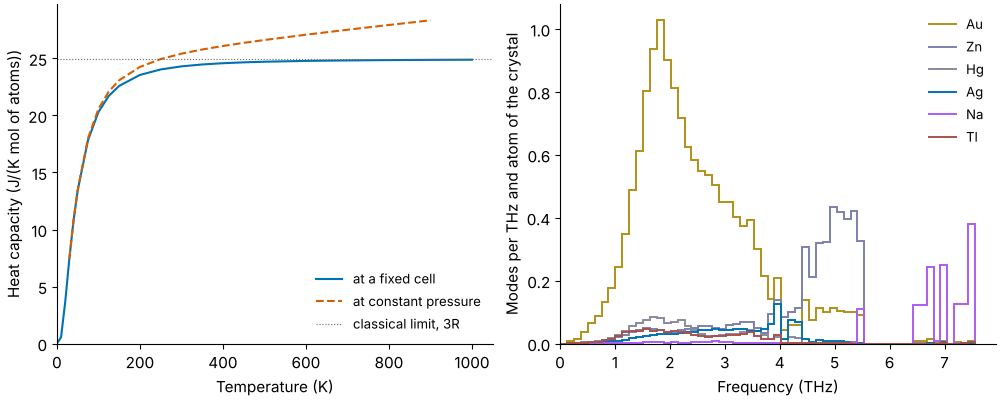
The lattice's heat capacity in ordering F3-106 (left), and the density of the phonons from which it comes, divided among the elements by their shares of each mode's kinetic energy (right). The curve at constant pressure ends before the strain from warming passes 1.7% in the mean or 3% in one direction.

#### Stiffness

The cell was strained by ±0.6% in each of the six Voigt directions, with shears as engineering strains, and its atoms were relaxed each time. x, y and z are the Cartesian axes in which the conventional cell's unit vectors are a = (−1.000, −0.003, 0.005), b = (−0.194, −0.048, −0.980), c = (−0.265, −0.964, 0.004). Stresses are in GPa, and positive in tension.

| Strain | xx | yy | zz | yz | xz | xy | Energy (meV/atom) | Largest shift (Å) |
| --- | --- | --- | --- | --- | --- | --- | --- | --- |
| +xx | 0.960 | 0.557 | 0.570 | 0.047 | −0.037 | 0.070 | 0.306 | 0.011 |
| −xx | −1.026 | −0.587 | −0.598 | −0.055 | 0.036 | −0.075 | 0.319 | 0.010 |
| +yy | 0.559 | 0.933 | 0.645 | 0.023 | −0.011 | −0.051 | 0.296 | 0.016 |
| −yy | −0.586 | −0.998 | −0.678 | −0.018 | 0.010 | 0.064 | 0.310 | 0.015 |
| +zz | 0.572 | 0.647 | 0.983 | −0.007 | 0.063 | 0.013 | 0.313 | 0.008 |
| −zz | −0.596 | −0.676 | −1.053 | 0.013 | −0.076 | −0.013 | 0.327 | 0.008 |
| +yz | 0.048 | 0.015 | −0.016 | 0.219 | 0.012 | −0.016 | 0.069 | 0.005 |
| −yz | −0.054 | −0.027 | 0.004 | −0.225 | −0.011 | 0.015 | 0.072 | 0.005 |
| +xz | −0.042 | −0.013 | 0.067 | 0.014 | 0.144 | 0.045 | 0.047 | 0.009 |
| −xz | 0.031 | 0.008 | −0.072 | −0.010 | −0.144 | −0.047 | 0.047 | 0.009 |
| +xy | 0.066 | −0.060 | 0.011 | −0.014 | 0.046 | 0.144 | 0.047 | 0.010 |
| −xy | −0.078 | 0.054 | −0.016 | 0.016 | −0.046 | −0.145 | 0.047 | 0.010 |

Each column of the stiffness is the difference between two such stresses over 0.012. So C₁₁ = (0.960 − (−1.026))/0.012 = 165.5 GPa. Making the matrix symmetric and giving it the relaxed structure's symmetry changes no entry by more than 0.1 GPa.

| C (GPa) | xx | yy | zz | yz | xz | xy |
| --- | --- | --- | --- | --- | --- | --- |
| xx | 165.5 | 95.4 | 97.3 | 8.5 | −6.1 | 12.0 |
| yy | 95.4 | 160.9 | 110.3 | 3.4 | −1.7 | −9.5 |
| zz | 97.3 | 110.3 | 169.7 | −1.7 | 11.6 | 2.2 |
| yz | 8.5 | 3.4 | −1.7 | 36.9 | 2.0 | −2.6 |
| xz | −6.1 | −1.7 | 11.6 | 2.0 | 23.9 | 7.6 |
| xy | 12.0 | −9.5 | 2.2 | −2.6 | 7.6 | 24.1 |

Its least eigenvalue is 11.6 GPa, so it resists every strain. Its inverse is the compliance S, and one over the sum of S's upper left nine entries is the static bulk modulus under even pressure, 121.5 GPa.

#### Grüneisen parameters

The force constants were calculated again in each of the twelve strained cells. A mode with eigenvector e and angular frequency ω then has γᵢ = −⟨e|∂D/∂εᵢ|e⟩/(2ω²) = −∂ln ω/∂εᵢ, where D is the dynamical matrix, and its volume parameter is the mean of γ along x, y and z. The optical modes at Γ are these. Modes within 0.005 THz share their mean. No separate long-range electric term is added to the phonons, so the splitting of longitudinal from transverse optical modes is missing at Γ and rough near it.

| Mode | THz | Mostly | γ xx | γ yy | γ zz | γ volume |
| --- | --- | --- | --- | --- | --- | --- |
| 4 | 0.96 | Au 78% | 6.44 | 4.99 | 3.24 | 4.89 |
| 5 | 1.01 | Au 79% | 3.26 | 5.16 | 3.00 | 3.81 |
| 6 | 1.03 | Au 76% | 2.66 | 5.60 | 3.21 | 3.83 |
| 7 | 1.07 | Au 77% | 5.95 | 3.41 | 2.55 | 3.97 |
| 8 | 1.18 | Au 72% | 3.50 | 3.59 | 3.96 | 3.68 |
| 9 | 1.19 | Au 68% | 3.51 | 3.16 | 3.09 | 3.25 |
| 10 | 1.22 | Au 74% | 3.33 | 4.11 | 3.89 | 3.78 |
| 11 | 1.24 | Au 70% | 2.75 | 4.25 | 3.35 | 3.45 |
| 12 | 1.26 | Au 66% | 4.80 | 4.06 | 2.83 | 3.90 |
| 13 | 1.29 | Au 73% | 3.87 | 3.42 | 3.00 | 3.43 |
| 14 | 1.32 | Au 71% | 4.30 | 3.10 | 3.33 | 3.58 |
| 15 | 1.35 | Au 77% | 2.88 | 3.59 | 3.30 | 3.26 |
| 16 | 1.35 | Au 80% | 3.28 | 3.21 | 3.53 | 3.34 |
| 17 | 1.38 | Au 71% | 3.14 | 3.35 | 3.09 | 3.19 |
| 18 | 1.39 | Au 81% | 2.30 | 3.07 | 3.16 | 2.84 |
| 19 | 1.39 | Au 75% | 2.30 | 3.07 | 3.16 | 2.84 |
| 20 | 1.44 | Au 80% | 2.20 | 2.44 | 2.67 | 2.44 |
| 21 | 1.46 | Au 82% | 3.35 | 3.49 | 3.21 | 3.35 |
| 22 | 1.48 | Au 84% | 3.64 | 2.14 | 2.79 | 2.86 |
| 23 | 1.50 | Au 86% | 2.91 | 2.04 | 2.79 | 2.58 |
| 24 | 1.50 | Au 78% | 2.47 | 3.62 | 3.30 | 3.13 |
| 25 | 1.52 | Au 85% | 3.13 | 2.00 | 3.10 | 2.74 |
| 26 | 1.55 | Au 80% | 2.89 | 3.16 | 3.04 | 3.03 |
| 27 | 1.57 | Au 79% | 3.62 | 3.71 | 2.21 | 3.18 |
| 28 | 1.57 | Au 81% | 3.62 | 3.71 | 2.21 | 3.18 |
| 29 | 1.61 | Au 79% | 2.20 | 3.16 | 2.47 | 2.61 |
| 30 | 1.62 | Au 81% | 3.61 | 2.86 | 3.08 | 3.18 |
| 31 | 1.63 | Au 73% | 3.48 | 3.58 | 2.74 | 3.27 |
| 32 | 1.64 | Au 79% | 3.34 | 2.91 | 2.74 | 3.00 |
| 33 | 1.66 | Au 86% | 3.82 | 2.38 | 3.12 | 3.10 |
| 34 | 1.67 | Au 87% | 3.01 | 3.42 | 3.57 | 3.33 |
| 35 | 1.69 | Au 76% | 3.77 | 3.42 | 3.86 | 3.68 |
| 36 | 1.72 | Au 86% | 2.99 | 3.32 | 3.18 | 3.17 |
| 37 | 1.73 | Au 81% | 2.36 | 2.74 | 3.58 | 2.89 |
| 38 | 1.75 | Au 90% | 2.90 | 2.71 | 3.21 | 2.94 |
| 39 | 1.76 | Au 93% | 2.82 | 2.28 | 3.21 | 2.77 |
| 40 | 1.78 | Au 83% | 3.41 | 2.64 | 3.05 | 3.03 |
| 41 | 1.79 | Au 82% | 2.60 | 2.84 | 3.78 | 3.07 |
| 42 | 1.80 | Au 90% | 3.08 | 2.26 | 2.67 | 2.67 |
| 43 | 1.81 | Au 81% | 3.38 | 2.02 | 3.39 | 2.93 |
| 44 | 1.82 | Au 83% | 2.54 | 2.71 | 3.22 | 2.82 |
| 45 | 1.84 | Au 82% | 2.95 | 2.44 | 2.56 | 2.65 |
| 46 | 1.86 | Au 80% | 3.22 | 2.85 | 2.90 | 2.99 |
| 47 | 1.87 | Au 81% | 3.15 | 2.48 | 2.84 | 2.82 |
| 48 | 1.88 | Au 78% | 2.73 | 2.95 | 3.43 | 3.04 |
| 49 | 1.89 | Au 89% | 2.75 | 3.17 | 2.62 | 2.84 |
| 50 | 1.91 | Au 96% | 2.94 | 1.92 | 2.89 | 2.58 |
| 51 | 1.92 | Au 85% | 3.07 | 2.13 | 2.93 | 2.71 |
| 52 | 1.92 | Au 89% | 2.63 | 2.47 | 3.27 | 2.79 |
| 53 | 1.94 | Au 88% | 2.54 | 2.01 | 3.27 | 2.60 |
| 54 | 1.96 | Au 85% | 2.33 | 2.83 | 3.20 | 2.78 |
| 55 | 1.97 | Au 85% | 2.38 | 2.82 | 3.18 | 2.79 |
| 56 | 1.99 | Au 71% | 3.03 | 2.97 | 3.34 | 3.11 |
| 57 | 2.03 | Au 80% | 3.31 | 2.99 | 3.15 | 3.15 |
| 58 | 2.05 | Au 81% | 3.06 | 2.58 | 3.13 | 2.92 |
| 59 | 2.05 | Au 72% | 3.06 | 2.58 | 3.13 | 2.92 |
| 60 | 2.10 | Au 78% | 3.32 | 3.09 | 2.61 | 3.01 |
| 61 | 2.12 | Au 79% | 3.46 | 3.00 | 2.41 | 2.96 |
| 62 | 2.13 | Au 77% | 2.93 | 3.09 | 3.69 | 3.23 |
| 63 | 2.16 | Au 72% | 2.21 | 3.14 | 4.26 | 3.20 |
| 64 | 2.18 | Au 69% | 3.34 | 2.78 | 2.86 | 2.99 |
| 65 | 2.20 | Au 86% | 2.96 | 2.59 | 2.94 | 2.83 |
| 66 | 2.21 | Au 78% | 2.70 | 3.27 | 2.88 | 2.95 |
| 67 | 2.24 | Au 81% | 3.23 | 2.96 | 3.44 | 3.21 |
| 68 | 2.26 | Au 76% | 3.31 | 3.27 | 2.85 | 3.14 |
| 69 | 2.27 | Au 78% | 2.93 | 3.53 | 3.36 | 3.27 |
| 70 | 2.29 | Au 82% | 2.80 | 3.36 | 2.95 | 3.04 |
| 71 | 2.31 | Au 77% | 3.51 | 2.81 | 3.15 | 3.16 |
| 72 | 2.33 | Au 87% | 2.71 | 3.71 | 3.73 | 3.38 |
| 73 | 2.33 | Au 70% | 2.70 | 3.27 | 3.21 | 3.06 |
| 74 | 2.36 | Au 77% | 2.44 | 3.12 | 4.02 | 3.20 |
| 75 | 2.38 | Au 82% | 2.51 | 3.72 | 3.30 | 3.17 |
| 76 | 2.43 | Au 78% | 3.42 | 2.95 | 3.17 | 3.18 |
| 77 | 2.43 | Au 67% | 3.42 | 2.95 | 3.17 | 3.18 |
| 78 | 2.48 | Au 88% | 2.85 | 3.42 | 2.51 | 2.93 |
| 79 | 2.50 | Au 91% | 2.80 | 2.22 | 3.68 | 2.90 |
| 80 | 2.51 | Au 87% | 2.64 | 2.96 | 3.03 | 2.88 |
| 81 | 2.53 | Au 84% | 2.84 | 3.57 | 3.27 | 3.23 |
| 82 | 2.55 | Au 81% | 2.56 | 3.49 | 3.12 | 3.06 |
| 83 | 2.57 | Au 64% | 2.60 | 2.60 | 3.66 | 2.96 |
| 84 | 2.58 | Au 83% | 2.34 | 3.24 | 3.16 | 2.91 |
| 85 | 2.60 | Au 82% | 2.23 | 3.08 | 3.56 | 2.96 |
| 86 | 2.64 | Au 84% | 2.57 | 2.88 | 3.21 | 2.88 |
| 87 | 2.65 | Au 78% | 2.56 | 3.46 | 3.36 | 3.13 |
| 88 | 2.66 | Au 76% | 1.84 | 3.15 | 3.26 | 2.75 |
| 89 | 2.70 | Au 74% | 2.63 | 3.05 | 2.62 | 2.77 |
| 90 | 2.72 | Au 83% | 2.90 | 3.15 | 2.99 | 3.01 |
| 91 | 2.74 | Au 81% | 2.84 | 2.98 | 2.94 | 2.92 |
| 92 | 2.75 | Au 85% | 2.32 | 2.46 | 3.29 | 2.69 |
| 93 | 2.77 | Au 71% | 2.77 | 3.22 | 2.92 | 2.97 |
| 94 | 2.81 | Au 74% | 2.78 | 2.93 | 3.06 | 2.92 |
| 95 | 2.82 | Au 76% | 2.78 | 2.93 | 3.06 | 2.92 |
| 96 | 2.85 | Au 73% | 3.12 | 2.59 | 2.62 | 2.78 |
| 97 | 2.87 | Au 79% | 2.69 | 3.14 | 2.60 | 2.81 |
| 98 | 2.92 | Au 80% | 3.13 | 2.84 | 3.25 | 3.07 |
| 99 | 2.95 | Au 75% | 2.42 | 3.10 | 3.07 | 2.86 |
| 100 | 3.00 | Au 77% | 2.78 | 2.95 | 3.16 | 2.96 |
| 101 | 3.04 | Au 71% | 3.33 | 2.33 | 2.50 | 2.72 |
| 102 | 3.05 | Au 79% | 2.57 | 3.15 | 2.78 | 2.83 |
| 103 | 3.06 | Au 81% | 3.13 | 2.08 | 3.44 | 2.88 |
| 104 | 3.08 | Au 76% | 2.67 | 2.95 | 3.01 | 2.88 |
| 105 | 3.11 | Au 52% | 2.83 | 2.99 | 2.71 | 2.84 |
| 106 | 3.13 | Au 69% | 3.11 | 2.86 | 2.85 | 2.94 |
| 107 | 3.18 | Au 77% | 2.66 | 3.15 | 2.78 | 2.87 |
| 108 | 3.19 | Au 76% | 2.71 | 3.03 | 2.60 | 2.78 |
| 109 | 3.20 | Au 72% | 2.88 | 2.81 | 2.87 | 2.85 |
| 110 | 3.24 | Au 72% | 2.63 | 3.18 | 3.01 | 2.94 |
| 111 | 3.25 | Au 77% | 2.49 | 2.76 | 2.70 | 2.65 |
| 112 | 3.31 | Au 68% | 2.54 | 2.94 | 2.57 | 2.68 |
| 113 | 3.33 | Au 67% | 2.76 | 2.85 | 2.70 | 2.77 |
| 114 | 3.36 | Au 65% | 2.34 | 3.11 | 2.98 | 2.81 |
| 115 | 3.38 | Au 64% | 2.70 | 2.81 | 2.73 | 2.75 |
| 116 | 3.42 | Au 66% | 2.78 | 2.89 | 2.81 | 2.83 |
| 117 | 3.44 | Au 73% | 2.30 | 2.96 | 3.21 | 2.82 |
| 118 | 3.48 | Au 65% | 2.31 | 2.87 | 3.12 | 2.77 |
| 119 | 3.51 | Au 71% | 2.70 | 2.68 | 2.92 | 2.76 |
| 120 | 3.56 | Au 71% | 2.61 | 3.02 | 2.60 | 2.74 |
| 121 | 3.61 | Au 66% | 2.54 | 2.67 | 2.84 | 2.68 |
| 122 | 3.62 | Au 66% | 2.54 | 2.76 | 2.75 | 2.68 |
| 123 | 3.65 | Au 48% | 2.19 | 2.64 | 3.29 | 2.71 |
| 124 | 3.67 | Au 67% | 2.95 | 2.59 | 2.77 | 2.77 |
| 125 | 3.70 | Au 74% | 3.25 | 2.30 | 2.55 | 2.70 |
| 126 | 3.75 | Au 51% | 2.78 | 2.46 | 2.53 | 2.59 |
| 127 | 3.85 | Au 40% | 3.00 | 2.66 | 2.81 | 2.83 |
| 128 | 3.86 | Zn 81% | 2.51 | 1.66 | 1.89 | 2.02 |
| 129 | 3.91 | Au 55% | 2.41 | 2.58 | 2.55 | 2.51 |
| 130 | 3.92 | Zn 69% | 2.48 | 1.72 | 2.17 | 2.12 |
| 131 | 3.98 | Au 46% | 2.05 | 3.26 | 3.07 | 2.79 |
| 132 | 4.00 | Ag 41% | 2.78 | 2.68 | 2.51 | 2.66 |
| 133 | 4.20 | Ag 45% | 2.06 | 2.52 | 3.00 | 2.53 |
| 134 | 4.30 | Zn 46% | 2.06 | 2.14 | 2.63 | 2.28 |
| 135 | 4.32 | Zn 51% | 2.25 | 2.00 | 2.66 | 2.31 |
| 136 | 4.35 | Zn 61% | 2.25 | 2.08 | 2.14 | 2.16 |
| 137 | 4.39 | Zn 71% | 2.36 | 1.67 | 2.33 | 2.12 |
| 138 | 4.43 | Zn 70% | 2.45 | 2.09 | 1.76 | 2.10 |
| 139 | 4.43 | Zn 72% | 2.20 | 1.83 | 2.28 | 2.10 |
| 140 | 4.44 | Zn 70% | 2.24 | 1.67 | 2.44 | 2.12 |
| 141 | 4.50 | Zn 55% | 2.07 | 1.72 | 2.66 | 2.15 |
| 142 | 4.60 | Zn 73% | 2.28 | 1.60 | 2.41 | 2.10 |
| 143 | 4.66 | Zn 71% | 2.04 | 1.92 | 2.31 | 2.09 |
| 144 | 4.70 | Zn 66% | 2.00 | 2.33 | 1.97 | 2.10 |
| 145 | 4.79 | Zn 65% | 2.28 | 1.70 | 2.58 | 2.19 |
| 146 | 4.80 | Zn 73% | 2.24 | 1.42 | 2.82 | 2.16 |
| 147 | 4.82 | Zn 72% | 2.09 | 1.65 | 2.63 | 2.12 |
| 148 | 4.89 | Zn 77% | 2.04 | 1.34 | 2.87 | 2.08 |
| 149 | 4.91 | Zn 78% | 2.11 | 1.37 | 2.89 | 2.12 |
| 150 | 4.96 | Zn 76% | 1.68 | 2.27 | 2.54 | 2.16 |
| 151 | 5.00 | Zn 79% | 3.15 | 1.48 | 1.69 | 2.11 |
| 152 | 5.03 | Zn 79% | 2.17 | 2.26 | 1.90 | 2.11 |
| 153 | 5.04 | Zn 80% | 2.17 | 1.99 | 1.91 | 2.02 |
| 154 | 5.06 | Zn 78% | 2.28 | 2.22 | 1.89 | 2.13 |
| 155 | 5.10 | Zn 80% | 2.35 | 1.81 | 1.93 | 2.03 |
| 156 | 5.11 | Zn 76% | 2.09 | 2.15 | 2.03 | 2.09 |
| 157 | 5.12 | Zn 80% | 1.98 | 2.10 | 2.39 | 2.16 |
| 158 | 5.17 | Zn 77% | 2.27 | 2.06 | 2.01 | 2.11 |
| 159 | 5.19 | Zn 76% | 2.42 | 1.68 | 1.82 | 1.97 |
| 160 | 5.22 | Zn 80% | 2.29 | 1.98 | 1.80 | 2.02 |
| 161 | 5.25 | Zn 78% | 2.54 | 1.77 | 1.76 | 2.02 |
| 162 | 5.31 | Zn 82% | 1.84 | 2.10 | 1.87 | 1.94 |
| 163 | 5.33 | Zn 81% | 2.44 | 1.79 | 1.70 | 1.98 |
| 164 | 5.36 | Zn 76% | 1.50 | 2.48 | 1.85 | 1.94 |
| 165 | 5.38 | Zn 79% | 1.86 | 2.13 | 1.84 | 1.94 |
| 166 | 5.45 | Zn 77% | 2.11 | 1.91 | 1.85 | 1.96 |
| 167 | 5.46 | Na 73% | 1.58 | 2.02 | 1.48 | 1.69 |
| 168 | 5.51 | Zn 76% | 2.19 | 1.55 | 1.68 | 1.80 |
| 169 | 5.53 | Zn 76% | 1.60 | 1.90 | 2.10 | 1.87 |
| 170 | 6.47 | Na 93% | 2.50 | 2.39 | 2.06 | 2.32 |
| 171 | 6.58 | Na 94% | 2.56 | 2.89 | 1.97 | 2.47 |
| 172 | 6.70 | Na 94% | 2.07 | 2.73 | 2.62 | 2.47 |
| 173 | 6.80 | Na 95% | 2.53 | 1.99 | 2.26 | 2.26 |
| 174 | 6.95 | Na 96% | 2.33 | 1.75 | 1.84 | 1.97 |
| 175 | 7.04 | Na 92% | 2.43 | 1.74 | 1.78 | 1.98 |
| 176 | 7.27 | Na 95% | 2.07 | 1.92 | 2.52 | 2.17 |
| 177 | 7.31 | Na 96% | 1.73 | 1.75 | 1.51 | 1.66 |
| 178 | 7.45 | Na 95% | 2.13 | 2.08 | 2.00 | 2.07 |
| 179 | 7.54 | Na 95% | 1.77 | 2.41 | 2.27 | 2.15 |
| 180 | 7.55 | Na 96% | 1.96 | 1.47 | 1.67 | 1.70 |

Over the whole mesh, with the branches numbered by frequency at each wave vector:

| Branch | Range (THz) | Mean γ | Its standard deviation | Heat capacity at 300 K (k) | Mostly |
| --- | --- | --- | --- | --- | --- |
| 1 | 0.13 to 0.80 | 3.30 | 0.53 | 0.999 | Au 76% |
| 2 | 0.18 to 0.90 | 3.49 | 0.33 | 0.999 | Au 77% |
| 3 | 0.41 to 0.95 | 3.53 | 0.44 | 0.999 | Au 77% |
| 4 | 0.78 to 1.01 | 3.72 | 0.45 | 0.998 | Au 77% |
| 5 | 0.82 to 1.08 | 3.63 | 0.43 | 0.998 | Au 75% |
| 6 | 0.93 to 1.12 | 3.62 | 0.37 | 0.998 | Au 75% |
| 7 | 0.96 to 1.16 | 3.48 | 0.42 | 0.998 | Au 75% |
| 8 | 0.98 to 1.20 | 3.47 | 0.38 | 0.997 | Au 75% |
| 9 | 1.09 to 1.24 | 3.54 | 0.33 | 0.997 | Au 74% |
| 10 | 1.13 to 1.27 | 3.49 | 0.29 | 0.997 | Au 75% |
| 11 | 1.18 to 1.29 | 3.48 | 0.31 | 0.997 | Au 75% |
| 12 | 1.22 to 1.32 | 3.38 | 0.29 | 0.997 | Au 75% |
| 13 | 1.25 to 1.34 | 3.30 | 0.24 | 0.996 | Au 76% |
| 14 | 1.29 to 1.37 | 3.25 | 0.25 | 0.996 | Au 76% |
| 15 | 1.31 to 1.39 | 3.26 | 0.26 | 0.996 | Au 76% |
| 16 | 1.34 to 1.42 | 3.24 | 0.22 | 0.996 | Au 76% |
| 17 | 1.35 to 1.44 | 3.18 | 0.20 | 0.996 | Au 76% |
| 18 | 1.37 to 1.46 | 3.17 | 0.20 | 0.996 | Au 77% |
| 19 | 1.40 to 1.48 | 3.16 | 0.18 | 0.996 | Au 77% |
| 20 | 1.42 to 1.51 | 3.16 | 0.20 | 0.995 | Au 78% |
| 21 | 1.45 to 1.53 | 3.14 | 0.19 | 0.995 | Au 79% |
| 22 | 1.46 to 1.56 | 3.07 | 0.16 | 0.995 | Au 80% |
| 23 | 1.49 to 1.57 | 3.08 | 0.16 | 0.995 | Au 80% |
| 24 | 1.50 to 1.58 | 3.08 | 0.19 | 0.995 | Au 79% |
| 25 | 1.52 to 1.60 | 3.07 | 0.18 | 0.995 | Au 79% |
| 26 | 1.53 to 1.61 | 3.06 | 0.15 | 0.995 | Au 80% |
| 27 | 1.55 to 1.63 | 3.07 | 0.19 | 0.995 | Au 80% |
| 28 | 1.57 to 1.65 | 3.08 | 0.17 | 0.995 | Au 81% |
| 29 | 1.59 to 1.67 | 3.06 | 0.16 | 0.994 | Au 81% |
| 30 | 1.61 to 1.68 | 3.08 | 0.17 | 0.994 | Au 81% |
| 31 | 1.62 to 1.69 | 3.07 | 0.18 | 0.994 | Au 82% |
| 32 | 1.64 to 1.70 | 3.07 | 0.16 | 0.994 | Au 82% |
| 33 | 1.65 to 1.72 | 3.07 | 0.14 | 0.994 | Au 82% |
| 34 | 1.67 to 1.73 | 3.01 | 0.16 | 0.994 | Au 82% |
| 35 | 1.68 to 1.75 | 3.01 | 0.16 | 0.994 | Au 82% |
| 36 | 1.70 to 1.77 | 3.01 | 0.14 | 0.994 | Au 83% |
| 37 | 1.71 to 1.77 | 2.97 | 0.13 | 0.994 | Au 83% |
| 38 | 1.72 to 1.79 | 2.98 | 0.13 | 0.993 | Au 83% |
| 39 | 1.73 to 1.80 | 2.96 | 0.15 | 0.993 | Au 84% |
| 40 | 1.75 to 1.81 | 2.93 | 0.13 | 0.993 | Au 84% |
| 41 | 1.76 to 1.83 | 2.94 | 0.13 | 0.993 | Au 84% |
| 42 | 1.78 to 1.84 | 2.92 | 0.12 | 0.993 | Au 84% |
| 43 | 1.79 to 1.85 | 2.94 | 0.13 | 0.993 | Au 83% |
| 44 | 1.81 to 1.87 | 2.89 | 0.12 | 0.993 | Au 84% |
| 45 | 1.82 to 1.88 | 2.91 | 0.13 | 0.993 | Au 84% |
| 46 | 1.83 to 1.89 | 2.91 | 0.13 | 0.993 | Au 84% |
| 47 | 1.85 to 1.90 | 2.89 | 0.14 | 0.993 | Au 84% |
| 48 | 1.87 to 1.92 | 2.90 | 0.14 | 0.992 | Au 84% |
| 49 | 1.88 to 1.94 | 2.89 | 0.13 | 0.992 | Au 85% |
| 50 | 1.89 to 1.95 | 2.90 | 0.13 | 0.992 | Au 85% |
| 51 | 1.90 to 1.97 | 2.90 | 0.13 | 0.992 | Au 85% |
| 52 | 1.93 to 1.98 | 2.92 | 0.11 | 0.992 | Au 84% |
| 53 | 1.94 to 1.99 | 2.97 | 0.13 | 0.992 | Au 83% |
| 54 | 1.96 to 2.00 | 2.96 | 0.12 | 0.992 | Au 83% |
| 55 | 1.97 to 2.02 | 2.99 | 0.11 | 0.992 | Au 83% |
| 56 | 1.99 to 2.04 | 3.00 | 0.11 | 0.991 | Au 82% |
| 57 | 2.01 to 2.05 | 2.98 | 0.11 | 0.991 | Au 82% |
| 58 | 2.02 to 2.07 | 2.98 | 0.10 | 0.991 | Au 82% |
| 59 | 2.04 to 2.09 | 2.99 | 0.10 | 0.991 | Au 82% |
| 60 | 2.05 to 2.10 | 2.97 | 0.11 | 0.991 | Au 82% |
| 61 | 2.07 to 2.12 | 2.95 | 0.10 | 0.991 | Au 82% |
| 62 | 2.09 to 2.14 | 2.96 | 0.10 | 0.991 | Au 81% |
| 63 | 2.11 to 2.17 | 2.97 | 0.11 | 0.990 | Au 81% |
| 64 | 2.12 to 2.18 | 2.96 | 0.11 | 0.990 | Au 81% |
| 65 | 2.14 to 2.20 | 3.01 | 0.12 | 0.990 | Au 79% |
| 66 | 2.15 to 2.21 | 3.00 | 0.10 | 0.990 | Au 79% |
| 67 | 2.18 to 2.24 | 3.02 | 0.10 | 0.990 | Au 79% |
| 68 | 2.19 to 2.26 | 3.02 | 0.11 | 0.990 | Au 78% |
| 69 | 2.21 to 2.27 | 3.06 | 0.12 | 0.989 | Au 79% |
| 70 | 2.22 to 2.30 | 3.06 | 0.11 | 0.989 | Au 79% |
| 71 | 2.24 to 2.31 | 3.02 | 0.11 | 0.989 | Au 79% |
| 72 | 2.27 to 2.33 | 3.04 | 0.11 | 0.989 | Au 79% |
| 73 | 2.28 to 2.35 | 3.05 | 0.10 | 0.989 | Au 79% |
| 74 | 2.31 to 2.37 | 3.07 | 0.10 | 0.988 | Au 78% |
| 75 | 2.33 to 2.39 | 3.07 | 0.10 | 0.988 | Au 78% |
| 76 | 2.35 to 2.43 | 3.06 | 0.09 | 0.988 | Au 78% |
| 77 | 2.37 to 2.44 | 3.06 | 0.10 | 0.988 | Au 78% |
| 78 | 2.40 to 2.47 | 3.04 | 0.10 | 0.988 | Au 79% |
| 79 | 2.42 to 2.50 | 3.04 | 0.10 | 0.987 | Au 78% |
| 80 | 2.44 to 2.52 | 3.04 | 0.09 | 0.987 | Au 78% |
| 81 | 2.46 to 2.53 | 3.05 | 0.09 | 0.987 | Au 79% |
| 82 | 2.48 to 2.56 | 3.03 | 0.08 | 0.987 | Au 78% |
| 83 | 2.51 to 2.59 | 3.01 | 0.09 | 0.986 | Au 77% |
| 84 | 2.53 to 2.61 | 2.99 | 0.08 | 0.986 | Au 77% |
| 85 | 2.55 to 2.62 | 2.99 | 0.08 | 0.986 | Au 79% |
| 86 | 2.58 to 2.64 | 2.98 | 0.07 | 0.986 | Au 78% |
| 87 | 2.60 to 2.66 | 2.95 | 0.07 | 0.985 | Au 78% |
| 88 | 2.62 to 2.69 | 2.94 | 0.07 | 0.985 | Au 78% |
| 89 | 2.66 to 2.70 | 2.91 | 0.06 | 0.985 | Au 78% |
| 90 | 2.68 to 2.73 | 2.91 | 0.06 | 0.985 | Au 78% |
| 91 | 2.70 to 2.75 | 2.93 | 0.08 | 0.984 | Au 78% |
| 92 | 2.74 to 2.79 | 2.91 | 0.06 | 0.984 | Au 78% |
| 93 | 2.75 to 2.81 | 2.94 | 0.06 | 0.984 | Au 77% |
| 94 | 2.79 to 2.83 | 2.93 | 0.06 | 0.983 | Au 77% |
| 95 | 2.80 to 2.86 | 2.91 | 0.06 | 0.983 | Au 76% |
| 96 | 2.84 to 2.89 | 2.92 | 0.06 | 0.983 | Au 76% |
| 97 | 2.86 to 2.92 | 2.93 | 0.07 | 0.982 | Au 77% |
| 98 | 2.87 to 2.97 | 2.93 | 0.07 | 0.982 | Au 77% |
| 99 | 2.90 to 2.98 | 2.91 | 0.05 | 0.982 | Au 76% |
| 100 | 2.93 to 3.00 | 2.89 | 0.06 | 0.981 | Au 75% |
| 101 | 2.96 to 3.04 | 2.86 | 0.07 | 0.981 | Au 74% |
| 102 | 2.99 to 3.07 | 2.84 | 0.06 | 0.981 | Au 75% |
| 103 | 3.01 to 3.09 | 2.84 | 0.05 | 0.980 | Au 74% |
| 104 | 3.05 to 3.12 | 2.85 | 0.06 | 0.980 | Au 74% |
| 105 | 3.07 to 3.14 | 2.85 | 0.05 | 0.980 | Au 73% |
| 106 | 3.09 to 3.17 | 2.83 | 0.05 | 0.979 | Au 73% |
| 107 | 3.12 to 3.20 | 2.81 | 0.06 | 0.979 | Au 72% |
| 108 | 3.16 to 3.22 | 2.80 | 0.07 | 0.979 | Au 71% |
| 109 | 3.19 to 3.26 | 2.82 | 0.06 | 0.978 | Au 70% |
| 110 | 3.20 to 3.29 | 2.82 | 0.06 | 0.978 | Au 71% |
| 111 | 3.24 to 3.32 | 2.80 | 0.05 | 0.977 | Au 69% |
| 112 | 3.27 to 3.35 | 2.78 | 0.07 | 0.977 | Au 68% |
| 113 | 3.30 to 3.37 | 2.77 | 0.06 | 0.977 | Au 65% |
| 114 | 3.34 to 3.40 | 2.77 | 0.06 | 0.976 | Au 67% |
| 115 | 3.37 to 3.43 | 2.77 | 0.06 | 0.976 | Au 66% |
| 116 | 3.38 to 3.46 | 2.78 | 0.05 | 0.975 | Au 67% |
| 117 | 3.42 to 3.49 | 2.79 | 0.06 | 0.975 | Au 68% |
| 118 | 3.45 to 3.52 | 2.76 | 0.07 | 0.975 | Au 68% |
| 119 | 3.48 to 3.53 | 2.72 | 0.06 | 0.974 | Au 67% |
| 120 | 3.51 to 3.57 | 2.74 | 0.05 | 0.974 | Au 66% |
| 121 | 3.54 to 3.61 | 2.73 | 0.05 | 0.973 | Au 67% |
| 122 | 3.57 to 3.65 | 2.75 | 0.05 | 0.973 | Au 66% |
| 123 | 3.62 to 3.69 | 2.72 | 0.05 | 0.972 | Au 64% |
| 124 | 3.66 to 3.73 | 2.72 | 0.05 | 0.971 | Au 63% |
| 125 | 3.69 to 3.77 | 2.71 | 0.04 | 0.971 | Au 63% |
| 126 | 3.76 to 3.84 | 2.58 | 0.14 | 0.970 | Au 49% |
| 127 | 3.83 to 3.90 | 2.54 | 0.24 | 0.969 | Au 36% |
| 128 | 3.86 to 3.94 | 2.55 | 0.15 | 0.968 | Au 45% |
| 129 | 3.89 to 3.98 | 2.56 | 0.14 | 0.968 | Au 44% |
| 130 | 3.92 to 4.01 | 2.46 | 0.17 | 0.967 | Au 36% |
| 131 | 3.95 to 4.04 | 2.49 | 0.19 | 0.967 | Au 38% |
| 132 | 3.99 to 4.08 | 2.48 | 0.28 | 0.966 | Au 38% |
| 133 | 4.07 to 4.22 | 2.33 | 0.17 | 0.964 | Zn 47% |
| 134 | 4.12 to 4.30 | 2.21 | 0.13 | 0.963 | Zn 56% |
| 135 | 4.21 to 4.34 | 2.37 | 0.17 | 0.962 | Zn 34% |
| 136 | 4.32 to 4.38 | 2.36 | 0.14 | 0.961 | Ag 38% |
| 137 | 4.36 to 4.44 | 2.21 | 0.05 | 0.960 | Zn 65% |
| 138 | 4.39 to 4.49 | 2.14 | 0.04 | 0.959 | Zn 66% |
| 139 | 4.44 to 4.53 | 2.13 | 0.05 | 0.958 | Zn 68% |
| 140 | 4.47 to 4.58 | 2.13 | 0.04 | 0.958 | Zn 69% |
| 141 | 4.50 to 4.64 | 2.10 | 0.04 | 0.957 | Zn 70% |
| 142 | 4.59 to 4.68 | 2.09 | 0.04 | 0.956 | Zn 72% |
| 143 | 4.63 to 4.72 | 2.07 | 0.04 | 0.955 | Zn 71% |
| 144 | 4.67 to 4.75 | 2.11 | 0.05 | 0.954 | Zn 70% |
| 145 | 4.74 to 4.79 | 2.14 | 0.03 | 0.953 | Zn 72% |
| 146 | 4.77 to 4.80 | 2.15 | 0.03 | 0.953 | Zn 70% |
| 147 | 4.78 to 4.83 | 2.14 | 0.04 | 0.952 | Zn 72% |
| 148 | 4.83 to 4.92 | 2.10 | 0.04 | 0.951 | Zn 77% |
| 149 | 4.84 to 4.94 | 2.07 | 0.04 | 0.950 | Zn 77% |
| 150 | 4.87 to 4.97 | 2.07 | 0.05 | 0.950 | Zn 76% |
| 151 | 4.94 to 4.99 | 2.10 | 0.04 | 0.949 | Zn 78% |
| 152 | 4.98 to 5.03 | 2.11 | 0.04 | 0.948 | Zn 78% |
| 153 | 5.00 to 5.05 | 2.07 | 0.03 | 0.948 | Zn 79% |
| 154 | 5.01 to 5.07 | 2.06 | 0.03 | 0.947 | Zn 78% |
| 155 | 5.07 to 5.11 | 2.14 | 0.07 | 0.946 | Zn 78% |
| 156 | 5.11 to 5.13 | 2.18 | 0.05 | 0.946 | Zn 78% |
| 157 | 5.13 to 5.16 | 2.14 | 0.03 | 0.945 | Zn 78% |
| 158 | 5.15 to 5.19 | 2.11 | 0.04 | 0.945 | Zn 77% |
| 159 | 5.17 to 5.22 | 2.05 | 0.03 | 0.944 | Zn 79% |
| 160 | 5.22 to 5.26 | 2.05 | 0.02 | 0.943 | Zn 80% |
| 161 | 5.25 to 5.29 | 1.99 | 0.02 | 0.943 | Zn 79% |
| 162 | 5.29 to 5.33 | 1.97 | 0.02 | 0.942 | Zn 80% |
| 163 | 5.33 to 5.35 | 1.96 | 0.01 | 0.941 | Zn 79% |
| 164 | 5.35 to 5.40 | 1.91 | 0.03 | 0.941 | Zn 81% |
| 165 | 5.37 to 5.41 | 1.91 | 0.05 | 0.940 | Zn 78% |
| 166 | 5.43 to 5.45 | 1.87 | 0.04 | 0.939 | Zn 66% |
| 167 | 5.45 to 5.47 | 1.76 | 0.05 | 0.939 | Na 51% |
| 168 | 5.46 to 5.51 | 1.81 | 0.02 | 0.938 | Zn 74% |
| 169 | 5.49 to 5.53 | 1.86 | 0.01 | 0.938 | Zn 71% |
| 170 | 6.46 to 6.47 | 2.32 | 0.01 | 0.915 | Na 94% |
| 171 | 6.58 to 6.58 | 2.47 | 0.01 | 0.913 | Na 94% |
| 172 | 6.70 to 6.70 | 2.47 | 0.00 | 0.910 | Na 94% |
| 173 | 6.80 to 6.80 | 2.27 | 0.01 | 0.907 | Na 94% |
| 174 | 6.95 to 6.95 | 1.98 | 0.01 | 0.903 | Na 96% |
| 175 | 7.04 to 7.04 | 1.97 | 0.01 | 0.901 | Na 92% |
| 176 | 7.27 to 7.27 | 2.17 | 0.01 | 0.895 | Na 95% |
| 177 | 7.31 to 7.31 | 1.67 | 0.01 | 0.893 | Na 96% |
| 178 | 7.45 to 7.45 | 2.08 | 0.00 | 0.890 | Na 95% |
| 179 | 7.53 to 7.54 | 2.15 | 0.01 | 0.887 | Na 95% |
| 180 | 7.55 to 7.56 | 1.71 | 0.01 | 0.887 | Na 96% |

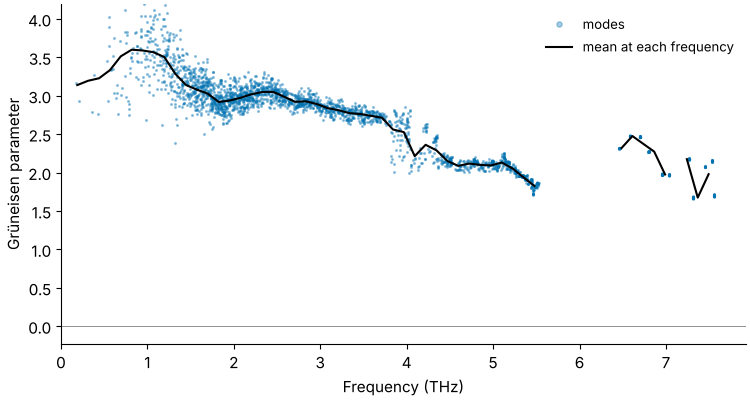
The volume Grüneisen parameters of 2,500 modes of ordering F3-106 picked at random from the mesh, of which 10 lie outside the plot. A positive one softens as the crystal swells. Modes with a negative one hold 0.0% of the heat capacity at 300 K.

#### Expansion to first order

Warming at a fixed cell builds up a thermal pressure, positive in compression, whose slope with temperature is Σ c·γᵢ/V over the modes, where c is a mode's heat capacity. Letting the cell yield turns that into α = S·Σ c·γ/V. At 300 K, Cv = 2.9226 k per atom and V = 16.714 Å³ per atom, so Cv/V = 2.4142 MPa/K.

| Direction | γ, weighted by heat capacity | Thermal pressure's slope (MPa/K) | α (10⁻⁶/K) |
| --- | --- | --- | --- |
| xx | 2.725 | 6.579 | 16.75 |
| yy | 2.711 | 6.544 | 18.52 |
| zz | 2.835 | 6.844 | 19.09 |
| yz | −0.032 | −0.078 | −5.33 |
| xz | −0.015 | −0.037 | −9.28 |
| xy | 0.146 | 0.353 | 14.27 |

The first three add up to a volume coefficient of 54.4×10⁻⁶/K, and the shears are engineering strains. The tensor's principal values are 10.0, 16.5, 27.8×10⁻⁶/K. Zero-point motion alone swells the static cell by 0.39% in volume. The heat capacity at constant pressure adds T·V·α·C·α, which is 0.1336 k per atom at 300 K.

| T (K) | γ = αBV/Cv | α along a (10⁻⁶/K) | along b | along c | α volume | Volume over the static one (%) | Cp (J/(K mol of atoms)) |
| --- | --- | --- | --- | --- | --- | --- | --- |
| 30 | 3.044 | 4.59 | 5.20 | 9.48 | 18.50 | 0.407 | 7.445 |
| 40 | 2.977 | 6.59 | 7.69 | 12.91 | 26.14 | 0.430 | 10.772 |
| 50 | 2.925 | 8.36 | 9.67 | 15.26 | 32.06 | 0.459 | 13.465 |
| 75 | 2.842 | 11.61 | 12.86 | 18.45 | 41.46 | 0.552 | 17.997 |
| 100 | 2.799 | 13.55 | 14.53 | 19.92 | 46.45 | 0.662 | 20.557 |
| 125 | 2.776 | 14.70 | 15.47 | 20.72 | 49.29 | 0.782 | 22.091 |
| 150 | 2.762 | 15.42 | 16.04 | 21.19 | 51.02 | 0.908 | 23.078 |
| 200 | 2.746 | 16.21 | 16.65 | 21.69 | 52.90 | 1.168 | 24.251 |
| 250 | 2.739 | 16.61 | 16.95 | 21.93 | 53.84 | 1.436 | 24.937 |
| 300 | 2.735 | 16.83 | 17.12 | 22.07 | 54.36 | 1.706 | 25.410 |
| 350 | 2.732 | 16.97 | 17.22 | 22.16 | 54.68 | 1.979 | 25.777 |
| 400 | 2.731 | 17.06 | 17.29 | 22.21 | 54.89 | 2.253 | 26.086 |
| 450 | 2.730 | 17.12 | 17.34 | 22.25 | 55.04 | 2.528 | 26.359 |
| 500 | 2.729 | 17.17 | 17.37 | 22.28 | 55.15 | 2.803 | 26.611 |
| 600 | 2.728 | 17.22 | 17.41 | 22.31 | 55.29 | 3.355 | 27.075 |
| 700 | 2.727 | 17.26 | 17.44 | 22.33 | 55.37 | 3.909 | 27.509 |
| 800 | 2.727 | 17.28 | 17.46 | 22.35 | 55.42 | 4.463 | 27.927 |
| 900 | 2.726 | 17.30 | 17.47 | 22.36 | 55.46 | 5.017 | 28.335 |

Under 30 K the mesh is too coarse for the few modes that count. By 1000 K the strain from warming has passed 1.7% in the mean or 3% in one direction, and a theory of first order gives no value.

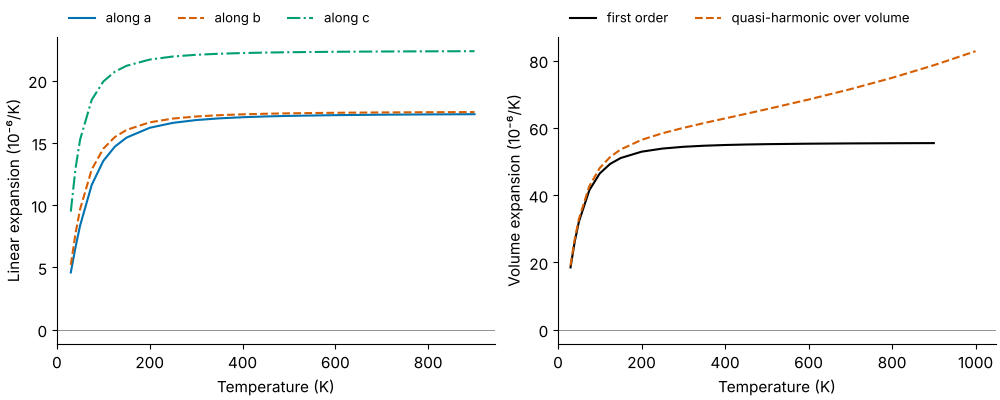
The coefficients of thermal expansion of ordering F3-106, along the conventional cell's axes to first order (left) and of its volume (right). The first-order curves end before the strain from warming passes 1.7% in the mean or 3% in one direction. The quasi-harmonic curve ends where its least free energy leaves the volumes in the fit, or at 1,000 K.

#### The quasi-harmonic approximation over volume

At each of these volumes the cell's shape and the atoms were relaxed in the static potential, and the phonons were calculated again. Energies are in meV per atom, the static one being measured from the static minimum.

| Change (%) | Volume (Å³/atom) | Static energy | Static pressure (GPa) | Lowest mode (THz) | Mean (THz) | Phonons' free energy at 0 K | 300 K | 600 K | 900 K | In the fit |
| --- | --- | --- | --- | --- | --- | --- | --- | --- | --- | --- |
| −3.5 | 16.129 | 8.48 | 4.850 | 0.14 | 3.431 | 21.28 | −55.38 | −220.09 | −424.98 | yes |
| −2.0 | 16.379 | 2.66 | 2.619 | 0.14 | 3.303 | 20.49 | −58.58 | −226.36 | −434.35 | yes |
| −1.0 | 16.546 | 0.65 | 1.261 | 0.13 | 3.221 | 19.98 | −60.73 | −230.59 | −440.68 | yes |
| 0.0 | 16.714 | 0.00 | 0.000 | 0.13 | 3.140 | 19.48 | −62.90 | −234.85 | −447.04 | yes |
| 1.0 | 16.881 | 0.62 | −1.169 | 0.13 | 3.062 | 19.00 | −65.05 | −239.08 | −453.37 | yes |
| 2.0 | 17.048 | 2.41 | −2.251 | 0.13 | 2.987 | 18.53 | −67.21 | −243.33 | −459.73 | yes |
| 3.5 | 17.298 | 7.10 | −3.714 | 0.12 | 2.878 | 17.85 | −70.46 | −249.74 | −469.32 | yes |
| 5.0 | 17.549 | 13.93 | −4.986 | 0.12 | 2.777 | 17.23 | −73.61 | −255.96 | −478.62 | yes |
| 7.0 | 17.883 | 25.85 | −6.382 | 0.12 | 2.655 | 16.47 | −77.60 | −263.85 | −490.42 | yes |
| 9.5 | 18.301 | 44.33 | −7.721 | 0.11 | 2.522 | 15.64 | −82.41 | −273.36 | −504.67 | yes |

The static energy is fitted by a third-order Birch–Murnaghan curve, which gives the calculated pressures within 0.09 GPa, and the phonons' free energy by a parabola, which misses it at 300 K by at most 0.116 meV per atom. Their sum F is least at the equilibrium volume. There B = V·∂²F/∂V², α = (∂s/∂V)/B with s the entropy, and Cp = Cv + T·V·B·α².

| T (K) | Volume (Å³/atom) | B (GPa) | α volume (10⁻⁶/K) | The same to first order | Cp (J/(K mol of atoms)) |
| --- | --- | --- | --- | --- | --- |
| 0 | 16.7749 | 120.2 | 0.0 | 0.0 | 0.000 |
| 50 | 16.7869 | 119.2 | 32.9 | 32.1 | 13.615 |
| 75 | 16.8032 | 118.2 | 42.7 | 41.5 | 18.133 |
| 100 | 16.8222 | 117.2 | 48.1 | 46.4 | 20.678 |
| 125 | 16.8434 | 116.1 | 51.4 | 49.3 | 22.200 |
| 150 | 16.8656 | 115.0 | 53.6 | 51.0 | 23.180 |
| 200 | 16.9118 | 112.9 | 56.4 | 52.9 | 24.353 |
| 250 | 16.9607 | 110.6 | 58.4 | 53.8 | 25.051 |
| 300 | 17.0107 | 108.4 | 60.0 | 54.4 | 25.548 |
| 350 | 17.0628 | 106.1 | 61.4 | 54.7 | 25.950 |
| 400 | 17.1155 | 103.9 | 62.8 | 54.9 | 26.304 |
| 450 | 17.1698 | 101.6 | 64.2 | 55.0 | 26.633 |
| 500 | 17.2258 | 99.3 | 65.5 | 55.1 | 26.951 |
| 600 | 17.3415 | 94.8 | 68.4 | 55.3 | 27.584 |
| 700 | 17.4631 | 90.2 | 71.5 | 55.4 | 28.237 |
| 800 | 17.5913 | 85.6 | 74.9 | 55.4 | 28.934 |
| 900 | 17.7271 | 80.9 | 78.6 | 55.5 | 29.690 |
| 1000 | 17.8705 | 76.2 | 82.8 | none | 30.519 |

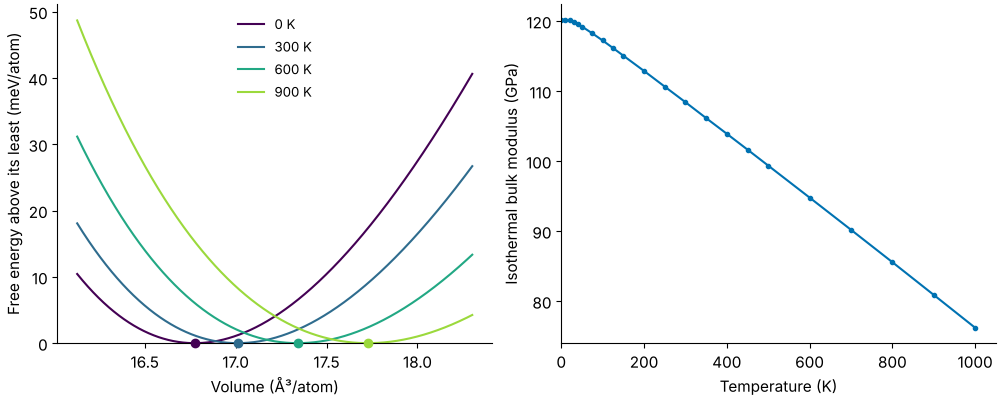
The fitted quasi-harmonic free energy of ordering F3-106 against volume, each curve measured from its own lowest value, with a dot on each minimum that lies inside the range (left). The bulk modulus is the curvature at the minimum (right).

#### Error bars

The first-order calculation was repeated with a supercell of 1080 atoms, a mesh of 6×4×4 and strains of ±1.0%. Its lowest mode is 0.21 THz. At 300 K the two runs give the following.

| Run | α along a (10⁻⁶/K) | along b | along c | α volume | γ = αBV/Cv | Static B (GPa) | Cp (J/(K mol of atoms)) | Entropy (J/(K mol of atoms)) |
| --- | --- | --- | --- | --- | --- | --- | --- | --- |
| Main | 16.83 | 17.12 | 22.07 | 54.36 | 2.73 | 121.46 | 25.41 | 45.83 |
| Repeated | 16.61 | 17.02 | 22.24 | 54.36 | 2.74 | 121.58 | 25.41 | 45.83 |

The fit over volume was repeated without an outer volume.

| Fit | B (GPa) | α volume (10⁻⁶/K) |
| --- | --- | --- |
| All volumes | 108.40 | 59.98 |
| Without the smallest | 109.63 | 59.80 |
| Without the largest | 107.78 | 60.54 |

| Value | Source | Arithmetic | Change |
| --- | --- | --- | --- |
| Volume expansion, first order (10⁻⁶/K) | supercell, mesh and strain | 54.36 − 54.36 | 0.00 |
| Volume expansion, first order (10⁻⁶/K) | the two theories | 59.98 − 54.36 | 5.62 |
| Volume expansion, quasi-harmonic over volume (10⁻⁶/K) | the two theories | 54.36 − 59.98 | −5.62 |
| Volume expansion, quasi-harmonic over volume (10⁻⁶/K) | the fit's range | 60.54 − 59.98 | 0.56 |
| Grüneisen parameter, αBV/Cv | supercell, mesh and strain | 2.74 − 2.73 | 0.01 |
| Grüneisen parameter, αBV/Cv | the two theories | 5.62 × 0.0503, which is BV/Cv in 10⁶ K | 0.28 |
| Cp (J/(K mol of atoms)) | supercell, mesh and strain | 25.41 − 25.41 | 0.00 |
| Cp (J/(K mol of atoms)) | the expansion's bar | 2 × 5.62/54.36 × 1.11, which is Cp − Cv | 0.23 |
| Vibrational entropy (J/(K mol of atoms)) | supercell, mesh and strain | 45.83 − 45.83 | 0.00 |
| Static bulk modulus (GPa) | supercell, mesh and strain | 121.58 − 121.46 | 0.12 |
| Bulk modulus, quasi-harmonic over volume (GPa) | the fit's range | 109.63 − 108.40 | 1.23 |

A value's bar is the root of the sum of the squares of its changes, and at least one in the last place that is printed.

### Ordering F3-1

The ordering (P1, 60 atoms) was taken from DFT and relaxed again in the learned potential, since phonons need a structure at rest in the forces that are used. Its volume went from 17.137 to 16.711 Å³ per atom, a change of −2.5%, and the furthest that an atom moved within the cell was 0.096 Å. The conventional cell is then a = 9.710, b = 10.340 and c = 10.571 Å, with α = 84.4°, β = 74.4° and γ = 79.1°.

The force constants come from moving each of the 60 atoms of the primitive cell by ±0.02 Å along three axes, in a supercell of 2700 atoms whose shortest repeat is 37.0 Å. On a mesh of 6×6×6 wave vectors, which avoids Γ, the frequencies reach 7.48 THz and average 3.15 THz. The lowest is 0.13 THz, so none is imaginary.

The mesh's modes are spread as follows, per atom of the crystal. Each mode is divided among the elements by their shares of its kinetic energy.

| Frequency (THz) | All | Na | Zn | Ag | Au | Hg | Tl |
| --- | --- | --- | --- | --- | --- | --- | --- |
| 0.00 to 0.25 | 0.0011 | 0.0000 | 0.0001 | 0.0000 | 0.0008 | 0.0001 | 0.0000 |
| 0.25 to 0.50 | 0.0080 | 0.0001 | 0.0006 | 0.0003 | 0.0061 | 0.0005 | 0.0004 |
| 0.50 to 0.75 | 0.0224 | 0.0002 | 0.0017 | 0.0008 | 0.0171 | 0.0015 | 0.0011 |
| 0.75 to 1.00 | 0.0485 | 0.0004 | 0.0033 | 0.0015 | 0.0371 | 0.0034 | 0.0027 |
| 1.00 to 1.25 | 0.0912 | 0.0005 | 0.0063 | 0.0025 | 0.0701 | 0.0064 | 0.0053 |
| 1.25 to 1.50 | 0.1738 | 0.0009 | 0.0105 | 0.0045 | 0.1361 | 0.0122 | 0.0094 |
| 1.50 to 1.75 | 0.2705 | 0.0010 | 0.0126 | 0.0058 | 0.2198 | 0.0178 | 0.0135 |
| 1.75 to 2.00 | 0.2877 | 0.0011 | 0.0098 | 0.0070 | 0.2385 | 0.0199 | 0.0114 |
| 2.00 to 2.24 | 0.2440 | 0.0009 | 0.0100 | 0.0089 | 0.1902 | 0.0204 | 0.0136 |
| 2.24 to 2.49 | 0.2111 | 0.0010 | 0.0117 | 0.0115 | 0.1593 | 0.0162 | 0.0114 |
| 2.49 to 2.74 | 0.1781 | 0.0011 | 0.0134 | 0.0097 | 0.1385 | 0.0084 | 0.0070 |
| 2.74 to 2.99 | 0.1403 | 0.0009 | 0.0118 | 0.0083 | 0.1103 | 0.0051 | 0.0039 |
| 2.99 to 3.24 | 0.1360 | 0.0007 | 0.0145 | 0.0072 | 0.1026 | 0.0063 | 0.0048 |
| 3.24 to 3.49 | 0.1542 | 0.0006 | 0.0195 | 0.0114 | 0.1065 | 0.0090 | 0.0071 |
| 3.49 to 3.74 | 0.1054 | 0.0004 | 0.0125 | 0.0098 | 0.0707 | 0.0082 | 0.0037 |
| 3.74 to 3.99 | 0.0927 | 0.0001 | 0.0299 | 0.0187 | 0.0369 | 0.0053 | 0.0018 |
| 3.99 to 4.24 | 0.0736 | 0.0001 | 0.0237 | 0.0227 | 0.0217 | 0.0050 | 0.0004 |
| 4.24 to 4.49 | 0.0981 | 0.0001 | 0.0531 | 0.0124 | 0.0304 | 0.0019 | 0.0003 |
| 4.49 to 4.74 | 0.0966 | 0.0001 | 0.0670 | 0.0023 | 0.0267 | 0.0004 | 0.0001 |
| 4.74 to 4.99 | 0.1204 | 0.0001 | 0.0908 | 0.0026 | 0.0265 | 0.0003 | 0.0001 |
| 4.99 to 5.24 | 0.0940 | 0.0002 | 0.0739 | 0.0010 | 0.0187 | 0.0002 | 0.0001 |
| 5.24 to 5.49 | 0.1310 | 0.0002 | 0.1055 | 0.0007 | 0.0245 | 0.0001 | 0.0001 |
| 5.49 to 5.74 | 0.0215 | 0.0001 | 0.0176 | 0.0000 | 0.0038 | 0.0000 | 0.0000 |
| 6.24 to 6.48 | 0.0167 | 0.0155 | 0.0001 | 0.0000 | 0.0010 | 0.0000 | 0.0000 |
| 6.48 to 6.73 | 0.0167 | 0.0155 | 0.0001 | 0.0000 | 0.0010 | 0.0000 | 0.0000 |
| 6.73 to 6.98 | 0.0333 | 0.0314 | 0.0001 | 0.0001 | 0.0016 | 0.0001 | 0.0000 |
| 6.98 to 7.23 | 0.0333 | 0.0320 | 0.0000 | 0.0000 | 0.0009 | 0.0003 | 0.0000 |
| 7.23 to 7.48 | 0.1000 | 0.0948 | 0.0000 | 0.0001 | 0.0024 | 0.0010 | 0.0016 |

#### Heat capacity and entropy

With x = hν/kT, a mode adds k·x²eˣ/(eˣ − 1)² to the heat capacity, k[x/(eˣ − 1) − ln(1 − e⁻ˣ)] to the entropy, and hν/2 + kT ln(1 − e⁻ˣ) to the free energy. These are averaged over the mesh, and given per atom. The mean square frequency is 12.60 THz², which corresponds to a Debye temperature of (h/k)·√(5⟨ν²⟩/3) = 220 K.

| T (K) | Free energy (meV) | Energy (meV) | Entropy (k) | Cv (k) | Cv (J/(g K)) |
| --- | --- | --- | --- | --- | --- |
| 0 | 19.52 | 19.52 | 0.0000 | 0.0000 | 0.0000 |
| 30 | 19.20 | 20.30 | 0.4270 | 0.8944 | 0.0480 |
| 40 | 18.70 | 21.25 | 0.7408 | 1.2925 | 0.0693 |
| 50 | 17.92 | 22.51 | 1.0649 | 1.6124 | 0.0865 |
| 75 | 14.79 | 26.61 | 1.8300 | 2.1439 | 0.1150 |
| 100 | 10.11 | 31.58 | 2.4911 | 2.4381 | 0.1308 |
| 125 | 4.12 | 37.03 | 3.0551 | 2.6093 | 0.1399 |
| 150 | −3.00 | 42.77 | 3.5409 | 2.7151 | 0.1456 |
| 200 | −20.04 | 54.75 | 4.3400 | 2.8312 | 0.1518 |
| 250 | −40.17 | 67.09 | 4.9787 | 2.8892 | 0.1550 |
| 300 | −62.79 | 79.62 | 5.5086 | 2.9220 | 0.1567 |
| 350 | −87.52 | 92.25 | 5.9607 | 2.9422 | 0.1578 |
| 400 | −114.07 | 104.96 | 6.3545 | 2.9555 | 0.1585 |
| 450 | −142.22 | 117.72 | 6.7032 | 2.9647 | 0.1590 |
| 500 | −171.79 | 130.51 | 7.0159 | 2.9713 | 0.1594 |
| 600 | −234.65 | 156.15 | 7.5585 | 2.9800 | 0.1598 |
| 700 | −301.82 | 181.86 | 8.0182 | 2.9853 | 0.1601 |
| 800 | −372.67 | 207.60 | 8.4171 | 2.9887 | 0.1603 |
| 900 | −446.75 | 233.36 | 8.7693 | 2.9911 | 0.1604 |
| 1000 | −523.70 | 259.14 | 9.0845 | 2.9928 | 0.1605 |

#### Stiffness

The cell was strained by ±0.6% in each of the six Voigt directions, with shears as engineering strains, and its atoms were relaxed each time. x, y and z are the Cartesian axes in which the conventional cell's unit vectors are a = (1.000, 0.003, −0.001), b = (0.187, 0.982, −0.001), c = (0.269, 0.050, 0.962). Stresses are in GPa, and positive in tension.

| Strain | xx | yy | zz | yz | xz | xy | Energy (meV/atom) | Largest shift (Å) |
| --- | --- | --- | --- | --- | --- | --- | --- | --- |
| +xx | 0.973 | 0.567 | 0.554 | 0.051 | 0.071 | −0.041 | 0.309 | 0.010 |
| −xx | −1.038 | −0.597 | −0.583 | −0.059 | −0.074 | 0.042 | 0.323 | 0.010 |
| +yy | 0.570 | 0.967 | 0.629 | −0.008 | 0.012 | 0.062 | 0.308 | 0.012 |
| −yy | −0.594 | −1.035 | −0.660 | 0.012 | −0.012 | −0.074 | 0.322 | 0.011 |
| +zz | 0.556 | 0.629 | 0.939 | 0.005 | −0.050 | −0.018 | 0.299 | 0.012 |
| −zz | −0.581 | −0.659 | −1.006 | 0.000 | 0.063 | 0.018 | 0.313 | 0.011 |
| +yz | 0.052 | −0.016 | −0.002 | 0.217 | −0.020 | 0.008 | 0.070 | 0.004 |
| −yz | −0.058 | 0.003 | −0.008 | −0.224 | 0.018 | −0.007 | 0.071 | 0.004 |
| +xz | 0.067 | 0.010 | −0.059 | −0.018 | 0.148 | 0.054 | 0.048 | 0.005 |
| −xz | −0.078 | −0.014 | 0.053 | 0.020 | −0.149 | −0.053 | 0.048 | 0.005 |
| +xy | −0.047 | 0.066 | −0.021 | 0.009 | 0.053 | 0.153 | 0.050 | 0.005 |
| −xy | 0.036 | −0.071 | 0.015 | −0.007 | −0.054 | −0.153 | 0.050 | 0.005 |

Each column of the stiffness is the difference between two such stresses over 0.012. So C₁₁ = (0.973 − (−1.038))/0.012 = 167.6 GPa. Making the matrix symmetric and giving it the relaxed structure's symmetry changes no entry by more than 0.1 GPa.

| C (GPa) | xx | yy | zz | yz | xz | xy |
| --- | --- | --- | --- | --- | --- | --- |
| xx | 167.6 | 97.0 | 94.7 | 9.1 | 12.0 | −6.9 |
| yy | 97.0 | 166.8 | 107.4 | −1.6 | 2.0 | 11.4 |
| zz | 94.7 | 107.4 | 162.0 | 0.4 | −9.4 | −3.0 |
| yz | 9.1 | −1.6 | 0.4 | 36.7 | −3.2 | 1.3 |
| xz | 12.0 | 2.0 | −9.4 | −3.2 | 24.7 | 8.9 |
| xy | −6.9 | 11.4 | −3.0 | 1.3 | 8.9 | 25.5 |

Its least eigenvalue is 11.2 GPa, so it resists every strain. Its inverse is the compliance S, and one over the sum of S's upper left nine entries is the static bulk modulus under even pressure, 121.0 GPa.

#### Grüneisen parameters

The force constants were calculated again in each of the twelve strained cells. A mode with eigenvector e and angular frequency ω then has γᵢ = −⟨e|∂D/∂εᵢ|e⟩/(2ω²) = −∂ln ω/∂εᵢ, where D is the dynamical matrix, and its volume parameter is the mean of γ along x, y and z. The optical modes at Γ are these. Modes within 0.005 THz share their mean. No separate long-range electric term is added to the phonons, so the splitting of longitudinal from transverse optical modes is missing at Γ and rough near it.

| Mode | THz | Mostly | γ xx | γ yy | γ zz | γ volume |
| --- | --- | --- | --- | --- | --- | --- |
| 4 | 0.99 | Au 72% | 4.54 | 3.15 | 6.02 | 4.57 |
| 5 | 1.03 | Au 76% | 4.64 | 2.85 | 4.01 | 3.83 |
| 6 | 1.06 | Au 78% | 4.03 | 2.28 | 6.24 | 4.18 |
| 7 | 1.07 | Au 77% | 4.36 | 2.69 | 3.14 | 3.39 |
| 8 | 1.16 | Au 76% | 2.41 | 3.84 | 3.51 | 3.25 |
| 9 | 1.18 | Au 75% | 2.96 | 4.09 | 2.92 | 3.32 |
| 10 | 1.21 | Au 81% | 2.58 | 3.83 | 4.16 | 3.52 |
| 11 | 1.27 | Au 82% | 2.34 | 3.47 | 3.61 | 3.14 |
| 12 | 1.29 | Au 80% | 3.67 | 3.07 | 3.85 | 3.53 |
| 13 | 1.31 | Au 79% | 4.69 | 3.50 | 3.35 | 3.85 |
| 14 | 1.33 | Au 79% | 3.17 | 3.30 | 3.91 | 3.46 |
| 15 | 1.36 | Au 67% | 4.42 | 3.26 | 3.34 | 3.67 |
| 16 | 1.39 | Au 80% | 3.09 | 2.17 | 3.03 | 2.76 |
| 17 | 1.40 | Au 65% | 3.74 | 4.03 | 3.26 | 3.68 |
| 18 | 1.42 | Au 80% | 1.79 | 3.25 | 2.79 | 2.61 |
| 19 | 1.42 | Au 79% | 1.79 | 3.25 | 2.79 | 2.61 |
| 20 | 1.43 | Au 75% | 2.94 | 2.75 | 2.26 | 2.65 |
| 21 | 1.46 | Au 84% | 3.42 | 3.43 | 3.08 | 3.31 |
| 22 | 1.49 | Au 76% | 2.69 | 2.65 | 3.03 | 2.79 |
| 23 | 1.50 | Au 85% | 2.63 | 3.06 | 2.45 | 2.71 |
| 24 | 1.51 | Au 81% | 2.86 | 2.74 | 2.57 | 2.72 |
| 25 | 1.52 | Au 70% | 2.86 | 2.74 | 2.57 | 2.72 |
| 26 | 1.56 | Au 90% | 2.90 | 2.03 | 2.11 | 2.35 |
| 27 | 1.58 | Au 86% | 3.19 | 2.72 | 3.62 | 3.17 |
| 28 | 1.59 | Au 86% | 3.75 | 2.48 | 3.21 | 3.14 |
| 29 | 1.62 | Au 76% | 3.11 | 3.15 | 3.52 | 3.26 |
| 30 | 1.62 | Au 76% | 3.49 | 2.62 | 3.06 | 3.06 |
| 31 | 1.65 | Au 77% | 3.53 | 2.40 | 3.73 | 3.22 |
| 32 | 1.66 | Au 85% | 2.90 | 3.16 | 3.00 | 3.02 |
| 33 | 1.67 | Au 87% | 3.40 | 3.38 | 3.08 | 3.29 |
| 34 | 1.68 | Au 83% | 3.15 | 2.78 | 4.16 | 3.36 |
| 35 | 1.69 | Au 83% | 3.68 | 2.37 | 2.80 | 2.95 |
| 36 | 1.71 | Au 86% | 2.73 | 2.87 | 3.30 | 2.97 |
| 37 | 1.72 | Au 65% | 4.01 | 2.85 | 3.08 | 3.31 |
| 38 | 1.74 | Au 82% | 3.37 | 3.65 | 3.05 | 3.36 |
| 39 | 1.74 | Au 84% | 3.22 | 4.01 | 3.07 | 3.43 |
| 40 | 1.76 | Au 88% | 2.48 | 3.28 | 3.27 | 3.01 |
| 41 | 1.80 | Au 88% | 3.61 | 2.56 | 2.59 | 2.92 |
| 42 | 1.81 | Au 86% | 2.77 | 2.91 | 2.36 | 2.68 |
| 43 | 1.82 | Au 90% | 2.47 | 3.35 | 2.68 | 2.84 |
| 44 | 1.84 | Au 89% | 2.65 | 3.44 | 3.08 | 3.06 |
| 45 | 1.85 | Au 90% | 3.11 | 2.86 | 2.60 | 2.85 |
| 46 | 1.86 | Au 84% | 2.79 | 2.98 | 2.83 | 2.87 |
| 47 | 1.86 | Au 83% | 2.79 | 2.98 | 2.83 | 2.87 |
| 48 | 1.88 | Au 88% | 2.86 | 2.95 | 2.42 | 2.74 |
| 49 | 1.88 | Au 86% | 2.86 | 2.95 | 2.42 | 2.74 |
| 50 | 1.90 | Au 87% | 2.91 | 3.16 | 2.31 | 2.79 |
| 51 | 1.90 | Au 75% | 3.49 | 2.92 | 2.43 | 2.95 |
| 52 | 1.93 | Au 90% | 2.88 | 3.02 | 2.43 | 2.78 |
| 53 | 1.94 | Au 85% | 2.88 | 3.02 | 2.43 | 2.78 |
| 54 | 1.95 | Au 87% | 2.22 | 3.52 | 3.21 | 2.98 |
| 55 | 1.97 | Au 76% | 2.46 | 3.33 | 2.66 | 2.82 |
| 56 | 2.00 | Au 68% | 2.79 | 3.20 | 3.01 | 3.00 |
| 57 | 2.02 | Au 81% | 2.59 | 3.28 | 3.44 | 3.10 |
| 58 | 2.06 | Au 78% | 2.82 | 3.15 | 3.12 | 3.03 |
| 59 | 2.07 | Au 65% | 3.35 | 3.04 | 2.66 | 3.02 |
| 60 | 2.09 | Au 71% | 2.87 | 2.92 | 2.86 | 2.88 |
| 61 | 2.11 | Au 74% | 3.31 | 3.01 | 2.78 | 3.03 |
| 62 | 2.13 | Au 70% | 2.76 | 3.51 | 3.29 | 3.19 |
| 63 | 2.16 | Au 79% | 3.00 | 3.43 | 3.29 | 3.24 |
| 64 | 2.19 | Au 67% | 3.12 | 3.02 | 3.39 | 3.18 |
| 65 | 2.21 | Au 76% | 2.21 | 3.07 | 3.61 | 2.96 |
| 66 | 2.23 | Au 78% | 3.32 | 3.14 | 2.84 | 3.10 |
| 67 | 2.24 | Au 70% | 2.58 | 2.92 | 2.98 | 2.83 |
| 68 | 2.25 | Au 78% | 3.12 | 3.46 | 3.20 | 3.26 |
| 69 | 2.26 | Au 85% | 4.43 | 2.70 | 3.43 | 3.52 |
| 70 | 2.29 | Au 75% | 2.71 | 3.35 | 2.88 | 2.98 |
| 71 | 2.30 | Au 69% | 2.83 | 4.00 | 3.71 | 3.51 |
| 72 | 2.33 | Au 79% | 2.52 | 2.84 | 3.66 | 3.01 |
| 73 | 2.35 | Au 83% | 2.39 | 3.73 | 3.12 | 3.08 |
| 74 | 2.36 | Au 78% | 2.83 | 3.15 | 3.43 | 3.14 |
| 75 | 2.38 | Au 69% | 2.83 | 4.07 | 2.99 | 3.29 |
| 76 | 2.39 | Au 69% | 2.87 | 3.89 | 2.88 | 3.21 |
| 77 | 2.40 | Au 76% | 2.83 | 3.62 | 2.66 | 3.04 |
| 78 | 2.43 | Au 81% | 2.55 | 3.45 | 3.30 | 3.10 |
| 79 | 2.46 | Au 76% | 2.78 | 3.59 | 3.14 | 3.17 |
| 80 | 2.48 | Au 78% | 2.83 | 2.81 | 2.99 | 2.88 |
| 81 | 2.50 | Au 78% | 2.73 | 3.18 | 3.41 | 3.11 |
| 82 | 2.53 | Au 78% | 2.82 | 2.70 | 3.14 | 2.88 |
| 83 | 2.54 | Au 82% | 2.55 | 3.16 | 3.03 | 2.91 |
| 84 | 2.57 | Au 76% | 2.63 | 2.84 | 3.30 | 2.92 |
| 85 | 2.59 | Au 84% | 2.92 | 3.13 | 3.16 | 3.07 |
| 86 | 2.61 | Au 76% | 2.88 | 2.93 | 2.97 | 2.92 |
| 87 | 2.63 | Au 84% | 2.56 | 3.14 | 2.94 | 2.88 |
| 88 | 2.63 | Au 79% | 2.56 | 3.14 | 2.94 | 2.88 |
| 89 | 2.66 | Au 80% | 2.94 | 2.63 | 3.30 | 2.96 |
| 90 | 2.68 | Au 82% | 2.42 | 2.91 | 3.08 | 2.80 |
| 91 | 2.71 | Au 83% | 2.49 | 2.74 | 3.20 | 2.81 |
| 92 | 2.74 | Au 78% | 3.20 | 3.03 | 2.85 | 3.02 |
| 93 | 2.76 | Au 82% | 2.33 | 3.03 | 3.05 | 2.80 |
| 94 | 2.77 | Au 79% | 2.40 | 2.92 | 3.07 | 2.80 |
| 95 | 2.82 | Au 82% | 2.86 | 3.05 | 2.86 | 2.93 |
| 96 | 2.86 | Au 78% | 3.37 | 2.95 | 2.29 | 2.87 |
| 97 | 2.86 | Au 73% | 3.02 | 3.22 | 2.31 | 2.85 |
| 98 | 2.92 | Au 78% | 2.91 | 2.62 | 3.05 | 2.86 |
| 99 | 2.97 | Au 75% | 2.84 | 2.87 | 2.81 | 2.84 |
| 100 | 2.98 | Au 73% | 3.08 | 2.65 | 2.97 | 2.90 |
| 101 | 3.02 | Au 77% | 3.08 | 3.04 | 2.77 | 2.96 |
| 102 | 3.05 | Au 84% | 2.92 | 3.23 | 2.11 | 2.75 |
| 103 | 3.06 | Au 77% | 2.83 | 2.86 | 3.12 | 2.94 |
| 104 | 3.08 | Au 79% | 2.92 | 2.60 | 2.82 | 2.78 |
| 105 | 3.10 | Au 71% | 3.15 | 2.71 | 2.43 | 2.77 |
| 106 | 3.16 | Au 77% | 2.64 | 2.86 | 2.86 | 2.79 |
| 107 | 3.18 | Au 77% | 2.55 | 2.74 | 2.82 | 2.70 |
| 108 | 3.21 | Au 76% | 2.55 | 2.78 | 2.70 | 2.67 |
| 109 | 3.21 | Au 78% | 2.38 | 2.87 | 2.83 | 2.69 |
| 110 | 3.24 | Au 76% | 2.21 | 3.17 | 2.95 | 2.78 |
| 111 | 3.26 | Au 71% | 2.01 | 2.85 | 3.17 | 2.68 |
| 112 | 3.30 | Au 64% | 2.61 | 2.72 | 2.73 | 2.69 |
| 113 | 3.32 | Au 61% | 2.69 | 2.63 | 2.93 | 2.75 |
| 114 | 3.35 | Au 65% | 2.64 | 2.80 | 2.77 | 2.74 |
| 115 | 3.37 | Au 71% | 2.37 | 2.80 | 2.98 | 2.72 |
| 116 | 3.40 | Au 78% | 2.37 | 2.79 | 2.77 | 2.64 |
| 117 | 3.44 | Au 73% | 2.58 | 3.01 | 2.66 | 2.75 |
| 118 | 3.47 | Au 68% | 2.24 | 2.60 | 2.82 | 2.55 |
| 119 | 3.49 | Au 61% | 2.76 | 2.49 | 2.69 | 2.65 |
| 120 | 3.54 | Au 64% | 2.55 | 3.01 | 2.82 | 2.79 |
| 121 | 3.57 | Au 76% | 1.91 | 2.76 | 3.01 | 2.56 |
| 122 | 3.60 | Au 62% | 2.45 | 3.00 | 2.73 | 2.72 |
| 123 | 3.66 | Au 65% | 3.14 | 2.61 | 2.61 | 2.79 |
| 124 | 3.69 | Au 64% | 2.68 | 2.83 | 2.52 | 2.68 |
| 125 | 3.77 | Au 57% | 2.77 | 2.62 | 2.13 | 2.51 |
| 126 | 3.78 | Au 54% | 2.86 | 2.64 | 2.11 | 2.54 |
| 127 | 3.81 | Zn 59% | 2.57 | 1.89 | 2.16 | 2.21 |
| 128 | 3.89 | Zn 36% | 2.59 | 2.38 | 2.62 | 2.53 |
| 129 | 3.91 | Zn 60% | 2.54 | 2.17 | 2.01 | 2.24 |
| 130 | 3.97 | Ag 48% | 3.61 | 2.16 | 2.39 | 2.72 |
| 131 | 4.00 | Ag 43% | 2.44 | 2.49 | 3.09 | 2.67 |
| 132 | 4.14 | Ag 50% | 2.67 | 2.82 | 2.28 | 2.59 |
| 133 | 4.19 | Ag 38% | 2.15 | 2.98 | 2.43 | 2.52 |
| 134 | 4.24 | Zn 39% | 2.58 | 2.58 | 1.94 | 2.37 |
| 135 | 4.29 | Zn 49% | 2.16 | 2.32 | 2.34 | 2.27 |
| 136 | 4.31 | Zn 56% | 2.42 | 2.52 | 1.82 | 2.26 |
| 137 | 4.31 | Zn 65% | 2.42 | 2.52 | 1.82 | 2.26 |
| 138 | 4.35 | Zn 67% | 2.34 | 2.37 | 1.80 | 2.17 |
| 139 | 4.41 | Zn 68% | 2.39 | 1.99 | 2.06 | 2.15 |
| 140 | 4.42 | Zn 55% | 2.41 | 2.54 | 1.81 | 2.25 |
| 141 | 4.44 | Zn 73% | 2.38 | 2.19 | 1.52 | 2.03 |
| 142 | 4.54 | Zn 70% | 2.42 | 2.49 | 1.54 | 2.15 |
| 143 | 4.57 | Zn 66% | 2.19 | 2.13 | 2.13 | 2.15 |
| 144 | 4.63 | Zn 63% | 2.28 | 2.45 | 1.85 | 2.19 |
| 145 | 4.70 | Zn 66% | 2.51 | 2.57 | 1.61 | 2.23 |
| 146 | 4.74 | Zn 72% | 2.24 | 2.88 | 1.36 | 2.16 |
| 147 | 4.79 | Zn 71% | 2.17 | 2.75 | 1.34 | 2.09 |
| 148 | 4.82 | Zn 75% | 2.06 | 3.03 | 1.37 | 2.15 |
| 149 | 4.86 | Zn 75% | 2.19 | 2.57 | 1.55 | 2.10 |
| 150 | 4.92 | Zn 74% | 3.01 | 1.57 | 2.07 | 2.21 |
| 151 | 4.94 | Zn 79% | 2.16 | 2.31 | 2.09 | 2.19 |
| 152 | 4.97 | Zn 78% | 2.74 | 1.82 | 1.88 | 2.15 |
| 153 | 5.00 | Zn 80% | 2.24 | 2.14 | 2.20 | 2.19 |
| 154 | 5.03 | Zn 78% | 2.40 | 1.84 | 2.16 | 2.13 |
| 155 | 5.04 | Zn 74% | 1.77 | 2.04 | 2.48 | 2.10 |
| 156 | 5.08 | Zn 79% | 2.70 | 1.67 | 1.97 | 2.11 |
| 157 | 5.15 | Zn 79% | 1.74 | 1.88 | 2.35 | 1.99 |
| 158 | 5.20 | Zn 79% | 2.65 | 1.67 | 1.84 | 2.05 |
| 159 | 5.22 | Zn 79% | 2.09 | 1.66 | 2.08 | 1.94 |
| 160 | 5.25 | Zn 82% | 1.90 | 1.97 | 1.97 | 1.95 |
| 161 | 5.28 | Zn 80% | 1.91 | 1.94 | 2.18 | 2.01 |
| 162 | 5.29 | Zn 77% | 2.12 | 1.71 | 2.34 | 2.06 |
| 163 | 5.32 | Zn 81% | 1.93 | 1.90 | 2.01 | 1.95 |
| 164 | 5.35 | Zn 82% | 2.33 | 1.51 | 2.05 | 1.96 |
| 165 | 5.40 | Zn 78% | 2.18 | 1.88 | 1.92 | 1.99 |
| 166 | 5.46 | Zn 82% | 1.89 | 1.58 | 1.99 | 1.82 |
| 167 | 5.47 | Zn 80% | 1.89 | 1.58 | 1.99 | 1.82 |
| 168 | 5.65 | Zn 82% | 2.25 | 1.34 | 1.10 | 1.56 |
| 169 | 6.45 | Na 93% | 2.96 | 2.33 | 2.70 | 2.66 |
| 170 | 6.53 | Na 93% | 2.84 | 2.43 | 2.76 | 2.68 |
| 171 | 6.81 | Na 94% | 2.49 | 1.69 | 2.65 | 2.28 |
| 172 | 6.90 | Na 95% | 2.54 | 1.62 | 2.25 | 2.13 |
| 173 | 7.15 | Na 96% | 1.62 | 1.78 | 2.00 | 1.80 |
| 174 | 7.22 | Na 97% | 2.07 | 1.78 | 1.93 | 1.93 |
| 175 | 7.27 | Na 94% | 2.16 | 1.81 | 1.96 | 1.98 |
| 176 | 7.33 | Na 95% | 1.81 | 2.42 | 2.06 | 2.10 |
| 177 | 7.35 | Na 95% | 2.20 | 2.08 | 2.08 | 2.12 |
| 178 | 7.37 | Na 95% | 1.63 | 2.63 | 2.27 | 2.18 |
| 179 | 7.43 | Na 94% | 1.57 | 2.65 | 2.23 | 2.15 |
| 180 | 7.48 | Na 95% | 1.58 | 2.15 | 1.85 | 1.86 |

Over the whole mesh, with the branches numbered by frequency at each wave vector:

| Branch | Range (THz) | Mean γ | Its standard deviation | Heat capacity at 300 K (k) | Mostly |
| --- | --- | --- | --- | --- | --- |
| 1 | 0.13 to 0.81 | 3.18 | 0.46 | 0.999 | Au 76% |
| 2 | 0.18 to 0.93 | 3.37 | 0.34 | 0.999 | Au 77% |
| 3 | 0.41 to 0.97 | 3.43 | 0.39 | 0.999 | Au 77% |
| 4 | 0.78 to 1.03 | 3.49 | 0.51 | 0.998 | Au 77% |
| 5 | 0.85 to 1.08 | 3.64 | 0.50 | 0.998 | Au 76% |
| 6 | 0.92 to 1.15 | 3.54 | 0.45 | 0.998 | Au 76% |
| 7 | 0.97 to 1.19 | 3.36 | 0.43 | 0.997 | Au 76% |
| 8 | 0.99 to 1.23 | 3.39 | 0.33 | 0.997 | Au 77% |
| 9 | 1.10 to 1.26 | 3.31 | 0.41 | 0.997 | Au 78% |
| 10 | 1.13 to 1.29 | 3.29 | 0.32 | 0.997 | Au 77% |
| 11 | 1.19 to 1.32 | 3.30 | 0.33 | 0.997 | Au 78% |
| 12 | 1.24 to 1.34 | 3.33 | 0.28 | 0.997 | Au 78% |
| 13 | 1.25 to 1.37 | 3.28 | 0.25 | 0.996 | Au 78% |
| 14 | 1.29 to 1.40 | 3.22 | 0.29 | 0.996 | Au 78% |
| 15 | 1.32 to 1.41 | 3.22 | 0.25 | 0.996 | Au 78% |
| 16 | 1.34 to 1.42 | 3.20 | 0.22 | 0.996 | Au 78% |
| 17 | 1.37 to 1.45 | 3.18 | 0.22 | 0.996 | Au 78% |
| 18 | 1.39 to 1.48 | 3.11 | 0.21 | 0.996 | Au 79% |
| 19 | 1.42 to 1.50 | 3.09 | 0.23 | 0.996 | Au 79% |
| 20 | 1.44 to 1.52 | 3.00 | 0.23 | 0.995 | Au 80% |
| 21 | 1.45 to 1.54 | 3.03 | 0.20 | 0.995 | Au 79% |
| 22 | 1.47 to 1.56 | 2.97 | 0.20 | 0.995 | Au 81% |
| 23 | 1.49 to 1.58 | 2.99 | 0.22 | 0.995 | Au 81% |
| 24 | 1.51 to 1.61 | 2.98 | 0.23 | 0.995 | Au 80% |
| 25 | 1.53 to 1.61 | 3.03 | 0.20 | 0.995 | Au 82% |
| 26 | 1.54 to 1.63 | 3.00 | 0.22 | 0.995 | Au 81% |
| 27 | 1.56 to 1.64 | 3.06 | 0.20 | 0.995 | Au 81% |
| 28 | 1.58 to 1.65 | 3.07 | 0.19 | 0.994 | Au 81% |
| 29 | 1.60 to 1.67 | 3.14 | 0.18 | 0.994 | Au 81% |
| 30 | 1.61 to 1.68 | 3.11 | 0.21 | 0.994 | Au 81% |
| 31 | 1.62 to 1.69 | 3.10 | 0.17 | 0.994 | Au 81% |
| 32 | 1.63 to 1.71 | 3.08 | 0.17 | 0.994 | Au 81% |
| 33 | 1.64 to 1.72 | 3.11 | 0.15 | 0.994 | Au 81% |
| 34 | 1.67 to 1.74 | 3.08 | 0.14 | 0.994 | Au 82% |
| 35 | 1.68 to 1.75 | 3.06 | 0.15 | 0.994 | Au 82% |
| 36 | 1.70 to 1.76 | 3.07 | 0.14 | 0.994 | Au 82% |
| 37 | 1.71 to 1.78 | 3.06 | 0.16 | 0.994 | Au 83% |
| 38 | 1.72 to 1.79 | 3.02 | 0.16 | 0.993 | Au 83% |
| 39 | 1.74 to 1.80 | 3.00 | 0.15 | 0.993 | Au 83% |
| 40 | 1.75 to 1.81 | 2.99 | 0.15 | 0.993 | Au 82% |
| 41 | 1.77 to 1.83 | 2.96 | 0.14 | 0.993 | Au 83% |
| 42 | 1.78 to 1.84 | 2.99 | 0.12 | 0.993 | Au 83% |
| 43 | 1.80 to 1.86 | 2.98 | 0.14 | 0.993 | Au 83% |
| 44 | 1.81 to 1.87 | 2.96 | 0.13 | 0.993 | Au 83% |
| 45 | 1.82 to 1.88 | 2.93 | 0.15 | 0.993 | Au 83% |
| 46 | 1.83 to 1.90 | 2.97 | 0.12 | 0.993 | Au 83% |
| 47 | 1.84 to 1.91 | 2.93 | 0.13 | 0.993 | Au 83% |
| 48 | 1.86 to 1.92 | 2.92 | 0.12 | 0.992 | Au 84% |
| 49 | 1.87 to 1.94 | 2.95 | 0.13 | 0.992 | Au 84% |
| 50 | 1.88 to 1.95 | 2.96 | 0.13 | 0.992 | Au 83% |
| 51 | 1.90 to 1.96 | 2.94 | 0.13 | 0.992 | Au 83% |
| 52 | 1.92 to 1.98 | 2.99 | 0.12 | 0.992 | Au 82% |
| 53 | 1.93 to 2.00 | 3.00 | 0.13 | 0.992 | Au 82% |
| 54 | 1.95 to 2.01 | 3.02 | 0.12 | 0.992 | Au 82% |
| 55 | 1.97 to 2.03 | 3.01 | 0.12 | 0.992 | Au 82% |
| 56 | 1.99 to 2.04 | 3.04 | 0.11 | 0.991 | Au 81% |
| 57 | 2.00 to 2.06 | 3.05 | 0.12 | 0.991 | Au 81% |
| 58 | 2.03 to 2.08 | 3.05 | 0.12 | 0.991 | Au 79% |
| 59 | 2.04 to 2.09 | 3.03 | 0.12 | 0.991 | Au 79% |
| 60 | 2.05 to 2.11 | 3.02 | 0.11 | 0.991 | Au 78% |
| 61 | 2.06 to 2.13 | 3.02 | 0.12 | 0.991 | Au 78% |
| 62 | 2.09 to 2.15 | 3.03 | 0.11 | 0.990 | Au 77% |
| 63 | 2.10 to 2.17 | 3.01 | 0.12 | 0.990 | Au 78% |
| 64 | 2.11 to 2.19 | 3.02 | 0.11 | 0.990 | Au 77% |
| 65 | 2.14 to 2.21 | 3.04 | 0.11 | 0.990 | Au 77% |
| 66 | 2.15 to 2.22 | 3.04 | 0.11 | 0.990 | Au 76% |
| 67 | 2.17 to 2.24 | 3.05 | 0.11 | 0.990 | Au 76% |
| 68 | 2.18 to 2.25 | 3.04 | 0.12 | 0.990 | Au 76% |
| 69 | 2.20 to 2.27 | 3.05 | 0.12 | 0.989 | Au 76% |
| 70 | 2.23 to 2.29 | 3.06 | 0.13 | 0.989 | Au 76% |
| 71 | 2.24 to 2.31 | 3.06 | 0.13 | 0.989 | Au 76% |
| 72 | 2.27 to 2.33 | 3.04 | 0.11 | 0.989 | Au 76% |
| 73 | 2.29 to 2.35 | 3.05 | 0.11 | 0.989 | Au 77% |
| 74 | 2.31 to 2.36 | 3.04 | 0.11 | 0.988 | Au 76% |
| 75 | 2.32 to 2.38 | 3.04 | 0.10 | 0.988 | Au 76% |
| 76 | 2.34 to 2.40 | 3.07 | 0.10 | 0.988 | Au 76% |
| 77 | 2.36 to 2.41 | 3.04 | 0.10 | 0.988 | Au 75% |
| 78 | 2.39 to 2.44 | 3.04 | 0.11 | 0.988 | Au 75% |
| 79 | 2.40 to 2.46 | 3.02 | 0.08 | 0.988 | Au 75% |
| 80 | 2.42 to 2.48 | 3.01 | 0.10 | 0.987 | Au 75% |
| 81 | 2.45 to 2.50 | 3.02 | 0.08 | 0.987 | Au 74% |
| 82 | 2.46 to 2.54 | 3.03 | 0.10 | 0.987 | Au 76% |
| 83 | 2.48 to 2.57 | 3.01 | 0.10 | 0.987 | Au 76% |
| 84 | 2.50 to 2.58 | 2.99 | 0.08 | 0.986 | Au 77% |
| 85 | 2.52 to 2.60 | 2.98 | 0.08 | 0.986 | Au 77% |
| 86 | 2.55 to 2.62 | 2.97 | 0.08 | 0.986 | Au 77% |
| 87 | 2.58 to 2.65 | 2.96 | 0.08 | 0.986 | Au 78% |
| 88 | 2.60 to 2.67 | 2.95 | 0.08 | 0.985 | Au 78% |
| 89 | 2.63 to 2.69 | 2.93 | 0.08 | 0.985 | Au 78% |
| 90 | 2.65 to 2.70 | 2.93 | 0.07 | 0.985 | Au 78% |
| 91 | 2.68 to 2.73 | 2.92 | 0.06 | 0.985 | Au 78% |
| 92 | 2.70 to 2.75 | 2.93 | 0.07 | 0.984 | Au 79% |
| 93 | 2.73 to 2.78 | 2.91 | 0.06 | 0.984 | Au 79% |
| 94 | 2.74 to 2.81 | 2.89 | 0.07 | 0.984 | Au 79% |
| 95 | 2.77 to 2.83 | 2.89 | 0.06 | 0.983 | Au 79% |
| 96 | 2.79 to 2.88 | 2.88 | 0.06 | 0.983 | Au 78% |
| 97 | 2.82 to 2.90 | 2.87 | 0.06 | 0.983 | Au 79% |
| 98 | 2.85 to 2.94 | 2.87 | 0.06 | 0.982 | Au 79% |
| 99 | 2.87 to 2.98 | 2.85 | 0.07 | 0.982 | Au 78% |
| 100 | 2.92 to 3.00 | 2.85 | 0.06 | 0.982 | Au 78% |
| 101 | 2.96 to 3.02 | 2.84 | 0.05 | 0.981 | Au 78% |
| 102 | 2.98 to 3.06 | 2.83 | 0.07 | 0.981 | Au 78% |
| 103 | 3.00 to 3.10 | 2.81 | 0.06 | 0.980 | Au 77% |
| 104 | 3.03 to 3.12 | 2.79 | 0.07 | 0.980 | Au 77% |
| 105 | 3.07 to 3.15 | 2.75 | 0.06 | 0.980 | Au 77% |
| 106 | 3.10 to 3.18 | 2.75 | 0.06 | 0.979 | Au 76% |
| 107 | 3.14 to 3.20 | 2.73 | 0.05 | 0.979 | Au 73% |
| 108 | 3.17 to 3.24 | 2.73 | 0.06 | 0.978 | Au 72% |
| 109 | 3.19 to 3.27 | 2.74 | 0.05 | 0.978 | Au 72% |
| 110 | 3.23 to 3.29 | 2.74 | 0.05 | 0.978 | Au 71% |
| 111 | 3.26 to 3.32 | 2.74 | 0.05 | 0.977 | Au 70% |
| 112 | 3.28 to 3.35 | 2.72 | 0.05 | 0.977 | Au 69% |
| 113 | 3.31 to 3.37 | 2.72 | 0.05 | 0.977 | Au 68% |
| 114 | 3.33 to 3.40 | 2.70 | 0.05 | 0.976 | Au 69% |
| 115 | 3.36 to 3.43 | 2.70 | 0.05 | 0.976 | Au 68% |
| 116 | 3.38 to 3.46 | 2.70 | 0.05 | 0.975 | Au 69% |
| 117 | 3.41 to 3.49 | 2.69 | 0.05 | 0.975 | Au 69% |
| 118 | 3.43 to 3.52 | 2.68 | 0.06 | 0.975 | Au 69% |
| 119 | 3.46 to 3.54 | 2.68 | 0.05 | 0.974 | Au 69% |
| 120 | 3.49 to 3.58 | 2.66 | 0.06 | 0.974 | Au 68% |
| 121 | 3.53 to 3.61 | 2.67 | 0.05 | 0.973 | Au 65% |
| 122 | 3.57 to 3.65 | 2.69 | 0.04 | 0.973 | Au 66% |
| 123 | 3.59 to 3.69 | 2.69 | 0.05 | 0.972 | Au 68% |
| 124 | 3.64 to 3.74 | 2.66 | 0.04 | 0.971 | Au 67% |
| 125 | 3.69 to 3.79 | 2.62 | 0.05 | 0.971 | Au 61% |
| 126 | 3.78 to 3.86 | 2.41 | 0.22 | 0.970 | Zn 42% |
| 127 | 3.80 to 3.90 | 2.57 | 0.19 | 0.969 | Au 42% |
| 128 | 3.88 to 3.94 | 2.48 | 0.20 | 0.968 | Zn 37% |
| 129 | 3.91 to 3.96 | 2.43 | 0.17 | 0.968 | Zn 36% |
| 130 | 3.94 to 4.01 | 2.51 | 0.14 | 0.967 | Au 34% |
| 131 | 3.98 to 4.10 | 2.53 | 0.21 | 0.966 | Au 36% |
| 132 | 4.04 to 4.15 | 2.40 | 0.15 | 0.965 | Zn 38% |
| 133 | 4.11 to 4.21 | 2.46 | 0.11 | 0.964 | Ag 35% |
| 134 | 4.15 to 4.24 | 2.44 | 0.12 | 0.963 | Ag 32% |
| 135 | 4.19 to 4.28 | 2.42 | 0.10 | 0.962 | Ag 36% |
| 136 | 4.26 to 4.33 | 2.37 | 0.13 | 0.962 | Zn 34% |
| 137 | 4.30 to 4.37 | 2.23 | 0.05 | 0.961 | Zn 63% |
| 138 | 4.35 to 4.42 | 2.24 | 0.05 | 0.960 | Zn 60% |
| 139 | 4.38 to 4.46 | 2.19 | 0.04 | 0.959 | Zn 63% |
| 140 | 4.42 to 4.52 | 2.16 | 0.04 | 0.959 | Zn 66% |
| 141 | 4.44 to 4.57 | 2.15 | 0.04 | 0.958 | Zn 69% |
| 142 | 4.51 to 4.61 | 2.16 | 0.03 | 0.957 | Zn 70% |
| 143 | 4.55 to 4.65 | 2.16 | 0.04 | 0.956 | Zn 69% |
| 144 | 4.63 to 4.68 | 2.22 | 0.04 | 0.955 | Zn 66% |
| 145 | 4.68 to 4.72 | 2.15 | 0.04 | 0.954 | Zn 71% |
| 146 | 4.71 to 4.74 | 2.13 | 0.03 | 0.954 | Zn 71% |
| 147 | 4.74 to 4.80 | 2.07 | 0.02 | 0.953 | Zn 73% |
| 148 | 4.77 to 4.84 | 2.11 | 0.03 | 0.952 | Zn 75% |
| 149 | 4.81 to 4.89 | 2.09 | 0.03 | 0.951 | Zn 74% |
| 150 | 4.85 to 4.91 | 2.13 | 0.05 | 0.951 | Zn 75% |
| 151 | 4.90 to 4.95 | 2.10 | 0.04 | 0.950 | Zn 77% |
| 152 | 4.93 to 4.97 | 2.16 | 0.05 | 0.949 | Zn 77% |
| 153 | 4.95 to 5.00 | 2.17 | 0.05 | 0.949 | Zn 77% |
| 154 | 4.97 to 5.03 | 2.14 | 0.03 | 0.948 | Zn 76% |
| 155 | 5.04 to 5.08 | 2.19 | 0.03 | 0.947 | Zn 78% |
| 156 | 5.07 to 5.12 | 2.12 | 0.02 | 0.947 | Zn 78% |
| 157 | 5.13 to 5.17 | 2.06 | 0.04 | 0.945 | Zn 80% |
| 158 | 5.19 to 5.23 | 2.03 | 0.04 | 0.944 | Zn 79% |
| 159 | 5.20 to 5.25 | 1.99 | 0.04 | 0.944 | Zn 80% |
| 160 | 5.25 to 5.28 | 1.98 | 0.02 | 0.943 | Zn 82% |
| 161 | 5.27 to 5.30 | 2.00 | 0.02 | 0.943 | Zn 80% |
| 162 | 5.29 to 5.32 | 2.01 | 0.03 | 0.942 | Zn 79% |
| 163 | 5.31 to 5.33 | 1.95 | 0.03 | 0.942 | Zn 80% |
| 164 | 5.34 to 5.38 | 1.96 | 0.02 | 0.941 | Zn 81% |
| 165 | 5.38 to 5.40 | 1.98 | 0.01 | 0.940 | Zn 79% |
| 166 | 5.44 to 5.46 | 1.85 | 0.01 | 0.939 | Zn 82% |
| 167 | 5.47 to 5.49 | 1.80 | 0.01 | 0.938 | Zn 81% |
| 168 | 5.62 to 5.65 | 1.54 | 0.01 | 0.935 | Zn 82% |
| 169 | 6.45 to 6.45 | 2.67 | 0.01 | 0.916 | Na 93% |
| 170 | 6.53 to 6.53 | 2.67 | 0.01 | 0.914 | Na 93% |
| 171 | 6.81 to 6.81 | 2.28 | 0.01 | 0.907 | Na 94% |
| 172 | 6.90 to 6.90 | 2.14 | 0.01 | 0.904 | Na 95% |
| 173 | 7.15 to 7.16 | 1.81 | 0.01 | 0.898 | Na 96% |
| 174 | 7.22 to 7.23 | 1.90 | 0.01 | 0.896 | Na 96% |
| 175 | 7.27 to 7.27 | 1.98 | 0.01 | 0.895 | Na 94% |
| 176 | 7.32 to 7.32 | 2.09 | 0.01 | 0.893 | Na 95% |
| 177 | 7.35 to 7.35 | 2.14 | 0.01 | 0.892 | Na 95% |
| 178 | 7.37 to 7.37 | 2.16 | 0.01 | 0.892 | Na 95% |
| 179 | 7.42 to 7.43 | 2.15 | 0.01 | 0.890 | Na 94% |
| 180 | 7.48 to 7.48 | 1.87 | 0.00 | 0.889 | Na 95% |

#### Expansion to first order

Warming at a fixed cell builds up a thermal pressure, positive in compression, whose slope with temperature is Σ c·γᵢ/V over the modes, where c is a mode's heat capacity. Letting the cell yield turns that into α = S·Σ c·γ/V. At 300 K, Cv = 2.9220 k per atom and V = 16.711 Å³ per atom, so Cv/V = 2.4142 MPa/K.

| Direction | γ, weighted by heat capacity | Thermal pressure's slope (MPa/K) | α (10⁻⁶/K) |
| --- | --- | --- | --- |
| xx | 2.717 | 6.560 | 15.67 |
| yy | 2.806 | 6.774 | 20.19 |
| zz | 2.725 | 6.579 | 18.59 |
| yz | −0.024 | −0.058 | −3.25 |
| xz | 0.114 | 0.276 | 13.04 |
| xy | −0.058 | −0.141 | −12.45 |

The first three add up to a volume coefficient of 54.5×10⁻⁶/K, and the shears are engineering strains. The tensor's principal values are 8.9, 17.8, 27.8×10⁻⁶/K. Zero-point motion alone swells the static cell by 0.39% in volume. The heat capacity at constant pressure adds T·V·α·C·α, which is 0.1334 k per atom at 300 K.

| T (K) | γ = αBV/Cv | α along a (10⁻⁶/K) | along b | along c | α volume | Volume over the static one (%) | Cp (J/(K mol of atoms)) |
| --- | --- | --- | --- | --- | --- | --- | --- |
| 30 | 3.013 | 3.36 | 5.73 | 9.40 | 18.40 | 0.410 | 7.450 |
| 40 | 2.954 | 5.23 | 8.29 | 12.75 | 26.07 | 0.432 | 10.782 |
| 50 | 2.907 | 6.96 | 10.29 | 15.01 | 32.01 | 0.462 | 13.472 |
| 75 | 2.830 | 10.27 | 13.47 | 18.04 | 41.44 | 0.555 | 17.989 |
| 100 | 2.790 | 12.27 | 15.13 | 19.42 | 46.46 | 0.665 | 20.543 |
| 125 | 2.768 | 13.45 | 16.07 | 20.16 | 49.32 | 0.785 | 22.076 |
| 150 | 2.755 | 14.19 | 16.64 | 20.60 | 51.07 | 0.911 | 23.064 |
| 200 | 2.740 | 15.00 | 17.26 | 21.07 | 52.98 | 1.172 | 24.241 |
| 250 | 2.733 | 15.40 | 17.57 | 21.30 | 53.93 | 1.439 | 24.929 |
| 300 | 2.729 | 15.63 | 17.74 | 21.43 | 54.46 | 1.710 | 25.404 |
| 350 | 2.727 | 15.77 | 17.85 | 21.51 | 54.79 | 1.983 | 25.772 |
| 400 | 2.725 | 15.87 | 17.92 | 21.57 | 55.00 | 2.258 | 26.081 |
| 450 | 2.724 | 15.93 | 17.97 | 21.60 | 55.15 | 2.533 | 26.355 |
| 500 | 2.723 | 15.98 | 18.00 | 21.63 | 55.26 | 2.809 | 26.607 |
| 600 | 2.722 | 16.04 | 18.05 | 21.66 | 55.40 | 3.363 | 27.071 |
| 700 | 2.721 | 16.07 | 18.07 | 21.68 | 55.48 | 3.917 | 27.505 |
| 800 | 2.721 | 16.10 | 18.09 | 21.70 | 55.54 | 4.472 | 27.923 |
| 900 | 2.721 | 16.11 | 18.10 | 21.71 | 55.58 | 5.028 | 28.332 |

Under 30 K the mesh is too coarse for the few modes that count. By 1000 K the strain from warming has passed 1.7% in the mean or 3% in one direction, and a theory of first order gives no value.

#### The quasi-harmonic approximation over volume

At each of these volumes the cell's shape and the atoms were relaxed in the static potential, and the phonons were calculated again. Energies are in meV per atom, the static one being measured from the static minimum.

| Change (%) | Volume (Å³/atom) | Static energy | Static pressure (GPa) | Lowest mode (THz) | Mean (THz) | Phonons' free energy at 0 K | 300 K | 600 K | 900 K | In the fit |
| --- | --- | --- | --- | --- | --- | --- | --- | --- | --- | --- |
| −3.5 | 16.126 | 8.43 | 4.824 | 0.14 | 3.437 | 21.32 | −55.32 | −219.98 | −424.83 | yes |
| −2.0 | 16.376 | 2.65 | 2.607 | 0.14 | 3.309 | 20.53 | −58.51 | −226.24 | −434.17 | yes |
| −1.0 | 16.544 | 0.65 | 1.256 | 0.13 | 3.227 | 20.02 | −60.64 | −230.42 | −440.42 | yes |
| 0.0 | 16.711 | 0.00 | 0.000 | 0.13 | 3.147 | 19.52 | −62.79 | −234.65 | −446.75 | yes |
| 1.0 | 16.878 | 0.61 | −1.165 | 0.13 | 3.068 | 19.03 | −64.95 | −238.90 | −453.11 | yes |
| 2.0 | 17.045 | 2.40 | −2.244 | 0.12 | 2.992 | 18.56 | −67.11 | −243.16 | −459.47 | yes |
| 3.5 | 17.296 | 7.08 | −3.712 | 0.12 | 2.882 | 17.88 | −70.36 | −249.56 | −469.05 | yes |
| 5.0 | 17.546 | 13.92 | −5.002 | 0.12 | 2.777 | 17.23 | −73.66 | −256.06 | −478.78 | yes |
| 7.0 | 17.880 | 25.92 | −6.451 | 0.11 | 2.649 | 16.43 | −77.93 | −264.51 | −491.42 | yes |
| 9.5 | 18.298 | 44.60 | −7.769 | 0.11 | 2.515 | 15.60 | −82.97 | −274.48 | −506.35 | yes |

The static energy is fitted by a third-order Birch–Murnaghan curve, which gives the calculated pressures within 0.14 GPa, and the phonons' free energy by a parabola, which misses it at 300 K by at most 0.125 meV per atom. Their sum F is least at the equilibrium volume. There B = V·∂²F/∂V², α = (∂s/∂V)/B with s the entropy, and Cp = Cv + T·V·B·α².

| T (K) | Volume (Å³/atom) | B (GPa) | α volume (10⁻⁶/K) | The same to first order | Cp (J/(K mol of atoms)) |
| --- | --- | --- | --- | --- | --- |
| 0 | 16.7731 | 119.7 | 0.0 | 0.0 | 0.000 |
| 50 | 16.7856 | 118.6 | 33.1 | 32.0 | 13.628 |
| 75 | 16.8019 | 117.5 | 43.0 | 41.4 | 18.131 |
| 100 | 16.8209 | 116.4 | 48.6 | 46.5 | 20.671 |
| 125 | 16.8426 | 115.3 | 52.0 | 49.3 | 22.196 |
| 150 | 16.8649 | 114.1 | 54.3 | 51.1 | 23.181 |
| 200 | 16.9122 | 111.8 | 57.5 | 53.0 | 24.366 |
| 250 | 16.9616 | 109.4 | 59.7 | 53.9 | 25.079 |
| 300 | 17.0132 | 106.9 | 61.6 | 54.5 | 25.594 |
| 350 | 17.0664 | 104.5 | 63.4 | 54.8 | 26.017 |
| 400 | 17.1213 | 102.0 | 65.1 | 55.0 | 26.396 |
| 450 | 17.1777 | 99.5 | 66.9 | 55.2 | 26.756 |
| 500 | 17.2364 | 97.0 | 68.7 | 55.3 | 27.111 |
| 600 | 17.3586 | 91.9 | 72.6 | 55.4 | 27.838 |
| 700 | 17.4884 | 86.7 | 76.9 | 55.5 | 28.623 |
| 800 | 17.6280 | 81.4 | 81.8 | 55.5 | 29.500 |
| 900 | 17.7773 | 76.0 | 87.6 | 55.6 | 30.501 |
| 1000 | 17.9397 | 70.4 | 94.4 | none | 31.673 |

#### Error bars

The first-order calculation was repeated with a supercell of 1080 atoms, a mesh of 6×4×4 and strains of ±1.0%. Its lowest mode is 0.21 THz. At 300 K the two runs give the following.

| Run | α along a (10⁻⁶/K) | along b | along c | α volume | γ = αBV/Cv | Static B (GPa) | Cp (J/(K mol of atoms)) | Entropy (J/(K mol of atoms)) |
| --- | --- | --- | --- | --- | --- | --- | --- | --- |
| Main | 15.63 | 17.74 | 21.43 | 54.46 | 2.73 | 120.98 | 25.40 | 45.80 |
| Repeated | 15.18 | 17.72 | 21.88 | 54.36 | 2.73 | 121.07 | 25.40 | 45.80 |

The fit over volume was repeated without an outer volume.

| Fit | B (GPa) | α volume (10⁻⁶/K) |
| --- | --- | --- |
| All volumes | 106.93 | 61.60 |
| Without the smallest | 107.93 | 61.39 |
| Without the largest | 106.11 | 62.36 |

| Value | Source | Arithmetic | Change |
| --- | --- | --- | --- |
| Volume expansion, first order (10⁻⁶/K) | supercell, mesh and strain | 54.36 − 54.46 | −0.10 |
| Volume expansion, first order (10⁻⁶/K) | the two theories | 61.60 − 54.46 | 7.14 |
| Volume expansion, quasi-harmonic over volume (10⁻⁶/K) | the two theories | 54.46 − 61.60 | −7.14 |
| Volume expansion, quasi-harmonic over volume (10⁻⁶/K) | the fit's range | 62.36 − 61.60 | 0.76 |
| Grüneisen parameter, αBV/Cv | supercell, mesh and strain | 2.73 − 2.73 | 0.00 |
| Grüneisen parameter, αBV/Cv | the two theories | 7.14 × 0.0501, which is BV/Cv in 10⁶ K | 0.36 |
| Cp (J/(K mol of atoms)) | supercell, mesh and strain | 25.40 − 25.40 | 0.00 |
| Cp (J/(K mol of atoms)) | the expansion's bar | 2 × 7.14/54.46 × 1.11, which is Cp − Cv | 0.29 |
| Vibrational entropy (J/(K mol of atoms)) | supercell, mesh and strain | 45.80 − 45.80 | 0.00 |
| Static bulk modulus (GPa) | supercell, mesh and strain | 121.07 − 120.98 | 0.09 |
| Bulk modulus, quasi-harmonic over volume (GPa) | the fit's range | 107.93 − 106.93 | 1.00 |

A value's bar is the root of the sum of the squares of its changes, and at least one in the last place that is printed.

### Ordering F3-298

The ordering (P1, 60 atoms) was taken from DFT and relaxed again in the learned potential, since phonons need a structure at rest in the forces that are used. Its volume went from 17.193 to 16.739 Å³ per atom, a change of −2.6%, and the furthest that an atom moved within the cell was 0.110 Å. The conventional cell is then a = 9.755, b = 10.324 and c = 10.552 Å, with α = 84.5°, β = 74.9° and γ = 78.4°.

The force constants come from moving each of the 60 atoms of the primitive cell by ±0.02 Å along three axes, in a supercell of 2700 atoms whose shortest repeat is 36.9 Å. On a mesh of 6×6×6 wave vectors, which avoids Γ, the frequencies reach 7.64 THz and average 3.13 THz. The lowest is 0.13 THz, so none is imaginary.

The mesh's modes are spread as follows, per atom of the crystal. Each mode is divided among the elements by their shares of its kinetic energy.

| Frequency (THz) | All | Au | Zn | Hg | Ag | Tl | Na |
| --- | --- | --- | --- | --- | --- | --- | --- |
| 0.00 to 0.25 | 0.0014 | 0.0011 | 0.0001 | 0.0001 | 0.0000 | 0.0001 | 0.0000 |
| 0.25 to 0.51 | 0.0082 | 0.0062 | 0.0007 | 0.0006 | 0.0003 | 0.0004 | 0.0001 |
| 0.51 to 0.76 | 0.0265 | 0.0201 | 0.0018 | 0.0021 | 0.0009 | 0.0015 | 0.0002 |
| 0.76 to 1.02 | 0.0545 | 0.0400 | 0.0033 | 0.0052 | 0.0017 | 0.0039 | 0.0004 |
| 1.02 to 1.27 | 0.1060 | 0.0773 | 0.0062 | 0.0108 | 0.0029 | 0.0082 | 0.0007 |
| 1.27 to 1.53 | 0.1869 | 0.1455 | 0.0107 | 0.0152 | 0.0050 | 0.0096 | 0.0009 |
| 1.53 to 1.78 | 0.2698 | 0.2239 | 0.0114 | 0.0165 | 0.0066 | 0.0104 | 0.0009 |
| 1.78 to 2.04 | 0.2870 | 0.2412 | 0.0097 | 0.0172 | 0.0076 | 0.0104 | 0.0009 |
| 2.04 to 2.29 | 0.2415 | 0.1929 | 0.0104 | 0.0171 | 0.0095 | 0.0108 | 0.0009 |
| 2.29 to 2.55 | 0.1881 | 0.1467 | 0.0121 | 0.0106 | 0.0098 | 0.0080 | 0.0009 |
| 2.55 to 2.80 | 0.1901 | 0.1491 | 0.0160 | 0.0074 | 0.0097 | 0.0067 | 0.0012 |
| 2.80 to 3.06 | 0.1438 | 0.1111 | 0.0129 | 0.0059 | 0.0080 | 0.0048 | 0.0012 |
| 3.06 to 3.31 | 0.1415 | 0.1044 | 0.0158 | 0.0065 | 0.0082 | 0.0058 | 0.0008 |
| 3.31 to 3.57 | 0.1377 | 0.0913 | 0.0186 | 0.0093 | 0.0098 | 0.0082 | 0.0005 |
| 3.57 to 3.82 | 0.1151 | 0.0643 | 0.0182 | 0.0090 | 0.0180 | 0.0052 | 0.0006 |
| 3.82 to 4.08 | 0.0866 | 0.0342 | 0.0268 | 0.0065 | 0.0155 | 0.0033 | 0.0002 |
| 4.08 to 4.33 | 0.0710 | 0.0199 | 0.0235 | 0.0061 | 0.0202 | 0.0011 | 0.0001 |
| 4.33 to 4.58 | 0.0960 | 0.0273 | 0.0571 | 0.0022 | 0.0089 | 0.0002 | 0.0003 |
| 4.58 to 4.84 | 0.1073 | 0.0279 | 0.0753 | 0.0004 | 0.0034 | 0.0001 | 0.0002 |
| 4.84 to 5.09 | 0.1140 | 0.0237 | 0.0874 | 0.0002 | 0.0020 | 0.0001 | 0.0006 |
| 5.09 to 5.35 | 0.1431 | 0.0265 | 0.1010 | 0.0002 | 0.0010 | 0.0001 | 0.0141 |
| 5.35 to 5.60 | 0.0886 | 0.0166 | 0.0707 | 0.0001 | 0.0004 | 0.0000 | 0.0008 |
| 5.60 to 5.86 | 0.0287 | 0.0027 | 0.0099 | 0.0006 | 0.0000 | 0.0000 | 0.0154 |
| 6.11 to 6.37 | 0.0167 | 0.0011 | 0.0001 | 0.0000 | 0.0000 | 0.0000 | 0.0154 |
| 6.37 to 6.62 | 0.0167 | 0.0010 | 0.0001 | 0.0000 | 0.0000 | 0.0000 | 0.0155 |
| 6.62 to 6.88 | 0.0500 | 0.0021 | 0.0001 | 0.0002 | 0.0006 | 0.0000 | 0.0470 |
| 7.13 to 7.39 | 0.0500 | 0.0014 | 0.0000 | 0.0002 | 0.0000 | 0.0001 | 0.0482 |
| 7.39 to 7.64 | 0.0333 | 0.0006 | 0.0000 | 0.0001 | 0.0000 | 0.0009 | 0.0318 |

#### Heat capacity and entropy

With x = hν/kT, a mode adds k·x²eˣ/(eˣ − 1)² to the heat capacity, k[x/(eˣ − 1) − ln(1 − e⁻ˣ)] to the entropy, and hν/2 + kT ln(1 − e⁻ˣ) to the free energy. These are averaged over the mesh, and given per atom. The mean square frequency is 12.36 THz², which corresponds to a Debye temperature of (h/k)·√(5⟨ν²⟩/3) = 218 K.

| T (K) | Free energy (meV) | Energy (meV) | Entropy (k) | Cv (k) | Cv (J/(g K)) |
| --- | --- | --- | --- | --- | --- |
| 0 | 19.43 | 19.43 | 0.0000 | 0.0000 | 0.0000 |
| 30 | 19.11 | 20.22 | 0.4288 | 0.8912 | 0.0478 |
| 40 | 18.61 | 21.16 | 0.7415 | 1.2890 | 0.0691 |
| 50 | 17.83 | 22.42 | 1.0650 | 1.6105 | 0.0864 |
| 75 | 14.69 | 26.52 | 1.8303 | 2.1467 | 0.1151 |
| 100 | 10.02 | 31.49 | 2.4924 | 2.4423 | 0.1310 |
| 125 | 4.02 | 36.96 | 3.0574 | 2.6135 | 0.1402 |
| 150 | −3.10 | 42.71 | 3.5439 | 2.7187 | 0.1458 |
| 200 | −20.16 | 54.70 | 4.3439 | 2.8338 | 0.1520 |
| 250 | −40.30 | 67.05 | 4.9830 | 2.8910 | 0.1551 |
| 300 | −62.95 | 79.58 | 5.5132 | 2.9233 | 0.1568 |
| 350 | −87.70 | 92.22 | 5.9655 | 2.9432 | 0.1579 |
| 400 | −114.27 | 104.93 | 6.3594 | 2.9563 | 0.1586 |
| 450 | −142.44 | 117.69 | 6.7082 | 2.9653 | 0.1590 |
| 500 | −172.03 | 130.48 | 7.0209 | 2.9718 | 0.1594 |
| 600 | −234.94 | 156.13 | 7.5636 | 2.9804 | 0.1598 |
| 700 | −302.15 | 181.84 | 8.0235 | 2.9856 | 0.1601 |
| 800 | −373.04 | 207.58 | 8.4224 | 2.9889 | 0.1603 |
| 900 | −447.17 | 233.35 | 8.7745 | 2.9912 | 0.1604 |
| 1000 | −524.16 | 259.13 | 9.0898 | 2.9929 | 0.1605 |

#### Stiffness

The cell was strained by ±0.6% in each of the six Voigt directions, with shears as engineering strains, and its atoms were relaxed each time. x, y and z are the Cartesian axes in which the conventional cell's unit vectors are a = (−1.000, 0.006, −0.009), b = (−0.192, −0.053, −0.980), c = (−0.266, −0.964, 0.007). Stresses are in GPa, and positive in tension.

| Strain | xx | yy | zz | yz | xz | xy | Energy (meV/atom) | Largest shift (Å) |
| --- | --- | --- | --- | --- | --- | --- | --- | --- |
| +xx | 0.955 | 0.555 | 0.566 | 0.039 | −0.043 | 0.068 | 0.304 | 0.012 |
| −xx | −1.019 | −0.586 | −0.595 | −0.047 | 0.043 | −0.072 | 0.316 | 0.011 |
| +yy | 0.558 | 0.908 | 0.640 | 0.028 | −0.016 | −0.041 | 0.289 | 0.019 |
| −yy | −0.584 | −0.969 | −0.674 | −0.025 | 0.017 | 0.052 | 0.302 | 0.018 |
| +zz | 0.569 | 0.642 | 0.964 | −0.012 | 0.062 | 0.021 | 0.307 | 0.009 |
| −zz | −0.592 | −0.672 | −1.033 | 0.017 | −0.074 | −0.022 | 0.322 | 0.008 |
| +yz | 0.039 | 0.020 | −0.020 | 0.220 | 0.019 | −0.022 | 0.071 | 0.006 |
| −yz | −0.045 | −0.033 | 0.009 | −0.227 | −0.018 | 0.020 | 0.072 | 0.006 |
| +xz | −0.049 | −0.020 | 0.065 | 0.020 | 0.139 | 0.034 | 0.045 | 0.009 |
| −xz | 0.037 | 0.014 | −0.070 | −0.017 | −0.138 | −0.036 | 0.045 | 0.009 |
| +xy | 0.064 | −0.050 | 0.019 | −0.020 | 0.036 | 0.142 | 0.046 | 0.011 |
| −xy | −0.076 | 0.043 | −0.024 | 0.022 | −0.034 | −0.143 | 0.046 | 0.010 |

Each column of the stiffness is the difference between two such stresses over 0.012. So C₁₁ = (0.955 − (−1.019))/0.012 = 164.5 GPa. Making the matrix symmetric and giving it the relaxed structure's symmetry changes no entry by more than 0.1 GPa.

| C (GPa) | xx | yy | zz | yz | xz | xy |
| --- | --- | --- | --- | --- | --- | --- |
| xx | 164.5 | 95.1 | 96.7 | 7.1 | −7.2 | 11.6 |
| yy | 95.1 | 156.4 | 109.5 | 4.4 | −2.8 | −7.7 |
| zz | 96.7 | 109.5 | 166.4 | −2.4 | 11.3 | 3.6 |
| yz | 7.1 | 4.4 | −2.4 | 37.2 | 3.1 | −3.5 |
| xz | −7.2 | −2.8 | 11.3 | 3.1 | 23.1 | 5.9 |
| xy | 11.6 | −7.7 | 3.6 | −3.5 | 5.9 | 23.7 |

Its least eigenvalue is 12.4 GPa, so it resists every strain. Its inverse is the compliance S, and one over the sum of S's upper left nine entries is the static bulk modulus under even pressure, 120.0 GPa.

#### Grüneisen parameters

The force constants were calculated again in each of the twelve strained cells. A mode with eigenvector e and angular frequency ω then has γᵢ = −⟨e|∂D/∂εᵢ|e⟩/(2ω²) = −∂ln ω/∂εᵢ, where D is the dynamical matrix, and its volume parameter is the mean of γ along x, y and z. The optical modes at Γ are these. Modes within 0.005 THz share their mean. No separate long-range electric term is added to the phonons, so the splitting of longitudinal from transverse optical modes is missing at Γ and rough near it.

| Mode | THz | Mostly | γ xx | γ yy | γ zz | γ volume |
| --- | --- | --- | --- | --- | --- | --- |
| 4 | 0.94 | Au 71% | 7.42 | 4.39 | 3.96 | 5.26 |
| 5 | 1.01 | Au 71% | 3.76 | 4.01 | 3.10 | 3.62 |
| 6 | 1.04 | Au 74% | 2.77 | 4.67 | 2.92 | 3.46 |
| 7 | 1.10 | Au 79% | 4.40 | 3.84 | 2.81 | 3.68 |
| 8 | 1.18 | Au 66% | 3.89 | 3.82 | 3.88 | 3.86 |
| 9 | 1.19 | Au 73% | 3.29 | 3.16 | 2.95 | 3.13 |
| 10 | 1.20 | Au 63% | 3.20 | 4.15 | 3.12 | 3.49 |
| 11 | 1.23 | Au 63% | 2.85 | 3.49 | 3.87 | 3.40 |
| 12 | 1.28 | Au 72% | 3.48 | 4.75 | 2.83 | 3.69 |
| 13 | 1.28 | Au 73% | 3.76 | 4.16 | 3.68 | 3.87 |
| 14 | 1.32 | Au 68% | 4.22 | 3.47 | 3.83 | 3.84 |
| 15 | 1.34 | Au 71% | 3.68 | 3.66 | 3.65 | 3.66 |
| 16 | 1.37 | Au 83% | 2.34 | 2.79 | 3.36 | 2.83 |
| 17 | 1.38 | Au 82% | 4.56 | 2.90 | 2.61 | 3.36 |
| 18 | 1.40 | Au 82% | 3.52 | 2.95 | 2.85 | 3.11 |
| 19 | 1.43 | Au 87% | 4.10 | 2.72 | 3.14 | 3.32 |
| 20 | 1.44 | Au 74% | 2.33 | 3.11 | 2.62 | 2.69 |
| 21 | 1.46 | Au 76% | 3.51 | 3.26 | 4.13 | 3.64 |
| 22 | 1.49 | Au 91% | 3.12 | 3.26 | 2.78 | 3.05 |
| 23 | 1.50 | Au 82% | 1.87 | 2.26 | 2.62 | 2.25 |
| 24 | 1.50 | Au 78% | 2.20 | 2.63 | 3.39 | 2.74 |
| 25 | 1.52 | Au 80% | 3.46 | 3.67 | 2.68 | 3.27 |
| 26 | 1.54 | Au 88% | 2.13 | 2.51 | 3.04 | 2.56 |
| 27 | 1.55 | Au 85% | 3.21 | 2.11 | 2.14 | 2.49 |
| 28 | 1.58 | Au 84% | 2.92 | 2.46 | 2.66 | 2.68 |
| 29 | 1.59 | Au 83% | 2.32 | 3.43 | 3.36 | 3.04 |
| 30 | 1.61 | Au 80% | 3.11 | 4.01 | 2.63 | 3.25 |
| 31 | 1.64 | Au 81% | 3.35 | 2.57 | 2.87 | 2.93 |
| 32 | 1.64 | Au 85% | 3.35 | 2.57 | 2.87 | 2.93 |
| 33 | 1.66 | Au 75% | 3.38 | 3.72 | 2.70 | 3.27 |
| 34 | 1.69 | Au 82% | 2.77 | 3.36 | 2.82 | 2.98 |
| 35 | 1.69 | Au 86% | 3.04 | 2.17 | 2.59 | 2.60 |
| 36 | 1.71 | Au 85% | 3.08 | 2.77 | 2.92 | 2.92 |
| 37 | 1.73 | Au 86% | 3.28 | 2.65 | 2.76 | 2.90 |
| 38 | 1.76 | Au 87% | 2.43 | 2.92 | 3.13 | 2.83 |
| 39 | 1.78 | Au 91% | 2.88 | 2.28 | 3.00 | 2.72 |
| 40 | 1.78 | Au 83% | 2.88 | 2.28 | 3.00 | 2.72 |
| 41 | 1.79 | Au 87% | 2.94 | 2.60 | 3.73 | 3.09 |
| 42 | 1.81 | Au 85% | 2.61 | 2.12 | 3.12 | 2.62 |
| 43 | 1.82 | Au 92% | 2.76 | 2.27 | 3.30 | 2.78 |
| 44 | 1.83 | Au 87% | 2.58 | 2.95 | 2.50 | 2.67 |
| 45 | 1.84 | Au 89% | 2.68 | 1.92 | 3.26 | 2.62 |
| 46 | 1.85 | Au 91% | 2.80 | 1.98 | 3.03 | 2.60 |
| 47 | 1.86 | Au 94% | 2.76 | 1.76 | 2.99 | 2.50 |
| 48 | 1.89 | Au 92% | 2.61 | 2.18 | 2.77 | 2.52 |
| 49 | 1.90 | Au 74% | 2.99 | 2.08 | 2.65 | 2.58 |
| 50 | 1.91 | Au 81% | 2.76 | 2.80 | 3.49 | 3.02 |
| 51 | 1.92 | Au 85% | 2.72 | 2.79 | 2.88 | 2.80 |
| 52 | 1.93 | Au 81% | 2.88 | 3.29 | 3.16 | 3.11 |
| 53 | 1.95 | Au 73% | 3.01 | 2.23 | 3.09 | 2.77 |
| 54 | 1.98 | Au 83% | 2.43 | 2.66 | 2.79 | 2.63 |
| 55 | 2.00 | Au 82% | 2.41 | 3.22 | 3.24 | 2.95 |
| 56 | 2.02 | Au 81% | 2.74 | 2.39 | 3.14 | 2.76 |
| 57 | 2.03 | Au 76% | 2.90 | 2.37 | 2.89 | 2.72 |
| 58 | 2.05 | Au 79% | 2.35 | 2.72 | 3.10 | 2.72 |
| 59 | 2.07 | Au 85% | 3.01 | 2.82 | 3.13 | 2.99 |
| 60 | 2.08 | Au 81% | 3.14 | 2.96 | 2.83 | 2.97 |
| 61 | 2.10 | Au 70% | 3.07 | 2.61 | 2.66 | 2.78 |
| 62 | 2.14 | Au 75% | 3.27 | 2.54 | 2.80 | 2.87 |
| 63 | 2.17 | Au 80% | 2.86 | 3.32 | 3.78 | 3.32 |
| 64 | 2.20 | Au 78% | 3.28 | 2.63 | 2.97 | 2.96 |
| 65 | 2.21 | Au 76% | 3.15 | 2.52 | 3.06 | 2.91 |
| 66 | 2.22 | Au 79% | 3.77 | 3.12 | 3.14 | 3.34 |
| 67 | 2.23 | Au 73% | 2.58 | 3.28 | 3.35 | 3.07 |
| 68 | 2.26 | Au 77% | 3.09 | 3.14 | 3.30 | 3.18 |
| 69 | 2.29 | Au 79% | 3.16 | 2.84 | 2.93 | 2.98 |
| 70 | 2.29 | Au 81% | 2.78 | 3.48 | 3.22 | 3.16 |
| 71 | 2.32 | Au 71% | 2.58 | 3.25 | 3.90 | 3.24 |
| 72 | 2.33 | Au 81% | 2.76 | 3.22 | 3.43 | 3.14 |
| 73 | 2.36 | Au 78% | 2.80 | 3.07 | 3.04 | 2.97 |
| 74 | 2.37 | Au 82% | 2.23 | 3.60 | 3.34 | 3.06 |
| 75 | 2.41 | Au 80% | 2.90 | 3.51 | 3.30 | 3.24 |
| 76 | 2.42 | Au 80% | 2.89 | 2.80 | 2.81 | 2.83 |
| 77 | 2.47 | Au 74% | 2.75 | 3.11 | 2.86 | 2.91 |
| 78 | 2.47 | Au 89% | 2.78 | 3.12 | 3.26 | 3.06 |
| 79 | 2.47 | Au 90% | 2.78 | 3.12 | 3.26 | 3.06 |
| 80 | 2.50 | Au 77% | 3.02 | 2.47 | 3.39 | 2.96 |
| 81 | 2.55 | Au 74% | 2.42 | 3.31 | 3.42 | 3.05 |
| 82 | 2.56 | Au 73% | 2.40 | 3.51 | 3.16 | 3.03 |
| 83 | 2.56 | Au 74% | 2.34 | 3.09 | 3.86 | 3.10 |
| 84 | 2.59 | Au 81% | 2.05 | 3.77 | 3.24 | 3.02 |
| 85 | 2.61 | Au 81% | 2.69 | 2.74 | 3.54 | 2.99 |
| 86 | 2.63 | Au 78% | 2.38 | 3.27 | 3.28 | 2.98 |
| 87 | 2.66 | Au 78% | 2.90 | 2.69 | 3.04 | 2.88 |
| 88 | 2.68 | Au 85% | 1.83 | 3.59 | 3.12 | 2.85 |
| 89 | 2.71 | Au 90% | 2.48 | 2.76 | 3.66 | 2.97 |
| 90 | 2.73 | Au 85% | 1.92 | 3.39 | 2.91 | 2.74 |
| 91 | 2.76 | Au 72% | 2.91 | 2.94 | 2.74 | 2.86 |
| 92 | 2.76 | Au 76% | 2.91 | 2.94 | 2.74 | 2.86 |
| 93 | 2.78 | Au 83% | 2.67 | 2.98 | 2.65 | 2.77 |
| 94 | 2.80 | Au 78% | 2.84 | 2.73 | 3.07 | 2.88 |
| 95 | 2.86 | Au 81% | 2.80 | 3.02 | 3.19 | 3.01 |
| 96 | 2.87 | Au 78% | 2.70 | 3.15 | 2.92 | 2.93 |
| 97 | 2.88 | Au 77% | 3.35 | 2.64 | 2.89 | 2.96 |
| 98 | 2.90 | Au 72% | 3.10 | 2.78 | 2.56 | 2.81 |
| 99 | 2.93 | Au 71% | 2.78 | 2.93 | 3.07 | 2.93 |
| 100 | 2.98 | Au 75% | 2.72 | 3.05 | 3.10 | 2.96 |
| 101 | 2.99 | Au 76% | 2.84 | 2.81 | 2.73 | 2.79 |
| 102 | 3.01 | Au 79% | 3.01 | 2.70 | 3.32 | 3.01 |
| 103 | 3.05 | Au 81% | 2.51 | 2.82 | 3.01 | 2.78 |
| 104 | 3.09 | Au 70% | 2.71 | 2.66 | 3.08 | 2.82 |
| 105 | 3.11 | Au 73% | 2.95 | 2.62 | 2.91 | 2.83 |
| 106 | 3.16 | Au 72% | 2.95 | 2.86 | 2.84 | 2.88 |
| 107 | 3.17 | Au 71% | 2.53 | 3.31 | 2.66 | 2.83 |
| 108 | 3.20 | Au 85% | 2.48 | 2.90 | 2.83 | 2.74 |
| 109 | 3.25 | Au 73% | 2.20 | 3.43 | 2.93 | 2.85 |
| 110 | 3.27 | Au 70% | 2.34 | 3.24 | 2.77 | 2.78 |
| 111 | 3.30 | Au 65% | 2.48 | 2.86 | 2.87 | 2.74 |
| 112 | 3.32 | Au 74% | 3.03 | 2.84 | 2.35 | 2.74 |
| 113 | 3.36 | Au 75% | 3.00 | 2.94 | 2.32 | 2.75 |
| 114 | 3.39 | Au 63% | 2.42 | 2.76 | 2.75 | 2.64 |
| 115 | 3.44 | Au 64% | 2.43 | 2.79 | 2.83 | 2.69 |
| 116 | 3.48 | Au 73% | 2.50 | 2.70 | 2.85 | 2.69 |
| 117 | 3.49 | Au 60% | 2.64 | 2.65 | 2.82 | 2.70 |
| 118 | 3.54 | Au 73% | 2.22 | 2.88 | 2.86 | 2.65 |
| 119 | 3.56 | Au 73% | 2.72 | 2.64 | 2.62 | 2.66 |
| 120 | 3.57 | Au 69% | 3.01 | 2.74 | 2.27 | 2.68 |
| 121 | 3.64 | Au 60% | 2.47 | 2.60 | 2.64 | 2.57 |
| 122 | 3.68 | Au 73% | 2.19 | 2.55 | 2.93 | 2.56 |
| 123 | 3.70 | Au 48% | 2.87 | 2.24 | 2.66 | 2.59 |
| 124 | 3.74 | Au 42% | 2.75 | 2.35 | 2.56 | 2.55 |
| 125 | 3.76 | Zn 58% | 2.68 | 1.86 | 1.98 | 2.17 |
| 126 | 3.81 | Au 41% | 2.54 | 2.32 | 2.44 | 2.43 |
| 127 | 3.84 | Au 60% | 2.63 | 2.50 | 2.56 | 2.56 |
| 128 | 3.86 | Au 43% | 2.98 | 2.15 | 2.03 | 2.39 |
| 129 | 3.89 | Zn 40% | 2.31 | 2.32 | 2.25 | 2.29 |
| 130 | 3.94 | Au 35% | 2.53 | 2.24 | 2.48 | 2.42 |
| 131 | 3.98 | Au 42% | 2.41 | 2.56 | 2.89 | 2.62 |
| 132 | 4.12 | Ag 36% | 2.98 | 2.23 | 2.43 | 2.55 |
| 133 | 4.19 | Ag 37% | 2.08 | 2.44 | 2.67 | 2.39 |
| 134 | 4.27 | Zn 56% | 2.48 | 1.78 | 2.33 | 2.20 |
| 135 | 4.30 | Zn 58% | 2.13 | 2.26 | 2.13 | 2.17 |
| 136 | 4.32 | Zn 56% | 1.91 | 2.19 | 2.24 | 2.11 |
| 137 | 4.35 | Zn 45% | 2.02 | 2.11 | 2.41 | 2.18 |
| 138 | 4.38 | Zn 60% | 2.26 | 1.70 | 2.60 | 2.18 |
| 139 | 4.42 | Zn 74% | 2.25 | 1.95 | 1.93 | 2.04 |
| 140 | 4.43 | Zn 62% | 2.51 | 1.70 | 1.98 | 2.06 |
| 141 | 4.44 | Zn 60% | 2.15 | 1.79 | 2.24 | 2.06 |
| 142 | 4.59 | Zn 69% | 2.14 | 1.71 | 2.43 | 2.09 |
| 143 | 4.61 | Zn 67% | 2.13 | 2.12 | 2.18 | 2.14 |
| 144 | 4.68 | Zn 70% | 2.34 | 1.90 | 2.37 | 2.20 |
| 145 | 4.69 | Zn 66% | 1.85 | 1.44 | 2.51 | 1.93 |
| 146 | 4.74 | Zn 71% | 2.37 | 1.23 | 3.05 | 2.22 |
| 147 | 4.77 | Zn 66% | 2.37 | 1.89 | 2.55 | 2.27 |
| 148 | 4.87 | Zn 76% | 1.90 | 1.50 | 2.87 | 2.09 |
| 149 | 4.90 | Zn 75% | 1.81 | 1.56 | 2.55 | 1.98 |
| 150 | 4.94 | Zn 77% | 2.73 | 1.49 | 2.01 | 2.07 |
| 151 | 4.97 | Zn 77% | 2.51 | 1.58 | 1.99 | 2.03 |
| 152 | 5.00 | Zn 77% | 1.71 | 1.94 | 2.35 | 2.00 |
| 153 | 5.06 | Zn 76% | 1.69 | 1.98 | 2.55 | 2.07 |
| 154 | 5.06 | Zn 78% | 2.40 | 1.71 | 2.02 | 2.04 |
| 155 | 5.10 | Zn 82% | 2.42 | 1.43 | 1.83 | 1.89 |
| 156 | 5.12 | Zn 78% | 2.83 | 1.26 | 1.85 | 1.98 |
| 157 | 5.15 | Zn 77% | 1.82 | 2.20 | 1.90 | 1.97 |
| 158 | 5.17 | Zn 78% | 1.98 | 1.93 | 1.95 | 1.95 |
| 159 | 5.22 | Zn 71% | 1.53 | 2.16 | 1.97 | 1.89 |
| 160 | 5.24 | Zn 43% | 1.87 | 2.29 | 1.70 | 1.95 |
| 161 | 5.28 | Zn 64% | 2.27 | 1.65 | 1.67 | 1.86 |
| 162 | 5.28 | Zn 70% | 2.05 | 1.79 | 2.02 | 1.95 |
| 163 | 5.31 | Zn 78% | 2.30 | 1.66 | 1.79 | 1.92 |
| 164 | 5.36 | Zn 75% | 2.01 | 2.17 | 1.74 | 1.97 |
| 165 | 5.39 | Zn 79% | 1.99 | 1.93 | 1.81 | 1.91 |
| 166 | 5.43 | Zn 81% | 2.00 | 1.70 | 1.70 | 1.80 |
| 167 | 5.45 | Zn 80% | 1.80 | 1.74 | 2.01 | 1.85 |
| 168 | 5.50 | Zn 80% | 2.08 | 1.37 | 2.00 | 1.82 |
| 169 | 5.63 | Zn 81% | 1.75 | 1.48 | 1.95 | 1.72 |
| 170 | 5.81 | Na 93% | 2.13 | 1.76 | 2.08 | 1.99 |
| 171 | 6.16 | Na 92% | 2.85 | 2.66 | 2.36 | 2.62 |
| 172 | 6.44 | Na 93% | 2.72 | 2.33 | 2.68 | 2.58 |
| 173 | 6.63 | Na 94% | 2.88 | 2.27 | 2.69 | 2.61 |
| 174 | 6.76 | Na 94% | 2.02 | 3.18 | 1.57 | 2.26 |
| 175 | 6.81 | Na 94% | 2.27 | 2.46 | 1.76 | 2.16 |
| 176 | 7.16 | Na 97% | 1.14 | 1.80 | 2.05 | 1.66 |
| 177 | 7.30 | Na 96% | 2.43 | 1.62 | 2.00 | 2.02 |
| 178 | 7.31 | Na 96% | 2.40 | 1.61 | 1.93 | 1.98 |
| 179 | 7.53 | Na 95% | 2.29 | 2.30 | 1.94 | 2.18 |
| 180 | 7.64 | Na 96% | 1.78 | 2.23 | 2.20 | 2.07 |

Over the whole mesh, with the branches numbered by frequency at each wave vector:

| Branch | Range (THz) | Mean γ | Its standard deviation | Heat capacity at 300 K (k) | Mostly |
| --- | --- | --- | --- | --- | --- |
| 1 | 0.13 to 0.78 | 3.24 | 0.57 | 0.999 | Au 76% |
| 2 | 0.19 to 0.89 | 3.53 | 0.41 | 0.999 | Au 76% |
| 3 | 0.40 to 0.94 | 3.54 | 0.50 | 0.999 | Au 75% |
| 4 | 0.78 to 1.02 | 3.71 | 0.46 | 0.998 | Au 74% |
| 5 | 0.83 to 1.06 | 3.65 | 0.42 | 0.998 | Au 72% |
| 6 | 0.92 to 1.11 | 3.57 | 0.31 | 0.998 | Au 72% |
| 7 | 0.94 to 1.16 | 3.50 | 0.41 | 0.998 | Au 72% |
| 8 | 0.98 to 1.19 | 3.51 | 0.36 | 0.997 | Au 74% |
| 9 | 1.08 to 1.22 | 3.59 | 0.33 | 0.997 | Au 73% |
| 10 | 1.12 to 1.26 | 3.52 | 0.30 | 0.997 | Au 73% |
| 11 | 1.17 to 1.29 | 3.42 | 0.28 | 0.997 | Au 73% |
| 12 | 1.23 to 1.31 | 3.34 | 0.27 | 0.997 | Au 75% |
| 13 | 1.25 to 1.34 | 3.27 | 0.22 | 0.996 | Au 75% |
| 14 | 1.28 to 1.36 | 3.22 | 0.26 | 0.996 | Au 76% |
| 15 | 1.30 to 1.40 | 3.23 | 0.27 | 0.996 | Au 76% |
| 16 | 1.33 to 1.42 | 3.14 | 0.23 | 0.996 | Au 77% |
| 17 | 1.34 to 1.44 | 3.10 | 0.20 | 0.996 | Au 78% |
| 18 | 1.38 to 1.46 | 3.13 | 0.22 | 0.996 | Au 79% |
| 19 | 1.41 to 1.48 | 3.11 | 0.18 | 0.996 | Au 79% |
| 20 | 1.42 to 1.50 | 3.07 | 0.18 | 0.995 | Au 79% |
| 21 | 1.44 to 1.51 | 3.08 | 0.20 | 0.995 | Au 79% |
| 22 | 1.46 to 1.54 | 3.02 | 0.22 | 0.995 | Au 79% |
| 23 | 1.49 to 1.57 | 3.00 | 0.21 | 0.995 | Au 80% |
| 24 | 1.51 to 1.58 | 3.03 | 0.19 | 0.995 | Au 80% |
| 25 | 1.52 to 1.60 | 2.98 | 0.16 | 0.995 | Au 81% |
| 26 | 1.54 to 1.62 | 2.98 | 0.16 | 0.995 | Au 81% |
| 27 | 1.56 to 1.63 | 2.97 | 0.15 | 0.995 | Au 82% |
| 28 | 1.57 to 1.64 | 2.93 | 0.17 | 0.995 | Au 82% |
| 29 | 1.59 to 1.66 | 2.88 | 0.15 | 0.994 | Au 82% |
| 30 | 1.60 to 1.68 | 2.92 | 0.16 | 0.994 | Au 82% |
| 31 | 1.62 to 1.69 | 2.88 | 0.16 | 0.994 | Au 82% |
| 32 | 1.64 to 1.70 | 2.91 | 0.14 | 0.994 | Au 83% |
| 33 | 1.65 to 1.72 | 2.90 | 0.16 | 0.994 | Au 83% |
| 34 | 1.67 to 1.73 | 2.87 | 0.16 | 0.994 | Au 84% |
| 35 | 1.68 to 1.75 | 2.87 | 0.15 | 0.994 | Au 85% |
| 36 | 1.70 to 1.76 | 2.86 | 0.14 | 0.994 | Au 85% |
| 37 | 1.71 to 1.77 | 2.86 | 0.14 | 0.994 | Au 85% |
| 38 | 1.73 to 1.79 | 2.82 | 0.15 | 0.993 | Au 85% |
| 39 | 1.74 to 1.80 | 2.82 | 0.15 | 0.993 | Au 86% |
| 40 | 1.76 to 1.82 | 2.81 | 0.13 | 0.993 | Au 85% |
| 41 | 1.77 to 1.83 | 2.82 | 0.12 | 0.993 | Au 85% |
| 42 | 1.78 to 1.84 | 2.80 | 0.12 | 0.993 | Au 85% |
| 43 | 1.80 to 1.86 | 2.82 | 0.12 | 0.993 | Au 84% |
| 44 | 1.82 to 1.87 | 2.82 | 0.12 | 0.993 | Au 84% |
| 45 | 1.83 to 1.88 | 2.78 | 0.13 | 0.993 | Au 85% |
| 46 | 1.84 to 1.90 | 2.79 | 0.13 | 0.993 | Au 85% |
| 47 | 1.86 to 1.92 | 2.77 | 0.13 | 0.992 | Au 85% |
| 48 | 1.88 to 1.93 | 2.78 | 0.12 | 0.992 | Au 85% |
| 49 | 1.89 to 1.95 | 2.80 | 0.12 | 0.992 | Au 85% |
| 50 | 1.90 to 1.97 | 2.79 | 0.12 | 0.992 | Au 84% |
| 51 | 1.92 to 1.97 | 2.79 | 0.13 | 0.992 | Au 84% |
| 52 | 1.93 to 1.99 | 2.85 | 0.11 | 0.992 | Au 84% |
| 53 | 1.95 to 2.00 | 2.83 | 0.11 | 0.992 | Au 83% |
| 54 | 1.97 to 2.02 | 2.87 | 0.11 | 0.992 | Au 83% |
| 55 | 1.98 to 2.03 | 2.88 | 0.11 | 0.991 | Au 82% |
| 56 | 2.00 to 2.05 | 2.88 | 0.10 | 0.991 | Au 83% |
| 57 | 2.02 to 2.06 | 2.88 | 0.10 | 0.991 | Au 83% |
| 58 | 2.03 to 2.08 | 2.92 | 0.10 | 0.991 | Au 83% |
| 59 | 2.05 to 2.10 | 2.89 | 0.10 | 0.991 | Au 83% |
| 60 | 2.07 to 2.11 | 2.91 | 0.09 | 0.991 | Au 82% |
| 61 | 2.07 to 2.13 | 2.91 | 0.11 | 0.991 | Au 82% |
| 62 | 2.10 to 2.15 | 2.93 | 0.09 | 0.990 | Au 81% |
| 63 | 2.11 to 2.17 | 2.94 | 0.12 | 0.990 | Au 80% |
| 64 | 2.13 to 2.19 | 2.94 | 0.10 | 0.990 | Au 79% |
| 65 | 2.16 to 2.21 | 2.94 | 0.10 | 0.990 | Au 80% |
| 66 | 2.17 to 2.22 | 2.99 | 0.11 | 0.990 | Au 78% |
| 67 | 2.19 to 2.25 | 3.01 | 0.11 | 0.990 | Au 78% |
| 68 | 2.21 to 2.27 | 3.01 | 0.10 | 0.989 | Au 77% |
| 69 | 2.22 to 2.28 | 3.01 | 0.10 | 0.989 | Au 78% |
| 70 | 2.24 to 2.30 | 3.00 | 0.09 | 0.989 | Au 78% |
| 71 | 2.25 to 2.32 | 2.98 | 0.12 | 0.989 | Au 78% |
| 72 | 2.27 to 2.34 | 2.98 | 0.13 | 0.989 | Au 79% |
| 73 | 2.29 to 2.36 | 2.99 | 0.09 | 0.989 | Au 79% |
| 74 | 2.31 to 2.38 | 2.99 | 0.10 | 0.988 | Au 78% |
| 75 | 2.34 to 2.40 | 3.00 | 0.09 | 0.988 | Au 78% |
| 76 | 2.36 to 2.42 | 3.00 | 0.10 | 0.988 | Au 78% |
| 77 | 2.38 to 2.45 | 3.00 | 0.09 | 0.988 | Au 78% |
| 78 | 2.40 to 2.47 | 3.02 | 0.10 | 0.987 | Au 78% |
| 79 | 2.42 to 2.49 | 3.01 | 0.11 | 0.987 | Au 78% |
| 80 | 2.44 to 2.52 | 3.02 | 0.09 | 0.987 | Au 78% |
| 81 | 2.47 to 2.54 | 3.01 | 0.10 | 0.987 | Au 77% |
| 82 | 2.48 to 2.57 | 3.03 | 0.09 | 0.986 | Au 78% |
| 83 | 2.51 to 2.59 | 3.01 | 0.09 | 0.986 | Au 78% |
| 84 | 2.53 to 2.60 | 3.00 | 0.10 | 0.986 | Au 78% |
| 85 | 2.55 to 2.62 | 3.00 | 0.10 | 0.986 | Au 79% |
| 86 | 2.59 to 2.65 | 2.99 | 0.09 | 0.986 | Au 79% |
| 87 | 2.60 to 2.67 | 2.98 | 0.08 | 0.985 | Au 80% |
| 88 | 2.63 to 2.70 | 2.98 | 0.07 | 0.985 | Au 79% |
| 89 | 2.65 to 2.71 | 2.97 | 0.07 | 0.985 | Au 79% |
| 90 | 2.68 to 2.73 | 2.97 | 0.07 | 0.984 | Au 78% |
| 91 | 2.70 to 2.76 | 2.94 | 0.07 | 0.984 | Au 78% |
| 92 | 2.73 to 2.78 | 2.95 | 0.07 | 0.984 | Au 78% |
| 93 | 2.74 to 2.81 | 2.95 | 0.07 | 0.984 | Au 78% |
| 94 | 2.76 to 2.83 | 2.93 | 0.09 | 0.983 | Au 77% |
| 95 | 2.79 to 2.86 | 2.93 | 0.06 | 0.983 | Au 77% |
| 96 | 2.82 to 2.89 | 2.89 | 0.07 | 0.983 | Au 77% |
| 97 | 2.85 to 2.91 | 2.88 | 0.06 | 0.982 | Au 78% |
| 98 | 2.88 to 2.94 | 2.87 | 0.07 | 0.982 | Au 77% |
| 99 | 2.91 to 2.98 | 2.86 | 0.06 | 0.982 | Au 78% |
| 100 | 2.94 to 3.01 | 2.84 | 0.06 | 0.981 | Au 77% |
| 101 | 2.98 to 3.03 | 2.84 | 0.06 | 0.981 | Au 77% |
| 102 | 3.01 to 3.07 | 2.82 | 0.08 | 0.981 | Au 77% |
| 103 | 3.03 to 3.09 | 2.82 | 0.07 | 0.980 | Au 77% |
| 104 | 3.06 to 3.12 | 2.81 | 0.06 | 0.980 | Au 76% |
| 105 | 3.09 to 3.15 | 2.80 | 0.06 | 0.980 | Au 76% |
| 106 | 3.11 to 3.18 | 2.80 | 0.09 | 0.979 | Au 76% |
| 107 | 3.13 to 3.20 | 2.76 | 0.08 | 0.979 | Au 74% |
| 108 | 3.18 to 3.25 | 2.74 | 0.07 | 0.978 | Au 73% |
| 109 | 3.21 to 3.29 | 2.77 | 0.07 | 0.978 | Au 71% |
| 110 | 3.23 to 3.32 | 2.78 | 0.07 | 0.977 | Au 71% |
| 111 | 3.26 to 3.36 | 2.81 | 0.06 | 0.977 | Au 69% |
| 112 | 3.29 to 3.38 | 2.76 | 0.07 | 0.977 | Au 68% |
| 113 | 3.34 to 3.41 | 2.73 | 0.07 | 0.976 | Au 68% |
| 114 | 3.35 to 3.44 | 2.72 | 0.07 | 0.976 | Au 67% |
| 115 | 3.38 to 3.48 | 2.73 | 0.09 | 0.975 | Au 66% |
| 116 | 3.42 to 3.51 | 2.68 | 0.08 | 0.975 | Au 65% |
| 117 | 3.44 to 3.53 | 2.71 | 0.08 | 0.974 | Au 65% |
| 118 | 3.47 to 3.56 | 2.68 | 0.06 | 0.974 | Au 65% |
| 119 | 3.51 to 3.59 | 2.65 | 0.06 | 0.974 | Au 68% |
| 120 | 3.55 to 3.63 | 2.63 | 0.09 | 0.973 | Au 65% |
| 121 | 3.60 to 3.65 | 2.58 | 0.09 | 0.972 | Au 66% |
| 122 | 3.64 to 3.72 | 2.62 | 0.06 | 0.972 | Au 58% |
| 123 | 3.68 to 3.74 | 2.57 | 0.05 | 0.971 | Au 58% |
| 124 | 3.73 to 3.76 | 2.52 | 0.15 | 0.971 | Au 47% |
| 125 | 3.76 to 3.81 | 2.46 | 0.16 | 0.970 | Au 47% |
| 126 | 3.78 to 3.84 | 2.49 | 0.10 | 0.970 | Au 47% |
| 127 | 3.79 to 3.89 | 2.44 | 0.11 | 0.969 | Au 45% |
| 128 | 3.84 to 3.91 | 2.41 | 0.14 | 0.968 | Au 41% |
| 129 | 3.90 to 3.94 | 2.40 | 0.12 | 0.968 | Au 39% |
| 130 | 3.93 to 4.00 | 2.41 | 0.13 | 0.967 | Au 39% |
| 131 | 3.97 to 4.09 | 2.42 | 0.20 | 0.966 | Au 35% |
| 132 | 4.05 to 4.12 | 2.42 | 0.12 | 0.965 | Au 32% |
| 133 | 4.11 to 4.20 | 2.37 | 0.09 | 0.964 | Zn 31% |
| 134 | 4.14 to 4.27 | 2.25 | 0.11 | 0.963 | Zn 42% |
| 135 | 4.22 to 4.33 | 2.31 | 0.17 | 0.962 | Zn 35% |
| 136 | 4.31 to 4.35 | 2.21 | 0.08 | 0.961 | Zn 42% |
| 137 | 4.35 to 4.39 | 2.18 | 0.06 | 0.960 | Zn 51% |
| 138 | 4.37 to 4.45 | 2.16 | 0.06 | 0.960 | Zn 59% |
| 139 | 4.39 to 4.47 | 2.17 | 0.03 | 0.959 | Zn 61% |
| 140 | 4.43 to 4.56 | 2.11 | 0.06 | 0.958 | Zn 66% |
| 141 | 4.47 to 4.60 | 2.05 | 0.04 | 0.957 | Zn 71% |
| 142 | 4.55 to 4.64 | 2.08 | 0.04 | 0.956 | Zn 70% |
| 143 | 4.59 to 4.67 | 2.09 | 0.06 | 0.955 | Zn 70% |
| 144 | 4.65 to 4.71 | 2.15 | 0.06 | 0.955 | Zn 71% |
| 145 | 4.68 to 4.73 | 2.05 | 0.07 | 0.954 | Zn 70% |
| 146 | 4.72 to 4.75 | 2.15 | 0.06 | 0.954 | Zn 69% |
| 147 | 4.74 to 4.78 | 2.15 | 0.10 | 0.953 | Zn 69% |
| 148 | 4.77 to 4.89 | 2.08 | 0.03 | 0.952 | Zn 75% |
| 149 | 4.84 to 4.92 | 2.01 | 0.04 | 0.951 | Zn 76% |
| 150 | 4.87 to 4.94 | 2.02 | 0.04 | 0.950 | Zn 76% |
| 151 | 4.94 to 4.98 | 2.02 | 0.02 | 0.949 | Zn 76% |
| 152 | 4.98 to 5.01 | 2.00 | 0.04 | 0.948 | Zn 76% |
| 153 | 4.99 to 5.05 | 2.07 | 0.03 | 0.948 | Zn 77% |
| 154 | 5.03 to 5.07 | 1.97 | 0.03 | 0.947 | Zn 78% |
| 155 | 5.08 to 5.11 | 1.98 | 0.03 | 0.946 | Zn 79% |
| 156 | 5.11 to 5.14 | 1.99 | 0.04 | 0.946 | Zn 78% |
| 157 | 5.15 to 5.18 | 1.97 | 0.01 | 0.945 | Zn 78% |
| 158 | 5.17 to 5.21 | 1.99 | 0.02 | 0.944 | Zn 77% |
| 159 | 5.22 to 5.24 | 1.93 | 0.02 | 0.944 | Zn 61% |
| 160 | 5.23 to 5.26 | 1.94 | 0.02 | 0.943 | Zn 52% |
| 161 | 5.26 to 5.29 | 1.91 | 0.03 | 0.943 | Zn 71% |
| 162 | 5.28 to 5.31 | 1.91 | 0.02 | 0.942 | Zn 67% |
| 163 | 5.30 to 5.35 | 1.91 | 0.01 | 0.942 | Zn 77% |
| 164 | 5.35 to 5.37 | 1.99 | 0.01 | 0.941 | Zn 78% |
| 165 | 5.37 to 5.39 | 1.90 | 0.01 | 0.940 | Zn 79% |
| 166 | 5.43 to 5.45 | 1.84 | 0.02 | 0.939 | Zn 80% |
| 167 | 5.45 to 5.47 | 1.81 | 0.03 | 0.939 | Zn 81% |
| 168 | 5.47 to 5.50 | 1.80 | 0.01 | 0.938 | Zn 81% |
| 169 | 5.60 to 5.62 | 1.73 | 0.01 | 0.936 | Zn 82% |
| 170 | 5.80 to 5.81 | 1.98 | 0.01 | 0.931 | Na 92% |
| 171 | 6.15 to 6.16 | 2.63 | 0.01 | 0.923 | Na 93% |
| 172 | 6.43 to 6.44 | 2.58 | 0.01 | 0.916 | Na 93% |
| 173 | 6.63 to 6.63 | 2.60 | 0.01 | 0.911 | Na 94% |
| 174 | 6.76 to 6.76 | 2.27 | 0.01 | 0.908 | Na 94% |
| 175 | 6.81 to 6.81 | 2.16 | 0.01 | 0.907 | Na 94% |
| 176 | 7.15 to 7.16 | 1.65 | 0.01 | 0.898 | Na 97% |
| 177 | 7.30 to 7.30 | 2.05 | 0.02 | 0.894 | Na 96% |
| 178 | 7.31 to 7.31 | 1.93 | 0.02 | 0.893 | Na 96% |
| 179 | 7.53 to 7.54 | 2.18 | 0.01 | 0.887 | Na 95% |
| 180 | 7.64 to 7.64 | 2.07 | 0.00 | 0.884 | Na 96% |

#### Expansion to first order

Warming at a fixed cell builds up a thermal pressure, positive in compression, whose slope with temperature is Σ c·γᵢ/V over the modes, where c is a mode's heat capacity. Letting the cell yield turns that into α = S·Σ c·γ/V. At 300 K, Cv = 2.9233 k per atom and V = 16.739 Å³ per atom, so Cv/V = 2.4112 MPa/K.

| Direction | γ, weighted by heat capacity | Thermal pressure's slope (MPa/K) | α (10⁻⁶/K) |
| --- | --- | --- | --- |
| xx | 2.676 | 6.453 | 15.90 |
| yy | 2.644 | 6.375 | 17.59 |
| zz | 2.795 | 6.740 | 20.07 |
| yz | −0.014 | −0.034 | −2.51 |
| xz | −0.046 | −0.112 | −10.75 |
| xy | 0.163 | 0.394 | 13.79 |

The first three add up to a volume coefficient of 53.6×10⁻⁶/K, and the shears are engineering strains. The tensor's principal values are 8.8, 17.9, 26.9×10⁻⁶/K. Zero-point motion alone swells the static cell by 0.38% in volume. The heat capacity at constant pressure adds T·V·α·C·α, which is 0.1298 k per atom at 300 K.

| T (K) | γ = αBV/Cv | α along a (10⁻⁶/K) | along b | along c | α volume | Volume over the static one (%) | Cp (J/(K mol of atoms)) |
| --- | --- | --- | --- | --- | --- | --- | --- |
| 30 | 2.958 | 4.34 | 5.72 | 8.36 | 18.13 | 0.402 | 7.423 |
| 40 | 2.891 | 6.08 | 8.28 | 11.74 | 25.62 | 0.424 | 10.751 |
| 50 | 2.841 | 7.66 | 10.30 | 14.13 | 31.46 | 0.453 | 13.454 |
| 75 | 2.763 | 10.69 | 13.54 | 17.42 | 40.78 | 0.545 | 18.007 |
| 100 | 2.723 | 12.53 | 15.25 | 18.92 | 45.73 | 0.653 | 20.571 |
| 125 | 2.702 | 13.65 | 16.21 | 19.72 | 48.55 | 0.772 | 22.101 |
| 150 | 2.689 | 14.35 | 16.79 | 20.18 | 50.27 | 0.895 | 23.081 |
| 200 | 2.676 | 15.12 | 17.42 | 20.68 | 52.13 | 1.152 | 24.244 |
| 250 | 2.669 | 15.51 | 17.73 | 20.92 | 53.05 | 1.415 | 24.920 |
| 300 | 2.666 | 15.73 | 17.90 | 21.05 | 53.57 | 1.682 | 25.385 |
| 350 | 2.663 | 15.86 | 18.01 | 21.13 | 53.89 | 1.950 | 25.745 |
| 400 | 2.662 | 15.95 | 18.08 | 21.18 | 54.10 | 2.220 | 26.046 |
| 450 | 2.661 | 16.01 | 18.13 | 21.22 | 54.25 | 2.491 | 26.313 |
| 500 | 2.660 | 16.06 | 18.16 | 21.25 | 54.35 | 2.763 | 26.559 |
| 600 | 2.659 | 16.12 | 18.21 | 21.28 | 54.49 | 3.307 | 27.010 |
| 700 | 2.659 | 16.15 | 18.24 | 21.30 | 54.57 | 3.852 | 27.433 |
| 800 | 2.658 | 16.17 | 18.25 | 21.32 | 54.63 | 4.398 | 27.839 |
| 900 | 2.658 | 16.19 | 18.27 | 21.33 | 54.66 | 4.945 | 28.237 |

Under 30 K the mesh is too coarse for the few modes that count. By 1000 K the strain from warming has passed 1.7% in the mean or 3% in one direction, and a theory of first order gives no value.

#### The quasi-harmonic approximation over volume

At each of these volumes the cell's shape and the atoms were relaxed in the static potential, and the phonons were calculated again. Energies are in meV per atom, the static one being measured from the static minimum.

| Change (%) | Volume (Å³/atom) | Static energy | Static pressure (GPa) | Lowest mode (THz) | Mean (THz) | Phonons' free energy at 0 K | 300 K | 600 K | 900 K | In the fit |
| --- | --- | --- | --- | --- | --- | --- | --- | --- | --- | --- |
| −3.5 | 16.153 | 8.39 | 4.794 | 0.14 | 3.418 | 21.20 | −55.57 | −220.45 | −425.52 | no |
| −2.0 | 16.404 | 2.64 | 2.588 | 0.14 | 3.292 | 20.42 | −58.73 | −226.64 | −434.77 | yes |
| −1.0 | 16.571 | 0.64 | 1.246 | 0.14 | 3.211 | 19.92 | −60.83 | −230.77 | −440.95 | yes |
| 0.0 | 16.739 | 0.00 | 0.000 | 0.13 | 3.132 | 19.43 | −62.95 | −234.94 | −447.17 | yes |
| 1.0 | 16.906 | 0.61 | −1.154 | 0.13 | 3.056 | 18.96 | −65.05 | −239.07 | −453.36 | yes |
| 2.0 | 17.073 | 2.38 | −2.219 | 0.13 | 2.982 | 18.50 | −67.15 | −243.21 | −459.54 | yes |
| 3.5 | 17.324 | 7.01 | −3.654 | 0.12 | 2.877 | 17.85 | −70.28 | −249.38 | −468.77 | yes |
| 5.0 | 17.576 | 13.73 | −4.889 | 0.12 | 2.779 | 17.24 | −73.38 | −255.49 | −477.92 | yes |
| 7.0 | 17.910 | 25.37 | −6.215 | 0.12 | 2.667 | 16.54 | −77.00 | −262.65 | −488.63 | yes |
| 9.5 | 18.329 | 43.42 | −7.551 | 0.11 | 2.536 | 15.73 | −81.74 | −272.02 | −502.66 | yes |

Modes that are imaginary or under 0.1 THz are left out of the sums, and take their entropy with them. So the fit uses the longest run of volumes round the static one in which a real lowest mode keeps a third of its frequency, the share that is left out changes by under 0.05%, the cell relaxed, and the results lie on smooth curves.

The static energy is fitted by a third-order Birch–Murnaghan curve, which gives the calculated pressures within 0.07 GPa, and the phonons' free energy by a parabola, which misses it at 300 K by at most 0.147 meV per atom. Their sum F is least at the equilibrium volume. There B = V·∂²F/∂V², α = (∂s/∂V)/B with s the entropy, and Cp = Cv + T·V·B·α².

| T (K) | Volume (Å³/atom) | B (GPa) | α volume (10⁻⁶/K) | The same to first order | Cp (J/(K mol of atoms)) |
| --- | --- | --- | --- | --- | --- |
| 0 | 16.8009 | 119.9 | 0.0 | 0.0 | 0.000 |
| 50 | 16.8129 | 118.9 | 32.4 | 31.5 | 13.599 |
| 75 | 16.8288 | 118.0 | 42.0 | 40.8 | 18.139 |
| 100 | 16.8476 | 117.0 | 47.3 | 45.7 | 20.687 |
| 125 | 16.8683 | 116.0 | 50.5 | 48.5 | 22.205 |
| 150 | 16.8899 | 114.9 | 52.6 | 50.3 | 23.177 |
| 200 | 16.9356 | 112.8 | 55.3 | 52.1 | 24.334 |
| 250 | 16.9833 | 110.6 | 57.1 | 53.1 | 25.016 |
| 300 | 17.0324 | 108.4 | 58.5 | 53.6 | 25.496 |
| 350 | 17.0829 | 106.3 | 59.8 | 53.9 | 25.880 |
| 400 | 17.1349 | 104.1 | 61.0 | 54.1 | 26.213 |
| 450 | 17.1873 | 101.9 | 62.1 | 54.2 | 26.519 |
| 500 | 17.2412 | 99.7 | 63.3 | 54.4 | 26.811 |
| 600 | 17.3529 | 95.4 | 65.6 | 54.5 | 27.381 |
| 700 | 17.4693 | 91.1 | 68.1 | 54.6 | 27.954 |
| 800 | 17.5911 | 86.7 | 70.7 | 54.6 | 28.548 |
| 900 | 17.7181 | 82.4 | 73.6 | 54.7 | 29.172 |
| 1000 | 17.8519 | 78.1 | 76.7 | none | 29.835 |

#### Error bars

The first-order calculation was repeated with a supercell of 1080 atoms, a mesh of 6×4×4 and strains of ±1.0%. Its lowest mode is 0.21 THz. At 300 K the two runs give the following.

| Run | α along a (10⁻⁶/K) | along b | along c | α volume | γ = αBV/Cv | Static B (GPa) | Cp (J/(K mol of atoms)) | Entropy (J/(K mol of atoms)) |
| --- | --- | --- | --- | --- | --- | --- | --- | --- |
| Main | 15.73 | 17.90 | 21.05 | 53.57 | 2.67 | 119.97 | 25.38 | 45.84 |
| Repeated | 15.66 | 17.80 | 21.23 | 53.58 | 2.67 | 120.08 | 25.39 | 45.84 |

The fit over volume was repeated without an outer volume.

| Fit | B (GPa) | α volume (10⁻⁶/K) |
| --- | --- | --- |
| All volumes | 108.44 | 58.51 |
| Without the smallest | 109.33 | 58.40 |
| Without the largest | 108.38 | 58.53 |

| Value | Source | Arithmetic | Change |
| --- | --- | --- | --- |
| Volume expansion, first order (10⁻⁶/K) | supercell, mesh and strain | 53.58 − 53.57 | 0.01 |
| Volume expansion, first order (10⁻⁶/K) | the two theories | 58.51 − 53.57 | 4.94 |
| Volume expansion, quasi-harmonic over volume (10⁻⁶/K) | the two theories | 53.57 − 58.51 | −4.94 |
| Volume expansion, quasi-harmonic over volume (10⁻⁶/K) | the fit's range | 58.40 − 58.51 | −0.11 |
| Grüneisen parameter, αBV/Cv | supercell, mesh and strain | 2.67 − 2.67 | 0.00 |
| Grüneisen parameter, αBV/Cv | the two theories | 4.94 × 0.0498, which is BV/Cv in 10⁶ K | 0.25 |
| Cp (J/(K mol of atoms)) | supercell, mesh and strain | 25.39 − 25.38 | 0.01 |
| Cp (J/(K mol of atoms)) | the expansion's bar | 2 × 4.94/53.57 × 1.08, which is Cp − Cv | 0.20 |
| Vibrational entropy (J/(K mol of atoms)) | supercell, mesh and strain | 45.84 − 45.84 | 0.00 |
| Static bulk modulus (GPa) | supercell, mesh and strain | 120.08 − 119.97 | 0.11 |
| Bulk modulus, quasi-harmonic over volume (GPa) | the fit's range | 109.33 − 108.44 | 0.89 |

A value's bar is the root of the sum of the squares of its changes, and at least one in the last place that is printed.

### The polymorph's values

| At 300 K | Value | Error bar | The bar covers | Spread among orderings |
| --- | --- | --- | --- | --- |
| Volume expansion, first order (10⁻⁶/K) | 54.3 | ±6.1 | supercell, mesh and strain; the two theories | 0.2 |
| Volume expansion, quasi-harmonic over volume (10⁻⁶/K) | 60.4 | ±6.1 | the two theories; the fit's range | 0.9 |
| Grüneisen parameter, αBV/Cv | 2.73 | ±0.31 | supercell, mesh and strain; the two theories | 0.02 |
| Cp (J/(K mol of atoms)) | 25.41 | ±0.25 | supercell, mesh and strain; the expansion's bar | 0.01 |
| Vibrational entropy (J/(K mol of atoms)) | 45.82 | ±0.01 | supercell, mesh and strain | 0.01 |
| Static bulk modulus (GPa) | 121.2 | ±0.1 | supercell, mesh and strain | 0.4 |
| Bulk modulus, quasi-harmonic over volume (GPa) | 107.9 | ±1.1 | the fit's range | 0.7 |
| Cp (J/(g K)) | 0.164 | ±0.002 | supercell, mesh and strain; the expansion's bar | 0.000 |
| Debye temperature of the hot limit, from the mean square frequency (K) | 219 | not calculated | nothing | 1 |

The linear expansion of ordering F3-106 at 300 K, to first order and in 10⁻⁶/K, is:

| Run | Along a | Along b | Along c | Least principal value | Middle | Greatest |
| --- | --- | --- | --- | --- | --- | --- |
| Main | 16.8 | 17.1 | 22.1 | 10.0 | 16.5 | 27.8 |
| Repeated with other settings | 16.6 | 17.0 | 22.2 | 10.0 | 16.5 | 27.9 |

As a test, six supercells were drawn from the harmonic phonons' own distribution of displacements, with zero-point motion. This is the rms force that the harmonic constants miss in them, as a share of the whole, at the first of 100, 300 and 600 K where it passes 40%. The test's supercell is smaller than the phonons', and has harmonic constants of its own. A large share need not shift an element's mean frequency much.

| T (K) | All atoms of ordering F3-106 | Au | Zn | Hg | Ag | Na | Tl |
| --- | --- | --- | --- | --- | --- | --- | --- |
| 600 | 45% | 46% | 46% | 45% | 43% | 32% | 43% |

| T (K) | All atoms of ordering F3-1 | Na | Zn | Ag | Au | Hg | Tl |
| --- | --- | --- | --- | --- | --- | --- | --- |
| 600 | 47% | 30% | 47% | 41% | 48% | 45% | 38% |

| T (K) | All atoms of ordering F3-298 | Au | Zn | Hg | Ag | Tl | Na |
| --- | --- | --- | --- | --- | --- | --- | --- |
| 600 | 46% | 46% | 45% | 47% | 49% | 46% | 32% |

Each error bar is the weighted mean of the orderings' own. No bar covers anharmonicity beyond the quasi-harmonic level or the functional's error. In ordering F3-106 45% of the rms force at 600 K isn't harmonic, so its values at that temperature and above are rough. In ordering F3-1 47% of the rms force at 600 K isn't harmonic, so its values at that temperature and above are rough. In ordering F3-298 46% of the rms force at 600 K isn't harmonic, so its values at that temperature and above are rough. No separate long-range electric term is added to the phonons, so the splitting of longitudinal from transverse optical modes is missing at Γ and rough near it. Values above room temperature assume that the phase survives. The electrons' heat capacity is left out.

## Thermal conductivity of the lattice of polymorph F3

The phonons here are calculated in the learned interatomic potential that was used for the structure search.

Phonons carry heat in two ways. Each mode travels as a particle until it is scattered, which gives κ = Σ c·v·v·τ/V from its heat capacity c, group velocity v and lifetime τ. Where branches lie closer together than their widths, heat also passes between them like a wave. That second part, the coherence, comes from the terms of the Green–Kubo formula that join two different branches at one wave vector, each weighted by a Lorentzian of their difference in frequency with the sum of their widths. It is negligible in simple crystals, but its share grows with temperature, and it can dominate in large or soft cells. Both need the modes' widths, and so the cubic part of the energy.

Polymorph F3 is an ensemble of orderings. The values are for ordering F3-106 (P1, 60 atoms), ordering F3-1 (P1, 60 atoms) and ordering F3-298 (P1, 60 atoms), which stand for 56%, 36% and 8% of its weight at 300 K, each for itself and for any uncalculated orderings that are assigned to it. Its values are their averages with those weights, scaled to add up to one, at every temperature, and a spread is their weighted standard deviation. Each is a periodic ordering, so disorder within a crystal isn't included.

### Ordering F3-106

The structure (60 atoms in the primitive cell) is at rest in the potential, and its harmonic constants come from a supercell of 2700 atoms.

#### How anharmonic it is

Six supercells were drawn at each temperature from the harmonic phonons' own distribution of displacements, with zero-point motion and without modes under 0.3 THz. The measure is the rms of the force that the harmonic constants miss, over the rms of the whole force. The test's supercell is smaller than the phonons', and has harmonic constants of its own. Perturbation theory is taken here to be rough where that passes 0.4.

| T (K) | All atoms | Au | Zn | Hg | Ag | Na | Tl |
| --- | --- | --- | --- | --- | --- | --- | --- |
| 100 | 0.197 | 0.210 | 0.182 | 0.191 | 0.189 | 0.132 | 0.176 |
| 300 | 0.326 | 0.336 | 0.323 | 0.340 | 0.296 | 0.202 | 0.308 |
| 600 | 0.452 | 0.459 | 0.457 | 0.452 | 0.431 | 0.317 | 0.430 |

#### Third-order force constants

Each atom of the primitive cell was moved by ±0.03 Å along each axis, together with each atom within 5.28 Å of it, in a supercell of 120 atoms. That took 91,872 supercells. From the force F on a third atom, Φ = −[F(+,+) − F(+,−) − F(−,+) + F(−,−)]/(4h²), where h is the step. The constants were kept for the 54,768 ordered sets of three atoms, the first in the primitive cell, that all lie within that range of one another. They should not depend on the order of the three, and averaging over the orders changed them by 1.21%. They should also sum to zero over any one atom, since moving the whole crystal costs nothing. The cut-off breaks that rule slightly, and restoring it changed them by 1.50%.

#### Widths

A mode decays into two others, or merges with one, at a rate given by the golden rule, and its width is that rate over 2π. The sum runs over a mesh of 64 wave vectors, of which 36 are distinct, with tetrahedra for the conservation of energy. Natural isotopes add a width that doesn't depend on temperature. Widths here are full widths in THz, and a lifetime is τ = 1/(2π × width). These are the optical modes at Γ. The rule fails for a mode that is wider than its frequency, and overstates the isotopes' width in a flat branch. No separate long-range electric term is added to the phonons, so the splitting of longitudinal from transverse optical modes is missing at Γ and rough near it.

| Mode | THz | Width at 100 K | 300 K | 600 K | From isotopes | Lifetime at 300 K (ps) |
| --- | --- | --- | --- | --- | --- | --- |
| 4 | 0.96 | 0.0210 | 0.0694 | 0.1402 | 0.0000 | 2.29 |
| 5 | 1.01 | 0.0213 | 0.0695 | 0.1402 | 0.0000 | 2.29 |
| 6 | 1.03 | 0.0221 | 0.0723 | 0.1459 | 0.0000 | 2.20 |
| 7 | 1.07 | 0.0171 | 0.0566 | 0.1144 | 0.0000 | 2.81 |
| 8 | 1.18 | 0.0207 | 0.0690 | 0.1395 | 0.0000 | 2.30 |
| 9 | 1.19 | 0.0188 | 0.0626 | 0.1266 | 0.0000 | 2.54 |
| 10 | 1.22 | 0.0210 | 0.0690 | 0.1392 | 0.0000 | 2.31 |
| 11 | 1.24 | 0.0205 | 0.0680 | 0.1374 | 0.0000 | 2.34 |
| 12 | 1.26 | 0.0218 | 0.0714 | 0.1440 | 0.0000 | 2.23 |
| 13 | 1.29 | 0.0215 | 0.0706 | 0.1425 | 0.0000 | 2.25 |
| 14 | 1.32 | 0.0225 | 0.0745 | 0.1505 | 0.0000 | 2.13 |
| 15 | 1.35 | 0.0212 | 0.0703 | 0.1419 | 0.0000 | 2.26 |
| 16 | 1.35 | 0.0199 | 0.0664 | 0.1341 | 0.0000 | 2.40 |
| 17 | 1.38 | 0.0216 | 0.0713 | 0.1440 | 0.0000 | 2.23 |
| 18 | 1.39 | 0.0180 | 0.0595 | 0.1203 | 0.0000 | 2.67 |
| 19 | 1.39 | 0.0199 | 0.0652 | 0.1315 | 0.0000 | 2.44 |
| 20 | 1.44 | 0.0194 | 0.0643 | 0.1299 | 0.0000 | 2.47 |
| 21 | 1.46 | 0.0198 | 0.0659 | 0.1333 | 0.0000 | 2.41 |
| 22 | 1.48 | 0.0203 | 0.0676 | 0.1366 | 0.0000 | 2.35 |
| 23 | 1.50 | 0.0182 | 0.0607 | 0.1228 | 0.0000 | 2.62 |
| 24 | 1.50 | 0.0220 | 0.0733 | 0.1482 | 0.0000 | 2.17 |
| 25 | 1.52 | 0.0201 | 0.0666 | 0.1345 | 0.0000 | 2.39 |
| 26 | 1.55 | 0.0209 | 0.0691 | 0.1396 | 0.0000 | 2.30 |
| 27 | 1.57 | 0.0193 | 0.0638 | 0.1288 | 0.0000 | 2.49 |
| 28 | 1.57 | 0.0212 | 0.0703 | 0.1421 | 0.0000 | 2.26 |
| 29 | 1.61 | 0.0198 | 0.0654 | 0.1320 | 0.0000 | 2.43 |
| 30 | 1.62 | 0.0213 | 0.0701 | 0.1416 | 0.0000 | 2.27 |
| 31 | 1.63 | 0.0218 | 0.0719 | 0.1450 | 0.0000 | 2.21 |
| 32 | 1.64 | 0.0221 | 0.0730 | 0.1473 | 0.0000 | 2.18 |
| 33 | 1.66 | 0.0224 | 0.0743 | 0.1502 | 0.0000 | 2.14 |
| 34 | 1.67 | 0.0212 | 0.0705 | 0.1424 | 0.0000 | 2.26 |
| 35 | 1.69 | 0.0232 | 0.0771 | 0.1558 | 0.0000 | 2.06 |
| 36 | 1.72 | 0.0220 | 0.0730 | 0.1475 | 0.0000 | 2.18 |
| 37 | 1.73 | 0.0200 | 0.0665 | 0.1344 | 0.0000 | 2.39 |
| 38 | 1.75 | 0.0216 | 0.0721 | 0.1457 | 0.0000 | 2.21 |
| 39 | 1.76 | 0.0217 | 0.0724 | 0.1464 | 0.0000 | 2.20 |
| 40 | 1.78 | 0.0233 | 0.0773 | 0.1561 | 0.0000 | 2.06 |
| 41 | 1.79 | 0.0236 | 0.0785 | 0.1585 | 0.0000 | 2.03 |
| 42 | 1.80 | 0.0208 | 0.0693 | 0.1401 | 0.0000 | 2.30 |
| 43 | 1.81 | 0.0209 | 0.0693 | 0.1400 | 0.0000 | 2.30 |
| 44 | 1.82 | 0.0212 | 0.0703 | 0.1420 | 0.0000 | 2.26 |
| 45 | 1.84 | 0.0211 | 0.0702 | 0.1419 | 0.0000 | 2.27 |
| 46 | 1.86 | 0.0214 | 0.0710 | 0.1435 | 0.0000 | 2.24 |
| 47 | 1.87 | 0.0232 | 0.0771 | 0.1557 | 0.0000 | 2.06 |
| 48 | 1.88 | 0.0246 | 0.0811 | 0.1639 | 0.0000 | 1.96 |
| 49 | 1.89 | 0.0240 | 0.0797 | 0.1610 | 0.0000 | 2.00 |
| 50 | 1.91 | 0.0235 | 0.0782 | 0.1581 | 0.0000 | 2.03 |
| 51 | 1.92 | 0.0231 | 0.0766 | 0.1547 | 0.0000 | 2.08 |
| 52 | 1.92 | 0.0232 | 0.0774 | 0.1565 | 0.0000 | 2.06 |
| 53 | 1.94 | 0.0225 | 0.0752 | 0.1519 | 0.0000 | 2.12 |
| 54 | 1.96 | 0.0235 | 0.0773 | 0.1561 | 0.0000 | 2.06 |
| 55 | 1.97 | 0.0256 | 0.0839 | 0.1693 | 0.0000 | 1.90 |
| 56 | 1.99 | 0.0244 | 0.0804 | 0.1623 | 0.0001 | 1.98 |
| 57 | 2.03 | 0.0239 | 0.0786 | 0.1586 | 0.0000 | 2.03 |
| 58 | 2.05 | 0.0256 | 0.0838 | 0.1691 | 0.0000 | 1.90 |
| 59 | 2.05 | 0.0266 | 0.0877 | 0.1770 | 0.0001 | 1.81 |
| 60 | 2.10 | 0.0286 | 0.0993 | 0.2019 | 0.0000 | 1.60 |
| 61 | 2.12 | 0.0270 | 0.0886 | 0.1787 | 0.0001 | 1.80 |
| 62 | 2.13 | 0.0263 | 0.0853 | 0.1719 | 0.0000 | 1.87 |
| 63 | 2.16 | 0.0263 | 0.0855 | 0.1723 | 0.0001 | 1.86 |
| 64 | 2.18 | 0.0267 | 0.0863 | 0.1739 | 0.0001 | 1.84 |
| 65 | 2.20 | 0.0255 | 0.0824 | 0.1661 | 0.0000 | 1.93 |
| 66 | 2.21 | 0.0279 | 0.0903 | 0.1819 | 0.0001 | 1.76 |
| 67 | 2.24 | 0.0280 | 0.0903 | 0.1820 | 0.0000 | 1.76 |
| 68 | 2.26 | 0.0273 | 0.0883 | 0.1779 | 0.0001 | 1.80 |
| 69 | 2.27 | 0.0281 | 0.0906 | 0.1825 | 0.0000 | 1.76 |
| 70 | 2.29 | 0.0296 | 0.0948 | 0.1909 | 0.0001 | 1.68 |
| 71 | 2.31 | 0.0316 | 0.1014 | 0.2042 | 0.0001 | 1.57 |
| 72 | 2.33 | 0.0272 | 0.0870 | 0.1752 | 0.0000 | 1.83 |
| 73 | 2.33 | 0.0316 | 0.1011 | 0.2035 | 0.0001 | 1.57 |
| 74 | 2.36 | 0.0307 | 0.0983 | 0.1979 | 0.0001 | 1.62 |
| 75 | 2.38 | 0.0295 | 0.0934 | 0.1878 | 0.0001 | 1.70 |
| 76 | 2.43 | 0.0343 | 0.1084 | 0.2180 | 0.0001 | 1.47 |
| 77 | 2.43 | 0.0304 | 0.0966 | 0.1943 | 0.0001 | 1.65 |
| 78 | 2.48 | 0.0262 | 0.0846 | 0.1705 | 0.0000 | 1.88 |
| 79 | 2.50 | 0.0273 | 0.0885 | 0.1784 | 0.0000 | 1.80 |
| 80 | 2.51 | 0.0272 | 0.0872 | 0.1757 | 0.0000 | 1.82 |
| 81 | 2.53 | 0.0342 | 0.1065 | 0.2139 | 0.0001 | 1.49 |
| 82 | 2.55 | 0.0337 | 0.1071 | 0.2156 | 0.0001 | 1.48 |
| 83 | 2.57 | 0.0404 | 0.1262 | 0.2534 | 0.0002 | 1.26 |
| 84 | 2.58 | 0.0328 | 0.1028 | 0.2067 | 0.0001 | 1.55 |
| 85 | 2.60 | 0.0355 | 0.1111 | 0.2233 | 0.0001 | 1.43 |
| 86 | 2.64 | 0.0361 | 0.1136 | 0.2283 | 0.0001 | 1.40 |
| 87 | 2.65 | 0.0406 | 0.1262 | 0.2534 | 0.0001 | 1.26 |
| 88 | 2.66 | 0.0296 | 0.0934 | 0.1879 | 0.0001 | 1.70 |
| 89 | 2.70 | 0.0379 | 0.1181 | 0.2372 | 0.0001 | 1.35 |
| 90 | 2.72 | 0.0434 | 0.1345 | 0.2699 | 0.0000 | 1.18 |
| 91 | 2.74 | 0.0424 | 0.1305 | 0.2619 | 0.0001 | 1.22 |
| 92 | 2.75 | 0.0353 | 0.1090 | 0.2186 | 0.0001 | 1.46 |
| 93 | 2.77 | 0.0462 | 0.1438 | 0.2887 | 0.0001 | 1.11 |
| 94 | 2.81 | 0.0456 | 0.1410 | 0.2830 | 0.0002 | 1.13 |
| 95 | 2.82 | 0.0486 | 0.1496 | 0.3002 | 0.0001 | 1.06 |
| 96 | 2.85 | 0.0446 | 0.1377 | 0.2763 | 0.0002 | 1.15 |
| 97 | 2.87 | 0.0487 | 0.1502 | 0.3014 | 0.0001 | 1.06 |
| 98 | 2.92 | 0.0519 | 0.1584 | 0.3174 | 0.0001 | 1.00 |
| 99 | 2.95 | 0.0515 | 0.1585 | 0.3180 | 0.0001 | 1.00 |
| 100 | 3.00 | 0.0544 | 0.1657 | 0.3320 | 0.0001 | 0.960 |
| 101 | 3.04 | 0.0545 | 0.1656 | 0.3317 | 0.0001 | 0.960 |
| 102 | 3.05 | 0.0603 | 0.1823 | 0.3649 | 0.0001 | 0.873 |
| 103 | 3.06 | 0.0535 | 0.1606 | 0.3213 | 0.0001 | 0.991 |
| 104 | 3.08 | 0.0610 | 0.1846 | 0.3697 | 0.0001 | 0.861 |
| 105 | 3.11 | 0.0607 | 0.1816 | 0.3632 | 0.0003 | 0.875 |
| 106 | 3.13 | 0.0611 | 0.1834 | 0.3670 | 0.0002 | 0.867 |
| 107 | 3.18 | 0.0721 | 0.2160 | 0.4322 | 0.0001 | 0.736 |
| 108 | 3.19 | 0.0644 | 0.1930 | 0.3861 | 0.0002 | 0.824 |
| 109 | 3.20 | 0.0757 | 0.2273 | 0.4548 | 0.0001 | 0.700 |
| 110 | 3.24 | 0.0674 | 0.2013 | 0.4026 | 0.0002 | 0.790 |
| 111 | 3.25 | 0.0757 | 0.2267 | 0.4535 | 0.0002 | 0.701 |
| 112 | 3.31 | 0.0790 | 0.2350 | 0.4698 | 0.0002 | 0.677 |
| 113 | 3.33 | 0.0881 | 0.2632 | 0.5263 | 0.0005 | 0.604 |
| 114 | 3.36 | 0.0831 | 0.2463 | 0.4921 | 0.0003 | 0.646 |
| 115 | 3.38 | 0.0972 | 0.2899 | 0.5798 | 0.0004 | 0.548 |
| 116 | 3.42 | 0.0930 | 0.2759 | 0.5513 | 0.0005 | 0.576 |
| 117 | 3.44 | 0.0801 | 0.2374 | 0.4743 | 0.0002 | 0.670 |
| 118 | 3.48 | 0.0905 | 0.2679 | 0.5353 | 0.0005 | 0.593 |
| 119 | 3.51 | 0.0927 | 0.2739 | 0.5472 | 0.0004 | 0.580 |
| 120 | 3.56 | 0.0948 | 0.2782 | 0.5554 | 0.0002 | 0.572 |
| 121 | 3.61 | 0.0980 | 0.2880 | 0.5751 | 0.0004 | 0.552 |
| 122 | 3.62 | 0.0929 | 0.2731 | 0.5453 | 0.0002 | 0.582 |
| 123 | 3.65 | 0.0902 | 0.2655 | 0.5303 | 0.0029 | 0.593 |
| 124 | 3.67 | 0.0979 | 0.2844 | 0.5672 | 0.0002 | 0.559 |
| 125 | 3.70 | 0.0945 | 0.2752 | 0.5489 | 0.0002 | 0.578 |
| 126 | 3.75 | 0.0862 | 0.2507 | 0.4999 | 0.0004 | 0.634 |
| 127 | 3.85 | 0.0994 | 0.2906 | 0.5798 | 0.0015 | 0.545 |
| 128 | 3.86 | 0.1173 | 0.3657 | 0.7346 | 0.0124 | 0.421 |
| 129 | 3.91 | 0.1017 | 0.2976 | 0.5940 | 0.0020 | 0.531 |
| 130 | 3.92 | 0.1305 | 0.4049 | 0.8128 | 0.0057 | 0.388 |
| 131 | 3.98 | 0.0949 | 0.2718 | 0.5411 | 0.0031 | 0.579 |
| 132 | 4.00 | 0.0929 | 0.2656 | 0.5287 | 0.0041 | 0.590 |
| 133 | 4.20 | 0.0821 | 0.2339 | 0.4655 | 0.0045 | 0.668 |
| 134 | 4.30 | 0.0873 | 0.2512 | 0.5005 | 0.0032 | 0.626 |
| 135 | 4.32 | 0.0877 | 0.2519 | 0.5016 | 0.0045 | 0.621 |
| 136 | 4.35 | 0.0886 | 0.2555 | 0.5091 | 0.0120 | 0.595 |
| 137 | 4.39 | 0.0904 | 0.2609 | 0.5199 | 0.0082 | 0.591 |
| 138 | 4.43 | 0.0867 | 0.2490 | 0.4959 | 0.0086 | 0.618 |
| 139 | 4.43 | 0.0924 | 0.2655 | 0.5288 | 0.0057 | 0.587 |
| 140 | 4.44 | 0.0863 | 0.2483 | 0.4945 | 0.0064 | 0.625 |
| 141 | 4.50 | 0.0784 | 0.2229 | 0.4436 | 0.0138 | 0.672 |
| 142 | 4.60 | 0.0900 | 0.2551 | 0.5074 | 0.0103 | 0.600 |
| 143 | 4.66 | 0.0843 | 0.2376 | 0.4724 | 0.0204 | 0.617 |
| 144 | 4.70 | 0.0857 | 0.2403 | 0.4774 | 0.0278 | 0.594 |
| 145 | 4.79 | 0.0659 | 0.1848 | 0.3671 | 0.0665 | 0.633 |
| 146 | 4.80 | 0.0632 | 0.1769 | 0.3515 | 0.0186 | 0.814 |
| 147 | 4.82 | 0.0618 | 0.1726 | 0.3428 | 0.0066 | 0.888 |
| 148 | 4.89 | 0.0806 | 0.2242 | 0.4451 | 0.0287 | 0.629 |
| 149 | 4.91 | 0.0748 | 0.2079 | 0.4126 | 0.0236 | 0.688 |
| 150 | 4.96 | 0.0659 | 0.1827 | 0.3626 | 0.0244 | 0.768 |
| 151 | 5.00 | 0.0686 | 0.1903 | 0.3776 | 0.0156 | 0.773 |
| 152 | 5.03 | 0.0721 | 0.1995 | 0.3958 | 0.0442 | 0.653 |
| 153 | 5.04 | 0.0684 | 0.1893 | 0.3755 | 0.0176 | 0.769 |
| 154 | 5.06 | 0.0747 | 0.2065 | 0.4097 | 0.0160 | 0.715 |
| 155 | 5.10 | 0.0680 | 0.1880 | 0.3728 | 0.0059 | 0.821 |
| 156 | 5.11 | 0.0759 | 0.2094 | 0.4152 | 0.0262 | 0.676 |
| 157 | 5.12 | 0.0728 | 0.2015 | 0.3998 | 0.0709 | 0.584 |
| 158 | 5.17 | 0.0677 | 0.1867 | 0.3703 | 0.0894 | 0.576 |
| 159 | 5.19 | 0.0753 | 0.2071 | 0.4105 | 0.0313 | 0.668 |
| 160 | 5.22 | 0.0754 | 0.2077 | 0.4118 | 0.0022 | 0.758 |
| 161 | 5.25 | 0.0859 | 0.2365 | 0.4690 | 0.1166 | 0.451 |
| 162 | 5.31 | 0.0962 | 0.2649 | 0.5251 | 0.0620 | 0.487 |
| 163 | 5.33 | 0.0893 | 0.2461 | 0.4880 | 0.0000 | 0.647 |
| 164 | 5.36 | 0.0913 | 0.2519 | 0.4995 | 0.0204 | 0.584 |
| 165 | 5.38 | 0.0937 | 0.2575 | 0.5104 | 0.0578 | 0.505 |
| 166 | 5.45 | 0.0976 | 0.2682 | 0.5315 | 0.0092 | 0.574 |
| 167 | 5.46 | 0.0627 | 0.2056 | 0.4156 | 0.0117 | 0.732 |
| 168 | 5.51 | 0.0688 | 0.1917 | 0.3806 | 0.0701 | 0.608 |
| 169 | 5.53 | 0.0958 | 0.2629 | 0.5209 | 0.0000 | 0.605 |
| 170 | 6.47 | 0.0313 | 0.0939 | 0.1880 | 0.0000 | 1.69 |
| 171 | 6.58 | 0.0214 | 0.0672 | 0.1351 | 0.0002 | 2.36 |
| 172 | 6.70 | 0.0115 | 0.0343 | 0.0687 | 0.0001 | 4.63 |
| 173 | 6.80 | 0.0423 | 0.1179 | 0.2341 | 0.0000 | 1.35 |
| 174 | 6.95 | 0.0139 | 0.0382 | 0.0757 | 0.0001 | 4.16 |
| 175 | 7.04 | 0.0137 | 0.0374 | 0.0740 | 0.0000 | 4.26 |
| 176 | 7.27 | 0.0098 | 0.0271 | 0.0538 | 0.0007 | 5.71 |
| 177 | 7.31 | 0.0393 | 0.1043 | 0.2058 | 0.0002 | 1.52 |
| 178 | 7.45 | 0.0191 | 0.0526 | 0.1042 | 0.0015 | 2.94 |
| 179 | 7.54 | 0.0120 | 0.0329 | 0.0652 | 0.0000 | 4.84 |
| 180 | 7.55 | 0.0694 | 0.1822 | 0.3592 | 0.0004 | 0.872 |

Over the whole mesh at 300 K, with the branches numbered by frequency and the means weighted by heat capacity:

| Branch | Mean THz | Heat capacity (kJ/(m³ K)) | Mean speed (km/s) | Mean width (THz) | Particle conductivity (mW/(m K)) |
| --- | --- | --- | --- | --- | --- |
| 1 | 0.55 | 13.5 | 1.132 | 0.0283 | 51.6 |
| 2 | 0.65 | 13.5 | 1.023 | 0.0296 | 44.6 |
| 3 | 0.79 | 13.5 | 0.866 | 0.0412 | 38.1 |
| 4 | 0.88 | 13.7 | 0.686 | 0.0453 | 17.4 |
| 5 | 0.97 | 13.7 | 0.668 | 0.0525 | 11.7 |
| 6 | 1.04 | 13.7 | 0.471 | 0.0563 | 3.7 |
| 7 | 1.08 | 13.7 | 0.502 | 0.0557 | 5.2 |
| 8 | 1.12 | 13.7 | 0.501 | 0.0580 | 5.5 |
| 9 | 1.17 | 13.7 | 0.381 | 0.0598 | 2.6 |
| 10 | 1.20 | 13.7 | 0.321 | 0.0630 | 1.7 |
| 11 | 1.24 | 13.7 | 0.271 | 0.0644 | 1.2 |
| 12 | 1.27 | 13.7 | 0.290 | 0.0657 | 1.7 |
| 13 | 1.30 | 13.7 | 0.263 | 0.0662 | 1.0 |
| 14 | 1.32 | 13.7 | 0.214 | 0.0681 | 0.7 |
| 15 | 1.35 | 13.7 | 0.248 | 0.0687 | 0.9 |
| 16 | 1.37 | 13.7 | 0.219 | 0.0689 | 0.7 |
| 17 | 1.40 | 13.7 | 0.199 | 0.0687 | 0.6 |
| 18 | 1.42 | 13.7 | 0.221 | 0.0681 | 0.7 |
| 19 | 1.44 | 13.7 | 0.194 | 0.0681 | 0.8 |
| 20 | 1.46 | 13.7 | 0.157 | 0.0699 | 0.4 |
| 21 | 1.48 | 13.7 | 0.181 | 0.0701 | 0.5 |
| 22 | 1.50 | 13.7 | 0.187 | 0.0692 | 0.5 |
| 23 | 1.52 | 13.7 | 0.154 | 0.0695 | 0.3 |
| 24 | 1.54 | 13.7 | 0.189 | 0.0704 | 0.6 |
| 25 | 1.56 | 13.7 | 0.178 | 0.0694 | 0.5 |
| 26 | 1.58 | 13.7 | 0.148 | 0.0697 | 0.3 |
| 27 | 1.59 | 13.7 | 0.165 | 0.0697 | 0.4 |
| 28 | 1.60 | 13.7 | 0.187 | 0.0698 | 0.5 |
| 29 | 1.62 | 13.7 | 0.162 | 0.0690 | 0.4 |
| 30 | 1.64 | 13.7 | 0.162 | 0.0700 | 0.4 |
| 31 | 1.65 | 13.7 | 0.179 | 0.0704 | 0.5 |
| 32 | 1.67 | 13.7 | 0.142 | 0.0699 | 0.3 |
| 33 | 1.68 | 13.7 | 0.150 | 0.0714 | 0.3 |
| 34 | 1.70 | 13.7 | 0.133 | 0.0704 | 0.2 |
| 35 | 1.71 | 13.7 | 0.143 | 0.0714 | 0.3 |
| 36 | 1.73 | 13.7 | 0.137 | 0.0711 | 0.3 |
| 37 | 1.74 | 13.7 | 0.143 | 0.0721 | 0.3 |
| 38 | 1.75 | 13.7 | 0.141 | 0.0724 | 0.3 |
| 39 | 1.77 | 13.7 | 0.159 | 0.0721 | 0.3 |
| 40 | 1.78 | 13.7 | 0.153 | 0.0735 | 0.3 |
| 41 | 1.79 | 13.7 | 0.139 | 0.0734 | 0.3 |
| 42 | 1.81 | 13.7 | 0.138 | 0.0731 | 0.2 |
| 43 | 1.82 | 13.7 | 0.135 | 0.0746 | 0.2 |
| 44 | 1.84 | 13.7 | 0.136 | 0.0742 | 0.3 |
| 45 | 1.85 | 13.7 | 0.102 | 0.0753 | 0.2 |
| 46 | 1.86 | 13.7 | 0.131 | 0.0752 | 0.2 |
| 47 | 1.88 | 13.7 | 0.114 | 0.0750 | 0.2 |
| 48 | 1.89 | 13.7 | 0.138 | 0.0755 | 0.2 |
| 49 | 1.90 | 13.7 | 0.130 | 0.0758 | 0.2 |
| 50 | 1.92 | 13.7 | 0.119 | 0.0749 | 0.2 |
| 51 | 1.93 | 13.7 | 0.125 | 0.0768 | 0.2 |
| 52 | 1.95 | 13.7 | 0.143 | 0.0763 | 0.3 |
| 53 | 1.96 | 13.7 | 0.132 | 0.0778 | 0.2 |
| 54 | 1.98 | 13.7 | 0.132 | 0.0781 | 0.2 |
| 55 | 2.00 | 13.7 | 0.139 | 0.0804 | 0.2 |
| 56 | 2.01 | 13.6 | 0.131 | 0.0792 | 0.2 |
| 57 | 2.03 | 13.6 | 0.123 | 0.0801 | 0.2 |
| 58 | 2.05 | 13.6 | 0.137 | 0.0814 | 0.2 |
| 59 | 2.07 | 13.6 | 0.142 | 0.0825 | 0.3 |
| 60 | 2.08 | 13.6 | 0.144 | 0.0833 | 0.2 |
| 61 | 2.10 | 13.6 | 0.142 | 0.0844 | 0.2 |
| 62 | 2.12 | 13.6 | 0.136 | 0.0837 | 0.2 |
| 63 | 2.13 | 13.6 | 0.137 | 0.0838 | 0.2 |
| 64 | 2.15 | 13.6 | 0.144 | 0.0841 | 0.2 |
| 65 | 2.17 | 13.6 | 0.144 | 0.0855 | 0.2 |
| 66 | 2.18 | 13.6 | 0.164 | 0.0860 | 0.3 |
| 67 | 2.20 | 13.6 | 0.147 | 0.0876 | 0.3 |
| 68 | 2.22 | 13.6 | 0.141 | 0.0880 | 0.2 |
| 69 | 2.24 | 13.6 | 0.154 | 0.0887 | 0.3 |
| 70 | 2.26 | 13.6 | 0.158 | 0.0884 | 0.3 |
| 71 | 2.28 | 13.6 | 0.155 | 0.0901 | 0.3 |
| 72 | 2.30 | 13.6 | 0.142 | 0.0923 | 0.2 |
| 73 | 2.32 | 13.6 | 0.117 | 0.0933 | 0.2 |
| 74 | 2.34 | 13.6 | 0.163 | 0.0920 | 0.3 |
| 75 | 2.36 | 13.6 | 0.163 | 0.0941 | 0.3 |
| 76 | 2.38 | 13.6 | 0.187 | 0.0939 | 0.4 |
| 77 | 2.41 | 13.6 | 0.157 | 0.0954 | 0.3 |
| 78 | 2.43 | 13.6 | 0.169 | 0.0965 | 0.3 |
| 79 | 2.45 | 13.6 | 0.172 | 0.0971 | 0.3 |
| 80 | 2.47 | 13.6 | 0.132 | 0.1000 | 0.2 |
| 81 | 2.50 | 13.6 | 0.161 | 0.1006 | 0.3 |
| 82 | 2.52 | 13.6 | 0.153 | 0.1025 | 0.2 |
| 83 | 2.54 | 13.6 | 0.149 | 0.1067 | 0.2 |
| 84 | 2.56 | 13.6 | 0.145 | 0.1080 | 0.2 |
| 85 | 2.59 | 13.6 | 0.166 | 0.1071 | 0.3 |
| 86 | 2.61 | 13.6 | 0.150 | 0.1128 | 0.2 |
| 87 | 2.63 | 13.6 | 0.127 | 0.1173 | 0.1 |
| 88 | 2.66 | 13.6 | 0.153 | 0.1184 | 0.2 |
| 89 | 2.68 | 13.6 | 0.112 | 0.1177 | 0.1 |
| 90 | 2.70 | 13.6 | 0.153 | 0.1222 | 0.2 |
| 91 | 2.73 | 13.6 | 0.127 | 0.1272 | 0.1 |
| 92 | 2.76 | 13.5 | 0.132 | 0.1296 | 0.1 |
| 93 | 2.78 | 13.5 | 0.148 | 0.1366 | 0.2 |
| 94 | 2.81 | 13.5 | 0.110 | 0.1396 | 0.1 |
| 95 | 2.83 | 13.5 | 0.125 | 0.1427 | 0.1 |
| 96 | 2.86 | 13.5 | 0.125 | 0.1482 | 0.1 |
| 97 | 2.89 | 13.5 | 0.133 | 0.1515 | 0.1 |
| 98 | 2.91 | 13.5 | 0.155 | 0.1564 | 0.2 |
| 99 | 2.94 | 13.5 | 0.155 | 0.1614 | 0.1 |
| 100 | 2.97 | 13.5 | 0.180 | 0.1650 | 0.2 |
| 101 | 3.00 | 13.5 | 0.162 | 0.1738 | 0.2 |
| 102 | 3.02 | 13.5 | 0.169 | 0.1749 | 0.2 |
| 103 | 3.05 | 13.5 | 0.158 | 0.1841 | 0.1 |
| 104 | 3.08 | 13.5 | 0.164 | 0.1838 | 0.1 |
| 105 | 3.11 | 13.5 | 0.135 | 0.1914 | 0.1 |
| 106 | 3.13 | 13.5 | 0.145 | 0.1989 | 0.1 |
| 107 | 3.16 | 13.5 | 0.144 | 0.2089 | 0.1 |
| 108 | 3.19 | 13.5 | 0.154 | 0.2121 | 0.1 |
| 109 | 3.22 | 13.5 | 0.157 | 0.2233 | 0.1 |
| 110 | 3.25 | 13.5 | 0.166 | 0.2299 | 0.1 |
| 111 | 3.28 | 13.5 | 0.152 | 0.2367 | 0.1 |
| 112 | 3.31 | 13.5 | 0.163 | 0.2531 | 0.1 |
| 113 | 3.34 | 13.4 | 0.132 | 0.2517 | 0.1 |
| 114 | 3.37 | 13.4 | 0.137 | 0.2625 | 0.1 |
| 115 | 3.40 | 13.4 | 0.142 | 0.2671 | 0.1 |
| 116 | 3.42 | 13.4 | 0.125 | 0.2709 | 0.1 |
| 117 | 3.45 | 13.4 | 0.155 | 0.2703 | 0.1 |
| 118 | 3.48 | 13.4 | 0.143 | 0.2683 | 0.1 |
| 119 | 3.51 | 13.4 | 0.109 | 0.2753 | 0.0 |
| 120 | 3.54 | 13.4 | 0.117 | 0.2752 | 0.0 |
| 121 | 3.57 | 13.4 | 0.127 | 0.2810 | 0.1 |
| 122 | 3.61 | 13.4 | 0.126 | 0.2872 | 0.1 |
| 123 | 3.65 | 13.4 | 0.103 | 0.2776 | 0.0 |
| 124 | 3.69 | 13.4 | 0.109 | 0.2753 | 0.0 |
| 125 | 3.73 | 13.4 | 0.162 | 0.2835 | 0.1 |
| 126 | 3.81 | 13.4 | 0.108 | 0.2988 | 0.0 |
| 127 | 3.86 | 13.3 | 0.125 | 0.3099 | 0.1 |
| 128 | 3.90 | 13.3 | 0.176 | 0.3066 | 0.1 |
| 129 | 3.93 | 13.3 | 0.170 | 0.2970 | 0.1 |
| 130 | 3.97 | 13.3 | 0.174 | 0.3042 | 0.1 |
| 131 | 4.00 | 13.3 | 0.242 | 0.3016 | 0.2 |
| 132 | 4.03 | 13.3 | 0.166 | 0.2906 | 0.1 |
| 133 | 4.16 | 13.3 | 0.486 | 0.2775 | 0.8 |
| 134 | 4.21 | 13.3 | 0.439 | 0.2708 | 0.7 |
| 135 | 4.27 | 13.2 | 0.431 | 0.2563 | 0.7 |
| 136 | 4.34 | 13.2 | 0.101 | 0.2490 | 0.1 |
| 137 | 4.41 | 13.2 | 0.159 | 0.2794 | 0.1 |
| 138 | 4.45 | 13.2 | 0.170 | 0.2662 | 0.1 |
| 139 | 4.48 | 13.2 | 0.185 | 0.2626 | 0.1 |
| 140 | 4.52 | 13.2 | 0.265 | 0.2483 | 0.4 |
| 141 | 4.57 | 13.2 | 0.357 | 0.2403 | 0.6 |
| 142 | 4.63 | 13.2 | 0.249 | 0.2516 | 0.3 |
| 143 | 4.67 | 13.1 | 0.267 | 0.2400 | 0.4 |
| 144 | 4.71 | 13.1 | 0.157 | 0.2531 | 0.1 |
| 145 | 4.76 | 13.1 | 0.080 | 0.2345 | 0.0 |
| 146 | 4.78 | 13.1 | 0.059 | 0.2419 | 0.0 |
| 147 | 4.81 | 13.1 | 0.084 | 0.2157 | 0.0 |
| 148 | 4.87 | 13.1 | 0.258 | 0.2174 | 0.3 |
| 149 | 4.90 | 13.1 | 0.304 | 0.2123 | 0.5 |
| 150 | 4.93 | 13.1 | 0.232 | 0.2056 | 0.3 |
| 151 | 4.98 | 13.1 | 0.177 | 0.2201 | 0.2 |
| 152 | 5.00 | 13.1 | 0.070 | 0.2309 | 0.0 |
| 153 | 5.02 | 13.1 | 0.123 | 0.2244 | 0.1 |
| 154 | 5.05 | 13.0 | 0.140 | 0.2209 | 0.1 |
| 155 | 5.09 | 13.0 | 0.099 | 0.2387 | 0.0 |
| 156 | 5.12 | 13.0 | 0.063 | 0.3094 | 0.0 |
| 157 | 5.15 | 13.0 | 0.053 | 0.2814 | 0.0 |
| 158 | 5.17 | 13.0 | 0.121 | 0.2525 | 0.1 |
| 159 | 5.20 | 13.0 | 0.107 | 0.2556 | 0.0 |
| 160 | 5.25 | 13.0 | 0.104 | 0.3043 | 0.0 |
| 161 | 5.27 | 13.0 | 0.116 | 0.2924 | 0.1 |
| 162 | 5.31 | 13.0 | 0.067 | 0.3145 | 0.0 |
| 163 | 5.34 | 13.0 | 0.040 | 0.3652 | 0.0 |
| 164 | 5.37 | 13.0 | 0.117 | 0.2924 | 0.1 |
| 165 | 5.39 | 12.9 | 0.070 | 0.2964 | 0.0 |
| 166 | 5.44 | 12.9 | 0.032 | 0.4646 | 0.0 |
| 167 | 5.46 | 12.9 | 0.029 | 0.2622 | 0.0 |
| 168 | 5.49 | 12.9 | 0.106 | 0.2593 | 0.0 |
| 169 | 5.51 | 12.9 | 0.076 | 0.3244 | 0.0 |
| 170 | 6.46 | 12.6 | 0.009 | 0.0926 | 0.0 |
| 171 | 6.58 | 12.6 | 0.004 | 0.0671 | 0.0 |
| 172 | 6.70 | 12.5 | 0.006 | 0.0345 | 0.0 |
| 173 | 6.80 | 12.5 | 0.008 | 0.1174 | 0.0 |
| 174 | 6.95 | 12.4 | 0.006 | 0.0389 | 0.0 |
| 175 | 7.04 | 12.4 | 0.005 | 0.0423 | 0.0 |
| 176 | 7.27 | 12.3 | 0.005 | 0.0285 | 0.0 |
| 177 | 7.31 | 12.3 | 0.005 | 0.1074 | 0.0 |
| 178 | 7.45 | 12.2 | 0.004 | 0.0536 | 0.0 |
| 179 | 7.54 | 12.2 | 0.004 | 0.0366 | 0.0 |
| 180 | 7.55 | 12.2 | 0.005 | 0.1753 | 0.0 |

The heat capacity comes to 2.41 MJ/(m³ K), and the last column to 0.221 W/(m K). The mean mode moves at 0.18 km/s and has a width of 0.15 THz, against a mean spacing between branches of 7.56/180 = 0.042 THz. Weighted by the particle conductivity, the median speed is 1.35 km/s, the median lifetime 5.9 ps and the median mean free path 7.8 nm.

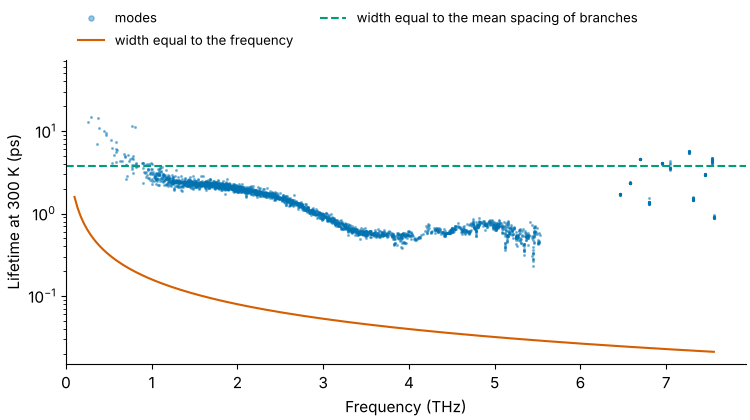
The lifetimes at 300 K of 2,500 modes of ordering F3-106, picked at random from the mesh's distinct wave vectors. Modes below the dashed line overlap their neighbours, as do some above it where branches crowd. Below the solid line a mode would hardly oscillate, and none of those drawn lies there.

#### The conductivity

Conductivities are in W/(m K). x, y and z are the Cartesian axes in which the conventional cell's unit vectors are a = (−1.000, −0.003, 0.005), b = (−0.194, −0.048, −0.980), c = (−0.265, −0.964, 0.004).

| T (K) | xx | yy | zz | yz | xz | xy | Mean as particles | Mean between branches | Mean in total | Width ÷ frequency, capped at 100%, mean by heat capacity |
| --- | --- | --- | --- | --- | --- | --- | --- | --- | --- | --- |
| 50 | 1.932 | 1.908 | 1.859 | −0.141 | −0.078 | 0.135 | 1.706 | 0.194 | 1.900 | 0.7% |
| 100 | 1.053 | 1.019 | 1.007 | −0.112 | −0.080 | 0.116 | 0.706 | 0.321 | 1.026 | 1.6% |
| 150 | 0.826 | 0.795 | 0.793 | −0.097 | −0.074 | 0.101 | 0.452 | 0.353 | 0.805 | 2.4% |
| 200 | 0.712 | 0.685 | 0.688 | −0.085 | −0.067 | 0.089 | 0.334 | 0.360 | 0.695 | 3.2% |
| 300 | 0.590 | 0.569 | 0.575 | −0.068 | −0.054 | 0.070 | 0.221 | 0.357 | 0.578 | 4.8% |
| 400 | 0.522 | 0.506 | 0.512 | −0.056 | −0.045 | 0.057 | 0.165 | 0.349 | 0.514 | 6.3% |
| 500 | 0.477 | 0.465 | 0.471 | −0.047 | −0.038 | 0.048 | 0.132 | 0.339 | 0.471 | 7.9% |
| 600 | 0.445 | 0.435 | 0.440 | −0.040 | −0.033 | 0.041 | 0.110 | 0.330 | 0.440 | 9.5% |
| 750 | 0.410 | 0.403 | 0.407 | −0.033 | −0.027 | 0.033 | 0.088 | 0.319 | 0.406 | 11.9% |
| 900 | 0.384 | 0.379 | 0.382 | −0.027 | −0.022 | 0.027 | 0.073 | 0.308 | 0.382 | 14.3% |

At 300 K the principal values are 0.500, 0.528 and 0.707, and the terms between branches give 62% of the mean. From 300 to 600 K the mean goes as T to the power −0.39, where particles with a classical heat capacity would give −1. The value at 50 K hangs on few modes, and is the least sure.

With the heat capacity C, the mean conductivity gives the diffusivity κ/C, which sets how fast a change of temperature spreads, and the effusivity √(κC), which sets how much heat a surface takes up.

| T (K) | κ (W/(m K)) | C (MJ/(m³ K)) | Diffusivity (mm²/s) | Effusivity (W √s/(m² K)) |
| --- | --- | --- | --- | --- |
| 100 | 1.03 | 2.01 | 0.509 | 1440 |
| 300 | 0.578 | 2.41 | 0.240 | 1180 |
| 600 | 0.440 | 2.46 | 0.179 | 1040 |

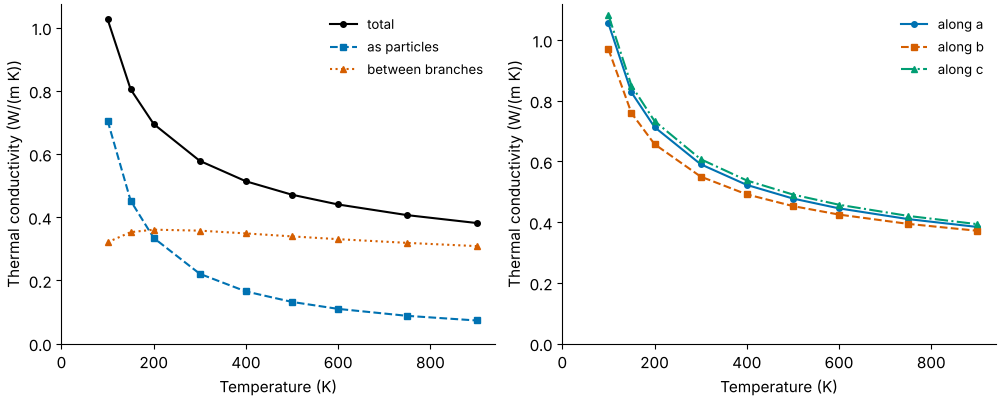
The lattice's thermal conductivity of ordering F3-106, from the first run (on a mesh, with Lorentzian lines), as the mean over directions with its two parts (left), and in total along the conventional cell's axes (right).

#### Which phonons carry it

| Frequency (THz) | Particle conductivity at 300 K (mW/(m K)) |
| --- | --- |
| 0.00 to 0.38 | 20.7 |
| 0.38 to 0.76 | 75.3 |
| 0.76 to 1.13 | 81.5 |
| 1.13 to 1.51 | 14.0 |
| 1.51 to 1.89 | 8.3 |
| 1.89 to 2.27 | 5.3 |
| 2.27 to 2.64 | 4.3 |
| 2.64 to 3.02 | 2.1 |
| 3.02 to 3.40 | 1.3 |
| 3.40 to 3.78 | 0.6 |
| 3.78 to 4.16 | 1.2 |
| 4.16 to 4.53 | 2.5 |
| 4.53 to 4.91 | 2.3 |
| 4.91 to 5.29 | 1.0 |
| 5.29 to 5.67 | 0.2 |
| 5.67 to 6.05 | 0.0 |
| 6.05 to 6.42 | 0.0 |
| 6.42 to 6.80 | 0.0 |
| 6.80 to 7.18 | 0.0 |
| 7.18 to 7.56 | 0.0 |

| Mean free path up to (nm) | Share of the particle conductivity |
| --- | --- |
| 0.12 | 0.7% |
| 0.24 | 2.9% |
| 0.48 | 9.2% |
| 0.96 | 15.6% |
| 1.9 | 21.7% |
| 3.9 | 32.3% |
| 7.7 | 48.9% |
| 15 | 69.4% |
| 31 | 88.0% |

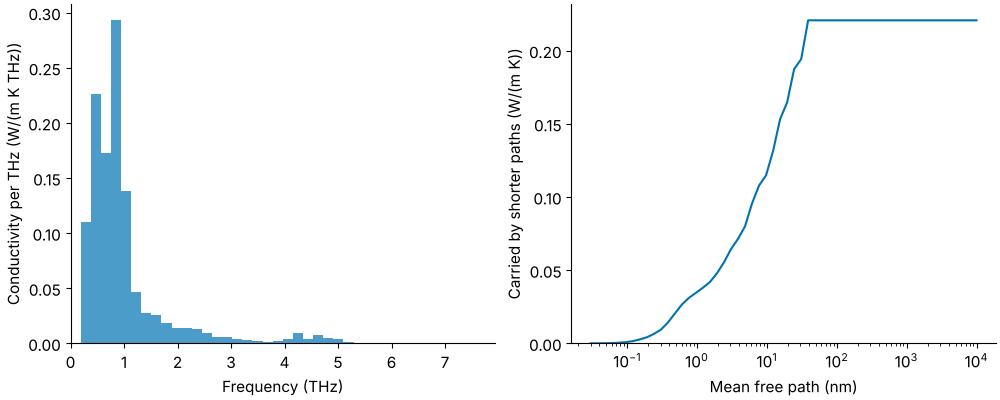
Which phonons of ordering F3-106 carry the particle part of the conductivity at 300 K, by frequency (left) and accumulated over mean free path (right). Half of it comes from under 0.8 THz, and half from paths shorter than 7.8 nm.

Walls a distance L apart add a rate of about v/L to each mode. This is the mean conductivity with them, taking the terms between branches as unchanged, beside that of an isotopically pure crystal.

| T (K) | Large crystal | L = 10 nm | L = 30 nm | L = 100 nm | L = 1,000 nm | No isotopes |
| --- | --- | --- | --- | --- | --- | --- |
| 100 | 1.03 | 0.571 | 0.706 | 0.855 | 1.00 | 1.03 |
| 300 | 0.578 | 0.484 | 0.525 | 0.557 | 0.576 | 0.579 |
| 600 | 0.440 | 0.407 | 0.424 | 0.434 | 0.440 | 0.440 |

#### Convergence

At 300 K, as means over directions in W/(m K):

| Run | Wave vectors | Range of the constants (Å) | As particles | Between branches | Total |
| --- | --- | --- | --- | --- | --- |
| Main | 64 | 5.28 | 0.221 | 0.357 | 0.578 |
| Coarser mesh | 27 | 5.28 | 0.199 | 0.344 | 0.542 |
| Coarser mesh and shorter range | 27 | 4.34 | 0.209 | 0.344 | 0.553 |

The runs' differences give an error bar on the mean at 300 K. Where the finer mesh gives more, what a mesh misses is taken to go as its spacing.

| Source | Arithmetic | Change (W/(m K)) |
| --- | --- | --- |
| Mesh, carried on to an endless one | (0.578 − 0.542)/(∛(64/27) − 1) | 0.108 |
| Range of the constants | 0.553 − 0.542 | 0.011 |

The root of the sum of their squares is 0.109 W/(m K).

A finite mesh misses the longest sound waves, and relaxation times treat collisions that keep the crystal momentum as if they resisted the flow. Both tend to make the value too low, and leaving out four-phonon scattering and defects makes it too high.

### Ordering F3-1

The structure (60 atoms in the primitive cell) is at rest in the potential, and its harmonic constants come from a supercell of 2700 atoms.

#### How anharmonic it is

Six supercells were drawn at each temperature from the harmonic phonons' own distribution of displacements, with zero-point motion and without modes under 0.3 THz. The measure is the rms of the force that the harmonic constants miss, over the rms of the whole force. The test's supercell is smaller than the phonons', and has harmonic constants of its own. Perturbation theory is taken here to be rough where that passes 0.4.

| T (K) | All atoms | Na | Zn | Ag | Au | Hg | Tl |
| --- | --- | --- | --- | --- | --- | --- | --- |
| 100 | 0.199 | 0.126 | 0.198 | 0.186 | 0.209 | 0.172 | 0.184 |
| 300 | 0.337 | 0.209 | 0.324 | 0.355 | 0.350 | 0.322 | 0.262 |
| 600 | 0.469 | 0.296 | 0.468 | 0.412 | 0.484 | 0.455 | 0.381 |

#### Third-order force constants

Each atom of the primitive cell was moved by ±0.03 Å along each axis, together with each atom within 5.30 Å of it, in a supercell of 120 atoms. That took 92,304 supercells. From the force F on a third atom, Φ = −[F(+,+) − F(+,−) − F(−,+) + F(−,−)]/(4h²), where h is the step. The constants were kept for the 55,392 ordered sets of three atoms, the first in the primitive cell, that all lie within that range of one another. They should not depend on the order of the three, and averaging over the orders changed them by 1.18%. They should also sum to zero over any one atom, since moving the whole crystal costs nothing. The cut-off breaks that rule slightly, and restoring it changed them by 1.49%.

#### Widths

A mode decays into two others, or merges with one, at a rate given by the golden rule, and its width is that rate over 2π. The sum runs over a mesh of 64 wave vectors, of which 36 are distinct, with tetrahedra for the conservation of energy. Natural isotopes add a width that doesn't depend on temperature. Widths here are full widths in THz, and a lifetime is τ = 1/(2π × width). These are the optical modes at Γ. The rule fails for a mode that is wider than its frequency, and overstates the isotopes' width in a flat branch. No separate long-range electric term is added to the phonons, so the splitting of longitudinal from transverse optical modes is missing at Γ and rough near it.

| Mode | THz | Width at 100 K | 300 K | 600 K | From isotopes | Lifetime at 300 K (ps) |
| --- | --- | --- | --- | --- | --- | --- |
| 4 | 0.99 | 0.0220 | 0.0722 | 0.1457 | 0.0000 | 2.20 |
| 5 | 1.03 | 0.0187 | 0.0612 | 0.1233 | 0.0000 | 2.60 |
| 6 | 1.06 | 0.0213 | 0.0704 | 0.1421 | 0.0000 | 2.26 |
| 7 | 1.07 | 0.0162 | 0.0532 | 0.1074 | 0.0000 | 2.99 |
| 8 | 1.16 | 0.0190 | 0.0632 | 0.1278 | 0.0000 | 2.52 |
| 9 | 1.18 | 0.0181 | 0.0601 | 0.1213 | 0.0000 | 2.65 |
| 10 | 1.21 | 0.0187 | 0.0622 | 0.1257 | 0.0000 | 2.56 |
| 11 | 1.27 | 0.0193 | 0.0644 | 0.1301 | 0.0000 | 2.47 |
| 12 | 1.29 | 0.0211 | 0.0692 | 0.1397 | 0.0000 | 2.30 |
| 13 | 1.31 | 0.0223 | 0.0733 | 0.1479 | 0.0000 | 2.17 |
| 14 | 1.33 | 0.0214 | 0.0711 | 0.1436 | 0.0000 | 2.24 |
| 15 | 1.36 | 0.0231 | 0.0767 | 0.1548 | 0.0000 | 2.08 |
| 16 | 1.39 | 0.0196 | 0.0651 | 0.1315 | 0.0000 | 2.44 |
| 17 | 1.40 | 0.0208 | 0.0683 | 0.1378 | 0.0000 | 2.33 |
| 18 | 1.42 | 0.0178 | 0.0593 | 0.1198 | 0.0000 | 2.68 |
| 19 | 1.42 | 0.0194 | 0.0649 | 0.1312 | 0.0000 | 2.45 |
| 20 | 1.43 | 0.0202 | 0.0669 | 0.1351 | 0.0000 | 2.38 |
| 21 | 1.46 | 0.0199 | 0.0659 | 0.1332 | 0.0000 | 2.41 |
| 22 | 1.49 | 0.0195 | 0.0644 | 0.1300 | 0.0000 | 2.47 |
| 23 | 1.50 | 0.0206 | 0.0693 | 0.1402 | 0.0000 | 2.30 |
| 24 | 1.51 | 0.0197 | 0.0667 | 0.1350 | 0.0000 | 2.39 |
| 25 | 1.52 | 0.0177 | 0.0586 | 0.1185 | 0.0000 | 2.71 |
| 26 | 1.56 | 0.0148 | 0.0502 | 0.1015 | 0.0000 | 3.17 |
| 27 | 1.58 | 0.0207 | 0.0688 | 0.1391 | 0.0000 | 2.31 |
| 28 | 1.59 | 0.0199 | 0.0659 | 0.1330 | 0.0000 | 2.42 |
| 29 | 1.62 | 0.0208 | 0.0692 | 0.1398 | 0.0000 | 2.30 |
| 30 | 1.62 | 0.0186 | 0.0611 | 0.1232 | 0.0000 | 2.61 |
| 31 | 1.65 | 0.0204 | 0.0677 | 0.1368 | 0.0000 | 2.35 |
| 32 | 1.66 | 0.0201 | 0.0673 | 0.1360 | 0.0000 | 2.36 |
| 33 | 1.67 | 0.0208 | 0.0700 | 0.1415 | 0.0000 | 2.27 |
| 34 | 1.68 | 0.0218 | 0.0725 | 0.1465 | 0.0000 | 2.19 |
| 35 | 1.69 | 0.0196 | 0.0650 | 0.1313 | 0.0000 | 2.45 |
| 36 | 1.71 | 0.0206 | 0.0687 | 0.1388 | 0.0000 | 2.32 |
| 37 | 1.72 | 0.0222 | 0.0732 | 0.1477 | 0.0001 | 2.17 |
| 38 | 1.74 | 0.0230 | 0.0766 | 0.1549 | 0.0000 | 2.08 |
| 39 | 1.74 | 0.0231 | 0.0769 | 0.1553 | 0.0000 | 2.07 |
| 40 | 1.76 | 0.0208 | 0.0693 | 0.1401 | 0.0000 | 2.30 |
| 41 | 1.80 | 0.0227 | 0.0750 | 0.1515 | 0.0000 | 2.12 |
| 42 | 1.81 | 0.0219 | 0.0732 | 0.1480 | 0.0000 | 2.17 |
| 43 | 1.82 | 0.0219 | 0.0731 | 0.1477 | 0.0000 | 2.18 |
| 44 | 1.84 | 0.0243 | 0.0808 | 0.1632 | 0.0000 | 1.97 |
| 45 | 1.85 | 0.0234 | 0.0784 | 0.1586 | 0.0000 | 2.03 |
| 46 | 1.86 | 0.0240 | 0.0804 | 0.1625 | 0.0000 | 1.98 |
| 47 | 1.86 | 0.0233 | 0.0776 | 0.1569 | 0.0000 | 2.05 |
| 48 | 1.88 | 0.0251 | 0.0836 | 0.1690 | 0.0000 | 1.90 |
| 49 | 1.88 | 0.0220 | 0.0733 | 0.1481 | 0.0000 | 2.17 |
| 50 | 1.90 | 0.0237 | 0.0782 | 0.1578 | 0.0000 | 2.04 |
| 51 | 1.90 | 0.0253 | 0.0831 | 0.1676 | 0.0000 | 1.92 |
| 52 | 1.93 | 0.0243 | 0.0804 | 0.1623 | 0.0000 | 1.98 |
| 53 | 1.94 | 0.0233 | 0.0773 | 0.1562 | 0.0000 | 2.06 |
| 54 | 1.95 | 0.0223 | 0.0736 | 0.1486 | 0.0000 | 2.16 |
| 55 | 1.97 | 0.0221 | 0.0732 | 0.1477 | 0.0000 | 2.17 |
| 56 | 2.00 | 0.0221 | 0.0728 | 0.1470 | 0.0001 | 2.18 |
| 57 | 2.02 | 0.0233 | 0.0768 | 0.1550 | 0.0000 | 2.07 |
| 58 | 2.06 | 0.0269 | 0.0893 | 0.1805 | 0.0000 | 1.78 |
| 59 | 2.07 | 0.0204 | 0.0668 | 0.1347 | 0.0001 | 2.38 |
| 60 | 2.09 | 0.0246 | 0.0811 | 0.1638 | 0.0001 | 1.96 |
| 61 | 2.11 | 0.0261 | 0.0858 | 0.1731 | 0.0001 | 1.85 |
| 62 | 2.13 | 0.0227 | 0.0741 | 0.1495 | 0.0001 | 2.15 |
| 63 | 2.16 | 0.0239 | 0.0775 | 0.1562 | 0.0000 | 2.05 |
| 64 | 2.19 | 0.0272 | 0.0883 | 0.1781 | 0.0001 | 1.80 |
| 65 | 2.21 | 0.0236 | 0.0764 | 0.1541 | 0.0001 | 2.08 |
| 66 | 2.23 | 0.0273 | 0.0888 | 0.1791 | 0.0001 | 1.79 |
| 67 | 2.24 | 0.0265 | 0.0851 | 0.1714 | 0.0001 | 1.87 |
| 68 | 2.25 | 0.0259 | 0.0837 | 0.1686 | 0.0001 | 1.90 |
| 69 | 2.26 | 0.0297 | 0.0956 | 0.1925 | 0.0000 | 1.66 |
| 70 | 2.29 | 0.0283 | 0.0913 | 0.1840 | 0.0001 | 1.74 |
| 71 | 2.30 | 0.0267 | 0.0855 | 0.1721 | 0.0001 | 1.86 |
| 72 | 2.33 | 0.0266 | 0.0856 | 0.1724 | 0.0001 | 1.86 |
| 73 | 2.35 | 0.0252 | 0.0812 | 0.1635 | 0.0000 | 1.96 |
| 74 | 2.36 | 0.0298 | 0.0952 | 0.1917 | 0.0001 | 1.67 |
| 75 | 2.38 | 0.0307 | 0.0977 | 0.1965 | 0.0001 | 1.63 |
| 76 | 2.39 | 0.0292 | 0.0926 | 0.1864 | 0.0001 | 1.72 |
| 77 | 2.40 | 0.0302 | 0.0968 | 0.1948 | 0.0001 | 1.64 |
| 78 | 2.43 | 0.0289 | 0.0926 | 0.1864 | 0.0001 | 1.72 |
| 79 | 2.46 | 0.0298 | 0.0957 | 0.1927 | 0.0001 | 1.66 |
| 80 | 2.48 | 0.0293 | 0.0940 | 0.1893 | 0.0001 | 1.69 |
| 81 | 2.50 | 0.0286 | 0.0905 | 0.1821 | 0.0001 | 1.76 |
| 82 | 2.53 | 0.0313 | 0.1004 | 0.2023 | 0.0001 | 1.58 |
| 83 | 2.54 | 0.0292 | 0.0933 | 0.1878 | 0.0001 | 1.71 |
| 84 | 2.57 | 0.0306 | 0.0965 | 0.1941 | 0.0001 | 1.65 |
| 85 | 2.59 | 0.0366 | 0.1150 | 0.2311 | 0.0001 | 1.38 |
| 86 | 2.61 | 0.0339 | 0.1060 | 0.2129 | 0.0001 | 1.50 |
| 87 | 2.63 | 0.0343 | 0.1066 | 0.2139 | 0.0000 | 1.49 |
| 88 | 2.63 | 0.0357 | 0.1115 | 0.2240 | 0.0001 | 1.43 |
| 89 | 2.66 | 0.0380 | 0.1179 | 0.2366 | 0.0001 | 1.35 |
| 90 | 2.68 | 0.0351 | 0.1095 | 0.2200 | 0.0001 | 1.45 |
| 91 | 2.71 | 0.0378 | 0.1180 | 0.2371 | 0.0001 | 1.35 |
| 92 | 2.74 | 0.0396 | 0.1226 | 0.2461 | 0.0001 | 1.30 |
| 93 | 2.76 | 0.0377 | 0.1179 | 0.2368 | 0.0001 | 1.35 |
| 94 | 2.77 | 0.0388 | 0.1208 | 0.2425 | 0.0001 | 1.32 |
| 95 | 2.82 | 0.0454 | 0.1409 | 0.2829 | 0.0001 | 1.13 |
| 96 | 2.86 | 0.0453 | 0.1395 | 0.2798 | 0.0001 | 1.14 |
| 97 | 2.86 | 0.0443 | 0.1363 | 0.2735 | 0.0001 | 1.17 |
| 98 | 2.92 | 0.0488 | 0.1503 | 0.3016 | 0.0001 | 1.06 |
| 99 | 2.97 | 0.0492 | 0.1508 | 0.3024 | 0.0001 | 1.05 |
| 100 | 2.98 | 0.0528 | 0.1619 | 0.3246 | 0.0001 | 0.982 |
| 101 | 3.02 | 0.0598 | 0.1814 | 0.3633 | 0.0001 | 0.877 |
| 102 | 3.05 | 0.0564 | 0.1690 | 0.3382 | 0.0001 | 0.941 |
| 103 | 3.06 | 0.0599 | 0.1803 | 0.3608 | 0.0001 | 0.882 |
| 104 | 3.08 | 0.0606 | 0.1826 | 0.3655 | 0.0001 | 0.871 |
| 105 | 3.10 | 0.0590 | 0.1780 | 0.3563 | 0.0001 | 0.894 |
| 106 | 3.16 | 0.0614 | 0.1842 | 0.3686 | 0.0001 | 0.863 |
| 107 | 3.18 | 0.0668 | 0.2004 | 0.4009 | 0.0002 | 0.794 |
| 108 | 3.21 | 0.0644 | 0.1928 | 0.3856 | 0.0002 | 0.825 |
| 109 | 3.21 | 0.0670 | 0.1998 | 0.3995 | 0.0001 | 0.796 |
| 110 | 3.24 | 0.0675 | 0.2009 | 0.4016 | 0.0002 | 0.792 |
| 111 | 3.26 | 0.0706 | 0.2099 | 0.4197 | 0.0002 | 0.757 |
| 112 | 3.30 | 0.0847 | 0.2545 | 0.5093 | 0.0004 | 0.624 |
| 113 | 3.32 | 0.0976 | 0.2924 | 0.5850 | 0.0006 | 0.543 |
| 114 | 3.35 | 0.0917 | 0.2724 | 0.5445 | 0.0004 | 0.583 |
| 115 | 3.37 | 0.0842 | 0.2506 | 0.5009 | 0.0004 | 0.634 |
| 116 | 3.40 | 0.0773 | 0.2298 | 0.4594 | 0.0003 | 0.692 |
| 117 | 3.44 | 0.0999 | 0.2946 | 0.5884 | 0.0003 | 0.540 |
| 118 | 3.47 | 0.0863 | 0.2590 | 0.5182 | 0.0004 | 0.614 |
| 119 | 3.49 | 0.0898 | 0.2664 | 0.5325 | 0.0004 | 0.597 |
| 120 | 3.54 | 0.1009 | 0.2981 | 0.5954 | 0.0004 | 0.533 |
| 121 | 3.57 | 0.0809 | 0.2381 | 0.4753 | 0.0005 | 0.667 |
| 122 | 3.60 | 0.0931 | 0.2744 | 0.5480 | 0.0003 | 0.579 |
| 123 | 3.66 | 0.1128 | 0.3295 | 0.6574 | 0.0004 | 0.482 |
| 124 | 3.69 | 0.1045 | 0.3057 | 0.6100 | 0.0003 | 0.520 |
| 125 | 3.77 | 0.1084 | 0.3220 | 0.6435 | 0.0010 | 0.493 |
| 126 | 3.78 | 0.1128 | 0.3315 | 0.6619 | 0.0007 | 0.479 |
| 127 | 3.81 | 0.1188 | 0.3653 | 0.7328 | 0.0086 | 0.426 |
| 128 | 3.89 | 0.1089 | 0.3257 | 0.6515 | 0.0024 | 0.485 |
| 129 | 3.91 | 0.1174 | 0.3602 | 0.7225 | 0.0114 | 0.428 |
| 130 | 3.97 | 0.0881 | 0.2515 | 0.5006 | 0.0041 | 0.623 |
| 131 | 4.00 | 0.0903 | 0.2603 | 0.5187 | 0.0009 | 0.609 |
| 132 | 4.14 | 0.0867 | 0.2457 | 0.4887 | 0.0040 | 0.637 |
| 133 | 4.19 | 0.0920 | 0.2623 | 0.5220 | 0.0036 | 0.599 |
| 134 | 4.24 | 0.0830 | 0.2389 | 0.4759 | 0.0043 | 0.655 |
| 135 | 4.29 | 0.0883 | 0.2540 | 0.5061 | 0.0064 | 0.611 |
| 136 | 4.31 | 0.0839 | 0.2424 | 0.4831 | 0.0024 | 0.650 |
| 137 | 4.31 | 0.0869 | 0.2516 | 0.5016 | 0.0037 | 0.623 |
| 138 | 4.35 | 0.0888 | 0.2560 | 0.5101 | 0.0108 | 0.596 |
| 139 | 4.41 | 0.0829 | 0.2383 | 0.4747 | 0.0066 | 0.650 |
| 140 | 4.42 | 0.0851 | 0.2427 | 0.4831 | 0.0167 | 0.613 |
| 141 | 4.44 | 0.0833 | 0.2393 | 0.4765 | 0.0111 | 0.636 |
| 142 | 4.54 | 0.0819 | 0.2331 | 0.4638 | 0.0148 | 0.642 |
| 143 | 4.57 | 0.0804 | 0.2269 | 0.4511 | 0.0189 | 0.648 |
| 144 | 4.63 | 0.0813 | 0.2286 | 0.4542 | 0.0073 | 0.675 |
| 145 | 4.70 | 0.0716 | 0.2015 | 0.4004 | 0.0533 | 0.625 |
| 146 | 4.74 | 0.0627 | 0.1760 | 0.3497 | 0.0000 | 0.904 |
| 147 | 4.79 | 0.0710 | 0.1988 | 0.3950 | 0.0360 | 0.678 |
| 148 | 4.82 | 0.0752 | 0.2099 | 0.4167 | 0.0341 | 0.653 |
| 149 | 4.86 | 0.0791 | 0.2216 | 0.4402 | 0.0333 | 0.624 |
| 150 | 4.92 | 0.0701 | 0.1942 | 0.3852 | 0.0094 | 0.782 |
| 151 | 4.94 | 0.0732 | 0.2031 | 0.4031 | 0.0396 | 0.656 |
| 152 | 4.97 | 0.0671 | 0.1862 | 0.3695 | 0.0401 | 0.703 |
| 153 | 5.00 | 0.0693 | 0.1919 | 0.3806 | 0.0204 | 0.750 |
| 154 | 5.03 | 0.0703 | 0.1941 | 0.3851 | 0.0000 | 0.820 |
| 155 | 5.04 | 0.0769 | 0.2123 | 0.4211 | 0.0008 | 0.747 |
| 156 | 5.08 | 0.0704 | 0.1944 | 0.3856 | 0.0311 | 0.706 |
| 157 | 5.15 | 0.0739 | 0.2038 | 0.4041 | 0.1734 | 0.422 |
| 158 | 5.20 | 0.0765 | 0.2109 | 0.4181 | 0.0509 | 0.608 |
| 159 | 5.22 | 0.0797 | 0.2193 | 0.4348 | 0.0464 | 0.599 |
| 160 | 5.25 | 0.0787 | 0.2167 | 0.4297 | 0.0025 | 0.726 |
| 161 | 5.28 | 0.0996 | 0.2743 | 0.5438 | 0.2971 | 0.279 |
| 162 | 5.29 | 0.1049 | 0.2884 | 0.5716 | 0.0611 | 0.455 |
| 163 | 5.32 | 0.0985 | 0.2712 | 0.5376 | 0.0643 | 0.474 |
| 164 | 5.35 | 0.0928 | 0.2550 | 0.5055 | 0.2005 | 0.349 |
| 165 | 5.40 | 0.0964 | 0.2645 | 0.5241 | 0.0000 | 0.602 |
| 166 | 5.46 | 0.0880 | 0.2406 | 0.4767 | 0.0000 | 0.661 |
| 167 | 5.47 | 0.1033 | 0.2826 | 0.5600 | 0.0120 | 0.540 |
| 168 | 5.65 | 0.0955 | 0.2604 | 0.5158 | 0.0000 | 0.611 |
| 169 | 6.45 | 0.0270 | 0.0858 | 0.1727 | 0.0000 | 1.86 |
| 170 | 6.53 | 0.0236 | 0.0741 | 0.1490 | 0.0001 | 2.15 |
| 171 | 6.81 | 0.0104 | 0.0308 | 0.0615 | 0.0000 | 5.17 |
| 172 | 6.90 | 0.0089 | 0.0264 | 0.0528 | 0.0000 | 6.02 |
| 173 | 7.15 | 0.0028 | 0.0076 | 0.0150 | 0.0000 | 20.9 |
| 174 | 7.22 | 0.0142 | 0.0394 | 0.0781 | 0.0000 | 4.04 |
| 175 | 7.27 | 0.0136 | 0.0377 | 0.0747 | 0.0000 | 4.22 |
| 176 | 7.33 | 0.0098 | 0.0273 | 0.0542 | 0.0000 | 5.83 |
| 177 | 7.35 | 0.0158 | 0.0435 | 0.0861 | 0.0006 | 3.61 |
| 178 | 7.37 | 0.0153 | 0.0421 | 0.0833 | 0.0000 | 3.78 |
| 179 | 7.43 | 0.0118 | 0.0322 | 0.0637 | 0.0001 | 4.94 |
| 180 | 7.48 | 0.0085 | 0.0237 | 0.0470 | 0.0009 | 6.47 |

Over the whole mesh at 300 K, with the branches numbered by frequency and the means weighted by heat capacity:

| Branch | Mean THz | Heat capacity (kJ/(m³ K)) | Mean speed (km/s) | Mean width (THz) | Particle conductivity (mW/(m K)) |
| --- | --- | --- | --- | --- | --- |
| 1 | 0.56 | 13.5 | 1.169 | 0.0273 | 56.7 |
| 2 | 0.66 | 13.5 | 1.109 | 0.0284 | 50.2 |
| 3 | 0.80 | 13.5 | 0.952 | 0.0403 | 44.1 |
| 4 | 0.90 | 13.7 | 0.805 | 0.0434 | 29.1 |
| 5 | 0.98 | 13.7 | 0.728 | 0.0518 | 15.0 |
| 6 | 1.04 | 13.7 | 0.544 | 0.0541 | 4.9 |
| 7 | 1.10 | 13.7 | 0.586 | 0.0532 | 8.3 |
| 8 | 1.14 | 13.7 | 0.528 | 0.0554 | 5.3 |
| 9 | 1.18 | 13.7 | 0.478 | 0.0576 | 4.0 |
| 10 | 1.22 | 13.7 | 0.370 | 0.0607 | 2.4 |
| 11 | 1.25 | 13.7 | 0.368 | 0.0622 | 2.6 |
| 12 | 1.28 | 13.7 | 0.305 | 0.0627 | 1.4 |
| 13 | 1.31 | 13.7 | 0.299 | 0.0645 | 1.7 |
| 14 | 1.33 | 13.7 | 0.245 | 0.0654 | 0.9 |
| 15 | 1.36 | 13.7 | 0.246 | 0.0663 | 0.9 |
| 16 | 1.38 | 13.7 | 0.225 | 0.0674 | 0.8 |
| 17 | 1.41 | 13.7 | 0.236 | 0.0676 | 0.8 |
| 18 | 1.43 | 13.7 | 0.237 | 0.0663 | 1.1 |
| 19 | 1.45 | 13.7 | 0.188 | 0.0672 | 0.5 |
| 20 | 1.47 | 13.7 | 0.203 | 0.0658 | 0.6 |
| 21 | 1.50 | 13.7 | 0.224 | 0.0669 | 0.8 |
| 22 | 1.51 | 13.7 | 0.189 | 0.0668 | 0.5 |
| 23 | 1.53 | 13.7 | 0.202 | 0.0667 | 0.6 |
| 24 | 1.55 | 13.7 | 0.213 | 0.0667 | 0.7 |
| 25 | 1.56 | 13.7 | 0.199 | 0.0667 | 0.6 |
| 26 | 1.58 | 13.7 | 0.222 | 0.0670 | 0.7 |
| 27 | 1.60 | 13.7 | 0.187 | 0.0680 | 0.5 |
| 28 | 1.61 | 13.7 | 0.194 | 0.0681 | 0.6 |
| 29 | 1.63 | 13.7 | 0.186 | 0.0691 | 0.5 |
| 30 | 1.64 | 13.7 | 0.171 | 0.0698 | 0.4 |
| 31 | 1.66 | 13.7 | 0.151 | 0.0687 | 0.4 |
| 32 | 1.67 | 13.7 | 0.126 | 0.0699 | 0.2 |
| 33 | 1.68 | 13.7 | 0.144 | 0.0695 | 0.3 |
| 34 | 1.70 | 13.7 | 0.143 | 0.0704 | 0.3 |
| 35 | 1.71 | 13.7 | 0.151 | 0.0721 | 0.3 |
| 36 | 1.73 | 13.7 | 0.153 | 0.0711 | 0.3 |
| 37 | 1.74 | 13.7 | 0.140 | 0.0715 | 0.3 |
| 38 | 1.75 | 13.7 | 0.137 | 0.0723 | 0.3 |
| 39 | 1.77 | 13.7 | 0.152 | 0.0714 | 0.3 |
| 40 | 1.78 | 13.7 | 0.129 | 0.0713 | 0.2 |
| 41 | 1.80 | 13.7 | 0.130 | 0.0724 | 0.2 |
| 42 | 1.81 | 13.7 | 0.138 | 0.0749 | 0.2 |
| 43 | 1.82 | 13.7 | 0.142 | 0.0745 | 0.3 |
| 44 | 1.84 | 13.7 | 0.121 | 0.0741 | 0.2 |
| 45 | 1.85 | 13.7 | 0.131 | 0.0750 | 0.2 |
| 46 | 1.86 | 13.7 | 0.124 | 0.0750 | 0.3 |
| 47 | 1.88 | 13.7 | 0.139 | 0.0764 | 0.2 |
| 48 | 1.89 | 13.7 | 0.137 | 0.0753 | 0.3 |
| 49 | 1.91 | 13.7 | 0.144 | 0.0750 | 0.3 |
| 50 | 1.92 | 13.7 | 0.131 | 0.0756 | 0.2 |
| 51 | 1.94 | 13.7 | 0.127 | 0.0753 | 0.2 |
| 52 | 1.95 | 13.7 | 0.128 | 0.0754 | 0.2 |
| 53 | 1.97 | 13.7 | 0.145 | 0.0758 | 0.3 |
| 54 | 1.98 | 13.7 | 0.143 | 0.0762 | 0.3 |
| 55 | 2.00 | 13.7 | 0.156 | 0.0772 | 0.3 |
| 56 | 2.02 | 13.7 | 0.148 | 0.0763 | 0.3 |
| 57 | 2.03 | 13.6 | 0.128 | 0.0769 | 0.2 |
| 58 | 2.05 | 13.6 | 0.137 | 0.0781 | 0.2 |
| 59 | 2.07 | 13.6 | 0.153 | 0.0773 | 0.3 |
| 60 | 2.08 | 13.6 | 0.138 | 0.0797 | 0.2 |
| 61 | 2.10 | 13.6 | 0.154 | 0.0794 | 0.3 |
| 62 | 2.12 | 13.6 | 0.131 | 0.0788 | 0.2 |
| 63 | 2.13 | 13.6 | 0.167 | 0.0812 | 0.4 |
| 64 | 2.15 | 13.6 | 0.142 | 0.0802 | 0.3 |
| 65 | 2.17 | 13.6 | 0.173 | 0.0808 | 0.4 |
| 66 | 2.19 | 13.6 | 0.158 | 0.0828 | 0.3 |
| 67 | 2.20 | 13.6 | 0.148 | 0.0820 | 0.3 |
| 68 | 2.22 | 13.6 | 0.154 | 0.0835 | 0.3 |
| 69 | 2.24 | 13.6 | 0.153 | 0.0849 | 0.3 |
| 70 | 2.26 | 13.6 | 0.157 | 0.0839 | 0.3 |
| 71 | 2.28 | 13.6 | 0.149 | 0.0854 | 0.2 |
| 72 | 2.29 | 13.6 | 0.166 | 0.0852 | 0.3 |
| 73 | 2.31 | 13.6 | 0.144 | 0.0865 | 0.2 |
| 74 | 2.33 | 13.6 | 0.154 | 0.0873 | 0.3 |
| 75 | 2.35 | 13.6 | 0.172 | 0.0878 | 0.3 |
| 76 | 2.37 | 13.6 | 0.157 | 0.0891 | 0.3 |
| 77 | 2.39 | 13.6 | 0.127 | 0.0931 | 0.2 |
| 78 | 2.41 | 13.6 | 0.144 | 0.0927 | 0.2 |
| 79 | 2.43 | 13.6 | 0.156 | 0.0929 | 0.3 |
| 80 | 2.45 | 13.6 | 0.176 | 0.0947 | 0.3 |
| 81 | 2.47 | 13.6 | 0.151 | 0.0949 | 0.2 |
| 82 | 2.49 | 13.6 | 0.128 | 0.1001 | 0.2 |
| 83 | 2.52 | 13.6 | 0.167 | 0.0980 | 0.3 |
| 84 | 2.54 | 13.6 | 0.156 | 0.1019 | 0.2 |
| 85 | 2.56 | 13.6 | 0.164 | 0.1058 | 0.3 |
| 86 | 2.59 | 13.6 | 0.171 | 0.1066 | 0.3 |
| 87 | 2.61 | 13.6 | 0.149 | 0.1079 | 0.2 |
| 88 | 2.63 | 13.6 | 0.160 | 0.1111 | 0.2 |
| 89 | 2.66 | 13.6 | 0.147 | 0.1139 | 0.2 |
| 90 | 2.68 | 13.6 | 0.121 | 0.1169 | 0.1 |
| 91 | 2.70 | 13.6 | 0.131 | 0.1191 | 0.2 |
| 92 | 2.73 | 13.6 | 0.119 | 0.1238 | 0.1 |
| 93 | 2.75 | 13.5 | 0.138 | 0.1273 | 0.2 |
| 94 | 2.78 | 13.5 | 0.162 | 0.1299 | 0.2 |
| 95 | 2.81 | 13.5 | 0.183 | 0.1354 | 0.2 |
| 96 | 2.84 | 13.5 | 0.171 | 0.1382 | 0.2 |
| 97 | 2.87 | 13.5 | 0.198 | 0.1448 | 0.3 |
| 98 | 2.89 | 13.5 | 0.196 | 0.1499 | 0.3 |
| 99 | 2.93 | 13.5 | 0.177 | 0.1586 | 0.2 |
| 100 | 2.96 | 13.5 | 0.143 | 0.1664 | 0.1 |
| 101 | 2.99 | 13.5 | 0.163 | 0.1672 | 0.2 |
| 102 | 3.02 | 13.5 | 0.152 | 0.1709 | 0.1 |
| 103 | 3.05 | 13.5 | 0.205 | 0.1793 | 0.2 |
| 104 | 3.08 | 13.5 | 0.173 | 0.1844 | 0.2 |
| 105 | 3.11 | 13.5 | 0.163 | 0.1892 | 0.1 |
| 106 | 3.14 | 13.5 | 0.167 | 0.1995 | 0.1 |
| 107 | 3.17 | 13.5 | 0.143 | 0.2043 | 0.1 |
| 108 | 3.20 | 13.5 | 0.153 | 0.2155 | 0.1 |
| 109 | 3.24 | 13.5 | 0.137 | 0.2205 | 0.1 |
| 110 | 3.26 | 13.5 | 0.141 | 0.2287 | 0.1 |
| 111 | 3.29 | 13.5 | 0.147 | 0.2374 | 0.1 |
| 112 | 3.31 | 13.5 | 0.132 | 0.2450 | 0.1 |
| 113 | 3.34 | 13.4 | 0.132 | 0.2549 | 0.1 |
| 114 | 3.37 | 13.4 | 0.135 | 0.2586 | 0.1 |
| 115 | 3.40 | 13.4 | 0.146 | 0.2652 | 0.1 |
| 116 | 3.42 | 13.4 | 0.139 | 0.2704 | 0.1 |
| 117 | 3.45 | 13.4 | 0.140 | 0.2767 | 0.1 |
| 118 | 3.48 | 13.4 | 0.163 | 0.2782 | 0.1 |
| 119 | 3.50 | 13.4 | 0.137 | 0.2823 | 0.1 |
| 120 | 3.54 | 13.4 | 0.163 | 0.2784 | 0.1 |
| 121 | 3.57 | 13.4 | 0.143 | 0.2879 | 0.1 |
| 122 | 3.61 | 13.4 | 0.142 | 0.2877 | 0.1 |
| 123 | 3.64 | 13.4 | 0.185 | 0.2976 | 0.1 |
| 124 | 3.70 | 13.4 | 0.158 | 0.3026 | 0.1 |
| 125 | 3.75 | 13.4 | 0.171 | 0.3072 | 0.1 |
| 126 | 3.81 | 13.4 | 0.223 | 0.3439 | 0.2 |
| 127 | 3.86 | 13.3 | 0.212 | 0.3198 | 0.2 |
| 128 | 3.91 | 13.3 | 0.097 | 0.3170 | 0.0 |
| 129 | 3.94 | 13.3 | 0.129 | 0.3189 | 0.1 |
| 130 | 3.97 | 13.3 | 0.163 | 0.2992 | 0.1 |
| 131 | 4.04 | 13.3 | 0.166 | 0.2746 | 0.1 |
| 132 | 4.11 | 13.3 | 0.394 | 0.2801 | 0.6 |
| 133 | 4.16 | 13.3 | 0.199 | 0.2644 | 0.2 |
| 134 | 4.20 | 13.3 | 0.158 | 0.2531 | 0.1 |
| 135 | 4.25 | 13.3 | 0.264 | 0.2509 | 0.3 |
| 136 | 4.28 | 13.2 | 0.164 | 0.2425 | 0.1 |
| 137 | 4.34 | 13.2 | 0.147 | 0.2763 | 0.1 |
| 138 | 4.39 | 13.2 | 0.120 | 0.2652 | 0.1 |
| 139 | 4.43 | 13.2 | 0.157 | 0.2565 | 0.1 |
| 140 | 4.46 | 13.2 | 0.310 | 0.2463 | 0.5 |
| 141 | 4.51 | 13.2 | 0.249 | 0.2419 | 0.4 |
| 142 | 4.56 | 13.2 | 0.209 | 0.2382 | 0.3 |
| 143 | 4.60 | 13.2 | 0.305 | 0.2356 | 0.5 |
| 144 | 4.65 | 13.2 | 0.109 | 0.2381 | 0.1 |
| 145 | 4.70 | 13.1 | 0.085 | 0.2494 | 0.0 |
| 146 | 4.72 | 13.1 | 0.070 | 0.2527 | 0.0 |
| 147 | 4.78 | 13.1 | 0.106 | 0.2310 | 0.1 |
| 148 | 4.81 | 13.1 | 0.166 | 0.2226 | 0.1 |
| 149 | 4.85 | 13.1 | 0.302 | 0.2228 | 0.4 |
| 150 | 4.88 | 13.1 | 0.101 | 0.2119 | 0.0 |
| 151 | 4.93 | 13.1 | 0.113 | 0.2283 | 0.1 |
| 152 | 4.95 | 13.1 | 0.114 | 0.2592 | 0.1 |
| 153 | 4.98 | 13.1 | 0.119 | 0.2623 | 0.1 |
| 154 | 4.99 | 13.1 | 0.146 | 0.2479 | 0.1 |
| 155 | 5.06 | 13.0 | 0.074 | 0.2722 | 0.0 |
| 156 | 5.09 | 13.0 | 0.080 | 0.2383 | 0.0 |
| 157 | 5.15 | 13.0 | 0.078 | 0.3030 | 0.0 |
| 158 | 5.21 | 13.0 | 0.078 | 0.3058 | 0.0 |
| 159 | 5.23 | 13.0 | 0.115 | 0.2859 | 0.1 |
| 160 | 5.26 | 13.0 | 0.070 | 0.3109 | 0.0 |
| 161 | 5.28 | 13.0 | 0.086 | 0.4228 | 0.0 |
| 162 | 5.30 | 13.0 | 0.046 | 0.3477 | 0.0 |
| 163 | 5.32 | 13.0 | 0.036 | 0.4126 | 0.0 |
| 164 | 5.35 | 13.0 | 0.061 | 0.3690 | 0.0 |
| 165 | 5.39 | 12.9 | 0.043 | 0.4437 | 0.0 |
| 166 | 5.45 | 12.9 | 0.049 | 0.5096 | 0.0 |
| 167 | 5.48 | 12.9 | 0.057 | 0.5429 | 0.0 |
| 168 | 5.63 | 12.9 | 0.047 | 0.7632 | 0.0 |
| 169 | 6.45 | 12.6 | 0.006 | 0.0853 | 0.0 |
| 170 | 6.53 | 12.6 | 0.006 | 0.0741 | 0.0 |
| 171 | 6.81 | 12.5 | 0.004 | 0.0311 | 0.0 |
| 172 | 6.90 | 12.5 | 0.005 | 0.0256 | 0.0 |
| 173 | 7.15 | 12.4 | 0.018 | 0.0087 | 0.0 |
| 174 | 7.23 | 12.3 | 0.033 | 0.0379 | 0.0 |
| 175 | 7.27 | 12.3 | 0.015 | 0.0375 | 0.0 |
| 176 | 7.32 | 12.3 | 0.008 | 0.0287 | 0.0 |
| 177 | 7.35 | 12.3 | 0.005 | 0.0433 | 0.0 |
| 178 | 7.37 | 12.3 | 0.005 | 0.0418 | 0.0 |
| 179 | 7.42 | 12.3 | 0.005 | 0.0323 | 0.0 |
| 180 | 7.48 | 12.2 | 0.005 | 0.0248 | 0.0 |

The heat capacity comes to 2.41 MJ/(m³ K), and the last column to 0.263 W/(m K). The mean mode moves at 0.18 km/s and has a width of 0.15 THz, against a mean spacing between branches of 7.48/180 = 0.042 THz. Weighted by the particle conductivity, the median speed is 1.38 km/s, the median lifetime 6.4 ps and the median mean free path 9.5 nm.

#### The conductivity

Conductivities are in W/(m K). x, y and z are the Cartesian axes in which the conventional cell's unit vectors are a = (1.000, 0.003, −0.001), b = (0.187, 0.982, −0.001), c = (0.269, 0.050, 0.962).

| T (K) | xx | yy | zz | yz | xz | xy | Mean as particles | Mean between branches | Mean in total | Width ÷ frequency, capped at 100%, mean by heat capacity |
| --- | --- | --- | --- | --- | --- | --- | --- | --- | --- | --- |
| 50 | 2.419 | 2.258 | 2.196 | −0.242 | 0.099 | −0.031 | 2.082 | 0.209 | 2.291 | 0.7% |
| 100 | 1.258 | 1.160 | 1.141 | −0.147 | 0.107 | −0.059 | 0.848 | 0.338 | 1.186 | 1.5% |
| 150 | 0.960 | 0.886 | 0.876 | −0.120 | 0.099 | −0.059 | 0.540 | 0.367 | 0.908 | 2.3% |
| 200 | 0.813 | 0.753 | 0.746 | −0.103 | 0.089 | −0.055 | 0.399 | 0.372 | 0.771 | 3.1% |
| 300 | 0.659 | 0.615 | 0.610 | −0.081 | 0.072 | −0.046 | 0.263 | 0.365 | 0.628 | 4.7% |
| 400 | 0.575 | 0.540 | 0.536 | −0.067 | 0.060 | −0.039 | 0.196 | 0.354 | 0.550 | 6.2% |
| 500 | 0.520 | 0.492 | 0.488 | −0.057 | 0.051 | −0.033 | 0.157 | 0.343 | 0.500 | 7.8% |
| 600 | 0.481 | 0.457 | 0.454 | −0.049 | 0.043 | −0.028 | 0.130 | 0.334 | 0.464 | 9.3% |
| 750 | 0.439 | 0.419 | 0.417 | −0.041 | 0.035 | −0.023 | 0.104 | 0.321 | 0.425 | 11.7% |
| 900 | 0.409 | 0.392 | 0.390 | −0.034 | 0.029 | −0.019 | 0.087 | 0.310 | 0.397 | 14.0% |

At 300 K the principal values are 0.527, 0.595 and 0.762, and the terms between branches give 58% of the mean. From 300 to 600 K the mean goes as T to the power −0.44, where particles with a classical heat capacity would give −1. The value at 50 K hangs on few modes, and is the least sure.

With the heat capacity C, the mean conductivity gives the diffusivity κ/C, which sets how fast a change of temperature spreads, and the effusivity √(κC), which sets how much heat a surface takes up.

| T (K) | κ (W/(m K)) | C (MJ/(m³ K)) | Diffusivity (mm²/s) | Effusivity (W √s/(m² K)) |
| --- | --- | --- | --- | --- |
| 100 | 1.19 | 2.01 | 0.589 | 1550 |
| 300 | 0.628 | 2.41 | 0.260 | 1230 |
| 600 | 0.464 | 2.46 | 0.189 | 1070 |

#### Which phonons carry it

| Frequency (THz) | Particle conductivity at 300 K (mW/(m K)) |
| --- | --- |
| 0.00 to 0.37 | 26.9 |
| 0.37 to 0.75 | 76.3 |
| 0.75 to 1.12 | 102.7 |
| 1.12 to 1.50 | 25.7 |
| 1.50 to 1.87 | 9.8 |
| 1.87 to 2.24 | 6.1 |
| 2.24 to 2.62 | 4.7 |
| 2.62 to 2.99 | 2.7 |
| 2.99 to 3.37 | 1.5 |
| 3.37 to 3.74 | 0.9 |
| 3.74 to 4.12 | 0.9 |
| 4.12 to 4.49 | 1.8 |
| 4.49 to 4.86 | 2.0 |
| 4.86 to 5.24 | 0.5 |
| 5.24 to 5.61 | 0.1 |
| 5.61 to 5.99 | 0.0 |
| 5.99 to 6.36 | 0.0 |
| 6.36 to 6.73 | 0.0 |
| 6.73 to 7.11 | 0.0 |
| 7.11 to 7.48 | 0.1 |

| Mean free path up to (nm) | Share of the particle conductivity |
| --- | --- |
| 0.12 | 0.6% |
| 0.24 | 2.3% |
| 0.48 | 7.3% |
| 0.96 | 13.4% |
| 1.9 | 19.5% |
| 3.9 | 31.5% |
| 7.7 | 46.8% |
| 15 | 63.1% |
| 31 | 88.7% |

Walls a distance L apart add a rate of about v/L to each mode. This is the mean conductivity with them, taking the terms between branches as unchanged, beside that of an isotopically pure crystal.

| T (K) | Large crystal | L = 10 nm | L = 30 nm | L = 100 nm | L = 1,000 nm | No isotopes |
| --- | --- | --- | --- | --- | --- | --- |
| 100 | 1.19 | 0.624 | 0.785 | 0.967 | 1.15 | 1.19 |
| 300 | 0.628 | 0.511 | 0.561 | 0.600 | 0.625 | 0.628 |
| 600 | 0.464 | 0.423 | 0.444 | 0.457 | 0.463 | 0.464 |

#### Convergence

At 300 K, as means over directions in W/(m K):

| Run | Wave vectors | Range of the constants (Å) | As particles | Between branches | Total |
| --- | --- | --- | --- | --- | --- |
| Main | 64 | 5.30 | 0.263 | 0.365 | 0.628 |
| Coarser mesh | 27 | 5.30 | 0.239 | 0.350 | 0.590 |
| Coarser mesh and shorter range | 27 | 4.34 | 0.253 | 0.351 | 0.604 |

The runs' differences give an error bar on the mean at 300 K. Where the finer mesh gives more, what a mesh misses is taken to go as its spacing.

| Source | Arithmetic | Change (W/(m K)) |
| --- | --- | --- |
| Mesh, carried on to an endless one | (0.628 − 0.590)/(∛(64/27) − 1) | 0.114 |
| Range of the constants | 0.604 − 0.590 | 0.014 |

The root of the sum of their squares is 0.115 W/(m K).

A finite mesh misses the longest sound waves, and relaxation times treat collisions that keep the crystal momentum as if they resisted the flow. Both tend to make the value too low, and leaving out four-phonon scattering and defects makes it too high.

### Ordering F3-298

The structure (60 atoms in the primitive cell) is at rest in the potential, and its harmonic constants come from a supercell of 2700 atoms.

#### How anharmonic it is

Six supercells were drawn at each temperature from the harmonic phonons' own distribution of displacements, with zero-point motion and without modes under 0.3 THz. The measure is the rms of the force that the harmonic constants miss, over the rms of the whole force. The test's supercell is smaller than the phonons', and has harmonic constants of its own. Perturbation theory is taken here to be rough where that passes 0.4.

| T (K) | All atoms | Au | Zn | Hg | Ag | Tl | Na |
| --- | --- | --- | --- | --- | --- | --- | --- |
| 100 | 0.200 | 0.208 | 0.200 | 0.194 | 0.192 | 0.177 | 0.120 |
| 300 | 0.332 | 0.347 | 0.316 | 0.322 | 0.317 | 0.293 | 0.218 |
| 600 | 0.457 | 0.462 | 0.448 | 0.466 | 0.490 | 0.459 | 0.319 |

#### Third-order force constants

Each atom of the primitive cell was moved by ±0.03 Å along each axis, together with each atom within 5.65 Å of it, in a supercell of 120 atoms. That took 99,792 supercells. From the force F on a third atom, Φ = −[F(+,+) − F(+,−) − F(−,+) + F(−,−)]/(4h²), where h is the step. The constants were kept for the 66,444 ordered sets of three atoms, the first in the primitive cell, that all lie within that range of one another. They should not depend on the order of the three, and averaging over the orders changed them by 1.28%. They should also sum to zero over any one atom, since moving the whole crystal costs nothing. The cut-off breaks that rule slightly, and restoring it changed them by 1.37%.

#### Widths

A mode decays into two others, or merges with one, at a rate given by the golden rule, and its width is that rate over 2π. The sum runs over a mesh of 64 wave vectors, of which 36 are distinct, with tetrahedra for the conservation of energy. Natural isotopes add a width that doesn't depend on temperature. Widths here are full widths in THz, and a lifetime is τ = 1/(2π × width). These are the optical modes at Γ. The rule fails for a mode that is wider than its frequency, and overstates the isotopes' width in a flat branch. No separate long-range electric term is added to the phonons, so the splitting of longitudinal from transverse optical modes is missing at Γ and rough near it.

| Mode | THz | Width at 100 K | 300 K | 600 K | From isotopes | Lifetime at 300 K (ps) |
| --- | --- | --- | --- | --- | --- | --- |
| 4 | 0.94 | 0.0209 | 0.0687 | 0.1386 | 0.0000 | 2.32 |
| 5 | 1.01 | 0.0204 | 0.0667 | 0.1346 | 0.0000 | 2.38 |
| 6 | 1.04 | 0.0207 | 0.0681 | 0.1374 | 0.0000 | 2.34 |
| 7 | 1.10 | 0.0168 | 0.0559 | 0.1128 | 0.0000 | 2.85 |
| 8 | 1.18 | 0.0217 | 0.0717 | 0.1448 | 0.0000 | 2.22 |
| 9 | 1.19 | 0.0189 | 0.0631 | 0.1276 | 0.0000 | 2.52 |
| 10 | 1.20 | 0.0214 | 0.0711 | 0.1437 | 0.0000 | 2.24 |
| 11 | 1.23 | 0.0216 | 0.0720 | 0.1457 | 0.0000 | 2.21 |
| 12 | 1.28 | 0.0213 | 0.0705 | 0.1424 | 0.0000 | 2.26 |
| 13 | 1.28 | 0.0207 | 0.0686 | 0.1385 | 0.0000 | 2.32 |
| 14 | 1.32 | 0.0211 | 0.0696 | 0.1404 | 0.0000 | 2.29 |
| 15 | 1.34 | 0.0213 | 0.0706 | 0.1425 | 0.0000 | 2.26 |
| 16 | 1.37 | 0.0203 | 0.0684 | 0.1384 | 0.0000 | 2.33 |
| 17 | 1.38 | 0.0211 | 0.0701 | 0.1416 | 0.0000 | 2.27 |
| 18 | 1.40 | 0.0206 | 0.0686 | 0.1386 | 0.0000 | 2.32 |
| 19 | 1.43 | 0.0188 | 0.0629 | 0.1272 | 0.0000 | 2.53 |
| 20 | 1.44 | 0.0196 | 0.0647 | 0.1306 | 0.0000 | 2.46 |
| 21 | 1.46 | 0.0203 | 0.0674 | 0.1362 | 0.0000 | 2.36 |
| 22 | 1.49 | 0.0206 | 0.0706 | 0.1432 | 0.0000 | 2.25 |
| 23 | 1.50 | 0.0183 | 0.0607 | 0.1225 | 0.0000 | 2.62 |
| 24 | 1.50 | 0.0196 | 0.0670 | 0.1358 | 0.0000 | 2.38 |
| 25 | 1.52 | 0.0208 | 0.0685 | 0.1382 | 0.0000 | 2.32 |
| 26 | 1.54 | 0.0203 | 0.0683 | 0.1382 | 0.0000 | 2.33 |
| 27 | 1.55 | 0.0186 | 0.0622 | 0.1258 | 0.0000 | 2.56 |
| 28 | 1.58 | 0.0204 | 0.0675 | 0.1364 | 0.0000 | 2.36 |
| 29 | 1.59 | 0.0222 | 0.0737 | 0.1489 | 0.0000 | 2.16 |
| 30 | 1.61 | 0.0213 | 0.0705 | 0.1424 | 0.0000 | 2.26 |
| 31 | 1.64 | 0.0234 | 0.0784 | 0.1585 | 0.0000 | 2.03 |
| 32 | 1.64 | 0.0191 | 0.0639 | 0.1293 | 0.0000 | 2.49 |
| 33 | 1.66 | 0.0208 | 0.0691 | 0.1396 | 0.0000 | 2.30 |
| 34 | 1.69 | 0.0220 | 0.0739 | 0.1494 | 0.0000 | 2.15 |
| 35 | 1.69 | 0.0202 | 0.0680 | 0.1377 | 0.0000 | 2.34 |
| 36 | 1.71 | 0.0205 | 0.0680 | 0.1374 | 0.0000 | 2.34 |
| 37 | 1.73 | 0.0230 | 0.0766 | 0.1548 | 0.0000 | 2.08 |
| 38 | 1.76 | 0.0209 | 0.0695 | 0.1405 | 0.0000 | 2.29 |
| 39 | 1.78 | 0.0212 | 0.0709 | 0.1433 | 0.0000 | 2.25 |
| 40 | 1.78 | 0.0220 | 0.0726 | 0.1466 | 0.0000 | 2.19 |
| 41 | 1.79 | 0.0243 | 0.0808 | 0.1633 | 0.0000 | 1.97 |
| 42 | 1.81 | 0.0221 | 0.0739 | 0.1495 | 0.0000 | 2.15 |
| 43 | 1.82 | 0.0224 | 0.0746 | 0.1506 | 0.0000 | 2.13 |
| 44 | 1.83 | 0.0249 | 0.0827 | 0.1671 | 0.0000 | 1.92 |
| 45 | 1.84 | 0.0231 | 0.0770 | 0.1556 | 0.0000 | 2.07 |
| 46 | 1.85 | 0.0210 | 0.0704 | 0.1423 | 0.0000 | 2.26 |
| 47 | 1.86 | 0.0218 | 0.0727 | 0.1469 | 0.0000 | 2.19 |
| 48 | 1.89 | 0.0239 | 0.0795 | 0.1607 | 0.0000 | 2.00 |
| 49 | 1.90 | 0.0252 | 0.0840 | 0.1698 | 0.0000 | 1.89 |
| 50 | 1.91 | 0.0244 | 0.0813 | 0.1644 | 0.0000 | 1.96 |
| 51 | 1.92 | 0.0243 | 0.0808 | 0.1632 | 0.0000 | 1.97 |
| 52 | 1.93 | 0.0268 | 0.0888 | 0.1795 | 0.0000 | 1.79 |
| 53 | 1.95 | 0.0256 | 0.0844 | 0.1703 | 0.0001 | 1.89 |
| 54 | 1.98 | 0.0236 | 0.0781 | 0.1578 | 0.0000 | 2.04 |
| 55 | 2.00 | 0.0244 | 0.0806 | 0.1628 | 0.0000 | 1.97 |
| 56 | 2.02 | 0.0260 | 0.0869 | 0.1758 | 0.0000 | 1.83 |
| 57 | 2.03 | 0.0227 | 0.0747 | 0.1509 | 0.0001 | 2.13 |
| 58 | 2.05 | 0.0269 | 0.0884 | 0.1784 | 0.0000 | 1.80 |
| 59 | 2.07 | 0.0274 | 0.0937 | 0.1902 | 0.0000 | 1.70 |
| 60 | 2.08 | 0.0232 | 0.0760 | 0.1533 | 0.0000 | 2.09 |
| 61 | 2.10 | 0.0250 | 0.0820 | 0.1655 | 0.0001 | 1.94 |
| 62 | 2.14 | 0.0272 | 0.0884 | 0.1784 | 0.0001 | 1.80 |
| 63 | 2.17 | 0.0275 | 0.0893 | 0.1801 | 0.0000 | 1.78 |
| 64 | 2.20 | 0.0269 | 0.0875 | 0.1765 | 0.0001 | 1.82 |
| 65 | 2.21 | 0.0252 | 0.0817 | 0.1646 | 0.0000 | 1.95 |
| 66 | 2.22 | 0.0301 | 0.0973 | 0.1960 | 0.0001 | 1.64 |
| 67 | 2.23 | 0.0280 | 0.0911 | 0.1837 | 0.0001 | 1.75 |
| 68 | 2.26 | 0.0302 | 0.0973 | 0.1961 | 0.0001 | 1.63 |
| 69 | 2.29 | 0.0285 | 0.0930 | 0.1875 | 0.0001 | 1.71 |
| 70 | 2.29 | 0.0296 | 0.0955 | 0.1924 | 0.0001 | 1.67 |
| 71 | 2.32 | 0.0278 | 0.0896 | 0.1805 | 0.0001 | 1.78 |
| 72 | 2.33 | 0.0311 | 0.1003 | 0.2021 | 0.0001 | 1.59 |
| 73 | 2.36 | 0.0294 | 0.0948 | 0.1909 | 0.0001 | 1.68 |
| 74 | 2.37 | 0.0280 | 0.0902 | 0.1816 | 0.0000 | 1.76 |
| 75 | 2.41 | 0.0326 | 0.1043 | 0.2101 | 0.0001 | 1.52 |
| 76 | 2.42 | 0.0304 | 0.0981 | 0.1977 | 0.0001 | 1.62 |
| 77 | 2.47 | 0.0301 | 0.0961 | 0.1935 | 0.0001 | 1.65 |
| 78 | 2.47 | 0.0306 | 0.0985 | 0.1985 | 0.0000 | 1.61 |
| 79 | 2.47 | 0.0315 | 0.1013 | 0.2040 | 0.0000 | 1.57 |
| 80 | 2.50 | 0.0313 | 0.0999 | 0.2011 | 0.0001 | 1.59 |
| 81 | 2.55 | 0.0364 | 0.1145 | 0.2302 | 0.0001 | 1.39 |
| 82 | 2.56 | 0.0355 | 0.1120 | 0.2251 | 0.0001 | 1.42 |
| 83 | 2.56 | 0.0335 | 0.1062 | 0.2137 | 0.0002 | 1.50 |
| 84 | 2.59 | 0.0328 | 0.1025 | 0.2060 | 0.0001 | 1.55 |
| 85 | 2.61 | 0.0351 | 0.1108 | 0.2228 | 0.0001 | 1.43 |
| 86 | 2.63 | 0.0395 | 0.1228 | 0.2466 | 0.0001 | 1.30 |
| 87 | 2.66 | 0.0339 | 0.1064 | 0.2137 | 0.0001 | 1.50 |
| 88 | 2.68 | 0.0367 | 0.1150 | 0.2310 | 0.0001 | 1.38 |
| 89 | 2.71 | 0.0398 | 0.1228 | 0.2464 | 0.0000 | 1.30 |
| 90 | 2.73 | 0.0364 | 0.1138 | 0.2287 | 0.0001 | 1.40 |
| 91 | 2.76 | 0.0414 | 0.1286 | 0.2581 | 0.0001 | 1.24 |
| 92 | 2.76 | 0.0421 | 0.1294 | 0.2594 | 0.0001 | 1.23 |
| 93 | 2.78 | 0.0437 | 0.1361 | 0.2732 | 0.0001 | 1.17 |
| 94 | 2.80 | 0.0449 | 0.1392 | 0.2794 | 0.0001 | 1.14 |
| 95 | 2.86 | 0.0476 | 0.1459 | 0.2925 | 0.0000 | 1.09 |
| 96 | 2.87 | 0.0484 | 0.1495 | 0.3001 | 0.0001 | 1.06 |
| 97 | 2.88 | 0.0513 | 0.1582 | 0.3173 | 0.0002 | 1.01 |
| 98 | 2.90 | 0.0550 | 0.1702 | 0.3415 | 0.0001 | 0.935 |
| 99 | 2.93 | 0.0554 | 0.1701 | 0.3411 | 0.0001 | 0.935 |
| 100 | 2.98 | 0.0551 | 0.1679 | 0.3365 | 0.0001 | 0.947 |
| 101 | 2.99 | 0.0499 | 0.1522 | 0.3049 | 0.0001 | 1.05 |
| 102 | 3.01 | 0.0594 | 0.1791 | 0.3585 | 0.0001 | 0.888 |
| 103 | 3.05 | 0.0567 | 0.1718 | 0.3441 | 0.0001 | 0.926 |
| 104 | 3.09 | 0.0648 | 0.1966 | 0.3937 | 0.0002 | 0.809 |
| 105 | 3.11 | 0.0617 | 0.1851 | 0.3702 | 0.0001 | 0.860 |
| 106 | 3.16 | 0.0748 | 0.2246 | 0.4494 | 0.0002 | 0.708 |
| 107 | 3.17 | 0.0714 | 0.2138 | 0.4277 | 0.0002 | 0.744 |
| 108 | 3.20 | 0.0613 | 0.1835 | 0.3671 | 0.0001 | 0.867 |
| 109 | 3.25 | 0.0725 | 0.2169 | 0.4339 | 0.0002 | 0.733 |
| 110 | 3.27 | 0.0716 | 0.2147 | 0.4295 | 0.0003 | 0.741 |
| 111 | 3.30 | 0.0845 | 0.2526 | 0.5052 | 0.0003 | 0.629 |
| 112 | 3.32 | 0.0805 | 0.2404 | 0.4807 | 0.0002 | 0.661 |
| 113 | 3.36 | 0.0782 | 0.2343 | 0.4687 | 0.0003 | 0.678 |
| 114 | 3.39 | 0.0846 | 0.2525 | 0.5049 | 0.0002 | 0.630 |
| 115 | 3.44 | 0.1125 | 0.3350 | 0.6697 | 0.0005 | 0.474 |
| 116 | 3.48 | 0.0944 | 0.2790 | 0.5573 | 0.0003 | 0.570 |
| 117 | 3.49 | 0.0945 | 0.2796 | 0.5587 | 0.0007 | 0.568 |
| 118 | 3.54 | 0.0789 | 0.2318 | 0.4627 | 0.0002 | 0.686 |
| 119 | 3.56 | 0.0931 | 0.2716 | 0.5418 | 0.0001 | 0.586 |
| 120 | 3.57 | 0.1047 | 0.3079 | 0.6148 | 0.0002 | 0.516 |
| 121 | 3.64 | 0.0990 | 0.2892 | 0.5770 | 0.0005 | 0.549 |
| 122 | 3.68 | 0.1067 | 0.3110 | 0.6203 | 0.0003 | 0.511 |
| 123 | 3.70 | 0.0971 | 0.2876 | 0.5747 | 0.0003 | 0.553 |
| 124 | 3.74 | 0.0930 | 0.2729 | 0.5447 | 0.0022 | 0.579 |
| 125 | 3.76 | 0.1143 | 0.3535 | 0.7095 | 0.0015 | 0.448 |
| 126 | 3.81 | 0.0994 | 0.2933 | 0.5858 | 0.0025 | 0.538 |
| 127 | 3.84 | 0.0889 | 0.2564 | 0.5110 | 0.0006 | 0.619 |
| 128 | 3.86 | 0.0996 | 0.2959 | 0.5914 | 0.0014 | 0.535 |
| 129 | 3.89 | 0.1142 | 0.3480 | 0.6974 | 0.0061 | 0.449 |
| 130 | 3.94 | 0.0970 | 0.2869 | 0.5732 | 0.0003 | 0.554 |
| 131 | 3.98 | 0.0963 | 0.2780 | 0.5540 | 0.0010 | 0.571 |
| 132 | 4.12 | 0.0943 | 0.2681 | 0.5335 | 0.0028 | 0.587 |
| 133 | 4.19 | 0.0877 | 0.2522 | 0.5024 | 0.0032 | 0.623 |
| 134 | 4.27 | 0.0861 | 0.2496 | 0.4976 | 0.0046 | 0.626 |
| 135 | 4.30 | 0.0892 | 0.2577 | 0.5136 | 0.0010 | 0.615 |
| 136 | 4.32 | 0.0941 | 0.2721 | 0.5422 | 0.0049 | 0.575 |
| 137 | 4.35 | 0.0948 | 0.2716 | 0.5408 | 0.0017 | 0.582 |
| 138 | 4.38 | 0.0906 | 0.2599 | 0.5176 | 0.0138 | 0.582 |
| 139 | 4.42 | 0.0895 | 0.2592 | 0.5166 | 0.0124 | 0.586 |
| 140 | 4.43 | 0.0874 | 0.2517 | 0.5014 | 0.0111 | 0.606 |
| 141 | 4.44 | 0.0901 | 0.2594 | 0.5169 | 0.0176 | 0.575 |
| 142 | 4.59 | 0.0898 | 0.2551 | 0.5075 | 0.0169 | 0.585 |
| 143 | 4.61 | 0.0866 | 0.2450 | 0.4872 | 0.0220 | 0.596 |
| 144 | 4.68 | 0.0747 | 0.2100 | 0.4174 | 0.0426 | 0.630 |
| 145 | 4.69 | 0.0949 | 0.2682 | 0.5334 | 0.0092 | 0.574 |
| 146 | 4.74 | 0.0693 | 0.1944 | 0.3861 | 0.0437 | 0.668 |
| 147 | 4.77 | 0.0702 | 0.1968 | 0.3910 | 0.0308 | 0.699 |
| 148 | 4.87 | 0.0765 | 0.2134 | 0.4237 | 0.0223 | 0.675 |
| 149 | 4.90 | 0.0821 | 0.2291 | 0.4548 | 0.0341 | 0.605 |
| 150 | 4.94 | 0.0754 | 0.2094 | 0.4156 | 0.0377 | 0.644 |
| 151 | 4.97 | 0.0727 | 0.2021 | 0.4012 | 0.0133 | 0.739 |
| 152 | 5.00 | 0.0736 | 0.2043 | 0.4054 | 0.0409 | 0.649 |
| 153 | 5.06 | 0.0729 | 0.2027 | 0.4022 | 0.0534 | 0.622 |
| 154 | 5.06 | 0.0715 | 0.1978 | 0.3924 | 0.0052 | 0.784 |
| 155 | 5.10 | 0.0713 | 0.1974 | 0.3916 | 0.0011 | 0.802 |
| 156 | 5.12 | 0.0789 | 0.2178 | 0.4320 | 0.0728 | 0.548 |
| 157 | 5.15 | 0.0817 | 0.2256 | 0.4474 | 0.0125 | 0.668 |
| 158 | 5.17 | 0.0796 | 0.2197 | 0.4358 | 0.0328 | 0.630 |
| 159 | 5.22 | 0.0807 | 0.2254 | 0.4477 | 0.0048 | 0.691 |
| 160 | 5.24 | 0.0697 | 0.2091 | 0.4186 | 0.0178 | 0.701 |
| 161 | 5.28 | 0.0802 | 0.2258 | 0.4490 | 0.0420 | 0.594 |
| 162 | 5.28 | 0.1038 | 0.2887 | 0.5731 | 0.0421 | 0.481 |
| 163 | 5.31 | 0.0917 | 0.2524 | 0.5003 | 0.0311 | 0.562 |
| 164 | 5.36 | 0.1014 | 0.2815 | 0.5587 | the rule fails | none |
| 165 | 5.39 | 0.1009 | 0.2772 | 0.5494 | 0.0328 | 0.513 |
| 166 | 5.43 | 0.0965 | 0.2645 | 0.5241 | 0.2609 | 0.303 |
| 167 | 5.45 | 0.0957 | 0.2624 | 0.5200 | 0.0215 | 0.561 |
| 168 | 5.50 | 0.0908 | 0.2487 | 0.4929 | 0.0000 | 0.640 |
| 169 | 5.63 | 0.0956 | 0.2613 | 0.5177 | 0.0000 | 0.609 |
| 170 | 5.81 | 0.0394 | 0.1319 | 0.2671 | 0.0007 | 1.20 |
| 171 | 6.16 | 0.0385 | 0.1203 | 0.2419 | 0.0000 | 1.32 |
| 172 | 6.44 | 0.0367 | 0.1111 | 0.2225 | 0.0001 | 1.43 |
| 173 | 6.63 | 0.0402 | 0.1134 | 0.2254 | 0.0000 | 1.40 |
| 174 | 6.76 | 0.0098 | 0.0286 | 0.0570 | 0.0008 | 5.41 |
| 175 | 6.81 | 0.0069 | 0.0198 | 0.0394 | 0.0032 | 6.93 |
| 176 | 7.16 | 0.0408 | 0.1088 | 0.2148 | 0.0000 | 1.46 |
| 177 | 7.30 | 0.0367 | 0.0981 | 0.1937 | 0.0000 | 1.62 |
| 178 | 7.31 | 0.0486 | 0.1293 | 0.2553 | 0.0000 | 1.23 |
| 179 | 7.53 | 0.0492 | 0.1297 | 0.2557 | 0.0002 | 1.22 |
| 180 | 7.64 | 0.0515 | 0.1355 | 0.2670 | 0.0004 | 1.17 |

Over the whole mesh at 300 K, with the branches numbered by frequency and the means weighted by heat capacity:

| Branch | Mean THz | Heat capacity (kJ/(m³ K)) | Mean speed (km/s) | Mean width (THz) | Particle conductivity (mW/(m K)) |
| --- | --- | --- | --- | --- | --- |
| 1 | 0.55 | 13.5 | 1.067 | 0.0270 | 48.5 |
| 2 | 0.64 | 13.5 | 0.997 | 0.0293 | 43.9 |
| 3 | 0.79 | 13.5 | 0.858 | 0.0411 | 37.1 |
| 4 | 0.88 | 13.7 | 0.713 | 0.0460 | 18.3 |
| 5 | 0.97 | 13.7 | 0.607 | 0.0510 | 10.7 |
| 6 | 1.02 | 13.7 | 0.419 | 0.0549 | 3.3 |
| 7 | 1.07 | 13.7 | 0.447 | 0.0554 | 3.5 |
| 8 | 1.12 | 13.7 | 0.432 | 0.0585 | 3.4 |
| 9 | 1.16 | 13.7 | 0.366 | 0.0595 | 2.3 |
| 10 | 1.20 | 13.7 | 0.333 | 0.0631 | 1.9 |
| 11 | 1.23 | 13.7 | 0.248 | 0.0642 | 1.0 |
| 12 | 1.27 | 13.7 | 0.223 | 0.0645 | 0.8 |
| 13 | 1.29 | 13.7 | 0.328 | 0.0645 | 2.3 |
| 14 | 1.32 | 13.7 | 0.261 | 0.0654 | 1.2 |
| 15 | 1.35 | 13.7 | 0.234 | 0.0664 | 0.8 |
| 16 | 1.37 | 13.7 | 0.208 | 0.0684 | 0.6 |
| 17 | 1.40 | 13.7 | 0.229 | 0.0677 | 0.8 |
| 18 | 1.42 | 13.7 | 0.171 | 0.0679 | 0.4 |
| 19 | 1.44 | 13.7 | 0.179 | 0.0674 | 0.5 |
| 20 | 1.46 | 13.7 | 0.163 | 0.0680 | 0.4 |
| 21 | 1.48 | 13.7 | 0.176 | 0.0692 | 0.5 |
| 22 | 1.50 | 13.7 | 0.164 | 0.0719 | 0.4 |
| 23 | 1.52 | 13.7 | 0.158 | 0.0707 | 0.3 |
| 24 | 1.54 | 13.7 | 0.166 | 0.0700 | 0.4 |
| 25 | 1.56 | 13.7 | 0.205 | 0.0701 | 0.6 |
| 26 | 1.57 | 13.7 | 0.152 | 0.0701 | 0.3 |
| 27 | 1.59 | 13.7 | 0.167 | 0.0693 | 0.4 |
| 28 | 1.61 | 13.7 | 0.141 | 0.0680 | 0.3 |
| 29 | 1.62 | 13.7 | 0.167 | 0.0696 | 0.5 |
| 30 | 1.64 | 13.7 | 0.142 | 0.0701 | 0.3 |
| 31 | 1.65 | 13.7 | 0.154 | 0.0692 | 0.3 |
| 32 | 1.67 | 13.7 | 0.152 | 0.0705 | 0.4 |
| 33 | 1.68 | 13.7 | 0.176 | 0.0716 | 0.4 |
| 34 | 1.70 | 13.7 | 0.145 | 0.0719 | 0.3 |
| 35 | 1.71 | 13.7 | 0.144 | 0.0715 | 0.3 |
| 36 | 1.73 | 13.7 | 0.155 | 0.0728 | 0.3 |
| 37 | 1.74 | 13.7 | 0.150 | 0.0721 | 0.3 |
| 38 | 1.76 | 13.7 | 0.141 | 0.0718 | 0.3 |
| 39 | 1.77 | 13.7 | 0.120 | 0.0722 | 0.2 |
| 40 | 1.79 | 13.7 | 0.111 | 0.0731 | 0.2 |
| 41 | 1.80 | 13.7 | 0.128 | 0.0737 | 0.2 |
| 42 | 1.81 | 13.7 | 0.110 | 0.0736 | 0.2 |
| 43 | 1.83 | 13.6 | 0.114 | 0.0760 | 0.2 |
| 44 | 1.84 | 13.6 | 0.122 | 0.0766 | 0.2 |
| 45 | 1.86 | 13.6 | 0.115 | 0.0757 | 0.2 |
| 46 | 1.87 | 13.6 | 0.119 | 0.0768 | 0.2 |
| 47 | 1.88 | 13.6 | 0.122 | 0.0766 | 0.2 |
| 48 | 1.90 | 13.6 | 0.127 | 0.0786 | 0.2 |
| 49 | 1.92 | 13.6 | 0.128 | 0.0776 | 0.2 |
| 50 | 1.93 | 13.6 | 0.147 | 0.0788 | 0.3 |
| 51 | 1.94 | 13.6 | 0.127 | 0.0787 | 0.2 |
| 52 | 1.96 | 13.6 | 0.127 | 0.0795 | 0.2 |
| 53 | 1.97 | 13.6 | 0.136 | 0.0801 | 0.2 |
| 54 | 1.99 | 13.6 | 0.135 | 0.0814 | 0.2 |
| 55 | 2.01 | 13.6 | 0.122 | 0.0816 | 0.2 |
| 56 | 2.02 | 13.6 | 0.110 | 0.0812 | 0.1 |
| 57 | 2.04 | 13.6 | 0.115 | 0.0826 | 0.1 |
| 58 | 2.06 | 13.6 | 0.130 | 0.0838 | 0.2 |
| 59 | 2.07 | 13.6 | 0.147 | 0.0849 | 0.3 |
| 60 | 2.09 | 13.6 | 0.131 | 0.0840 | 0.2 |
| 61 | 2.10 | 13.6 | 0.123 | 0.0858 | 0.2 |
| 62 | 2.12 | 13.6 | 0.124 | 0.0875 | 0.2 |
| 63 | 2.14 | 13.6 | 0.127 | 0.0866 | 0.2 |
| 64 | 2.16 | 13.6 | 0.163 | 0.0859 | 0.3 |
| 65 | 2.18 | 13.6 | 0.142 | 0.0865 | 0.2 |
| 66 | 2.19 | 13.6 | 0.146 | 0.0901 | 0.2 |
| 67 | 2.21 | 13.6 | 0.150 | 0.0902 | 0.3 |
| 68 | 2.23 | 13.6 | 0.158 | 0.0908 | 0.3 |
| 69 | 2.25 | 13.6 | 0.126 | 0.0921 | 0.2 |
| 70 | 2.27 | 13.6 | 0.129 | 0.0919 | 0.2 |
| 71 | 2.28 | 13.6 | 0.180 | 0.0925 | 0.4 |
| 72 | 2.31 | 13.6 | 0.150 | 0.0932 | 0.3 |
| 73 | 2.33 | 13.6 | 0.165 | 0.0932 | 0.3 |
| 74 | 2.35 | 13.6 | 0.169 | 0.0946 | 0.3 |
| 75 | 2.37 | 13.6 | 0.171 | 0.0946 | 0.3 |
| 76 | 2.39 | 13.6 | 0.163 | 0.0961 | 0.3 |
| 77 | 2.41 | 13.6 | 0.161 | 0.0978 | 0.3 |
| 78 | 2.43 | 13.6 | 0.160 | 0.0987 | 0.3 |
| 79 | 2.46 | 13.6 | 0.160 | 0.1000 | 0.3 |
| 80 | 2.48 | 13.6 | 0.164 | 0.1029 | 0.3 |
| 81 | 2.51 | 13.6 | 0.164 | 0.1048 | 0.3 |
| 82 | 2.53 | 13.6 | 0.194 | 0.1051 | 0.4 |
| 83 | 2.55 | 13.6 | 0.214 | 0.1055 | 0.5 |
| 84 | 2.57 | 13.6 | 0.148 | 0.1079 | 0.2 |
| 85 | 2.60 | 13.6 | 0.158 | 0.1101 | 0.2 |
| 86 | 2.62 | 13.5 | 0.165 | 0.1134 | 0.3 |
| 87 | 2.64 | 13.5 | 0.137 | 0.1139 | 0.2 |
| 88 | 2.66 | 13.5 | 0.141 | 0.1153 | 0.2 |
| 89 | 2.69 | 13.5 | 0.151 | 0.1215 | 0.2 |
| 90 | 2.71 | 13.5 | 0.160 | 0.1247 | 0.2 |
| 91 | 2.73 | 13.5 | 0.140 | 0.1290 | 0.1 |
| 92 | 2.75 | 13.5 | 0.122 | 0.1313 | 0.1 |
| 93 | 2.77 | 13.5 | 0.163 | 0.1351 | 0.2 |
| 94 | 2.80 | 13.5 | 0.147 | 0.1395 | 0.2 |
| 95 | 2.83 | 13.5 | 0.177 | 0.1445 | 0.2 |
| 96 | 2.86 | 13.5 | 0.156 | 0.1509 | 0.1 |
| 97 | 2.88 | 13.5 | 0.143 | 0.1542 | 0.1 |
| 98 | 2.92 | 13.5 | 0.167 | 0.1591 | 0.2 |
| 99 | 2.94 | 13.5 | 0.139 | 0.1637 | 0.1 |
| 100 | 2.97 | 13.5 | 0.149 | 0.1663 | 0.1 |
| 101 | 3.01 | 13.5 | 0.147 | 0.1732 | 0.1 |
| 102 | 3.04 | 13.5 | 0.146 | 0.1782 | 0.1 |
| 103 | 3.06 | 13.5 | 0.158 | 0.1830 | 0.1 |
| 104 | 3.09 | 13.5 | 0.157 | 0.1913 | 0.1 |
| 105 | 3.12 | 13.5 | 0.144 | 0.1955 | 0.1 |
| 106 | 3.15 | 13.5 | 0.155 | 0.2054 | 0.1 |
| 107 | 3.18 | 13.5 | 0.154 | 0.2132 | 0.1 |
| 108 | 3.21 | 13.4 | 0.182 | 0.2186 | 0.1 |
| 109 | 3.24 | 13.4 | 0.164 | 0.2270 | 0.1 |
| 110 | 3.27 | 13.4 | 0.167 | 0.2355 | 0.1 |
| 111 | 3.31 | 13.4 | 0.189 | 0.2474 | 0.1 |
| 112 | 3.34 | 13.4 | 0.143 | 0.2532 | 0.1 |
| 113 | 3.37 | 13.4 | 0.155 | 0.2635 | 0.1 |
| 114 | 3.40 | 13.4 | 0.154 | 0.2647 | 0.1 |
| 115 | 3.43 | 13.4 | 0.149 | 0.2793 | 0.1 |
| 116 | 3.46 | 13.4 | 0.156 | 0.2820 | 0.1 |
| 117 | 3.49 | 13.4 | 0.145 | 0.2849 | 0.1 |
| 118 | 3.52 | 13.4 | 0.158 | 0.2838 | 0.1 |
| 119 | 3.55 | 13.4 | 0.148 | 0.2884 | 0.1 |
| 120 | 3.59 | 13.4 | 0.153 | 0.2957 | 0.1 |
| 121 | 3.63 | 13.4 | 0.103 | 0.2853 | 0.0 |
| 122 | 3.68 | 13.4 | 0.139 | 0.2850 | 0.1 |
| 123 | 3.71 | 13.3 | 0.103 | 0.2837 | 0.0 |
| 124 | 3.75 | 13.3 | 0.076 | 0.2933 | 0.0 |
| 125 | 3.78 | 13.3 | 0.126 | 0.2969 | 0.1 |
| 126 | 3.81 | 13.3 | 0.141 | 0.2919 | 0.1 |
| 127 | 3.84 | 13.3 | 0.193 | 0.2945 | 0.1 |
| 128 | 3.88 | 13.3 | 0.118 | 0.3137 | 0.0 |
| 129 | 3.92 | 13.3 | 0.103 | 0.3147 | 0.0 |
| 130 | 3.96 | 13.3 | 0.201 | 0.3112 | 0.1 |
| 131 | 4.03 | 13.3 | 0.200 | 0.2843 | 0.1 |
| 132 | 4.10 | 13.3 | 0.298 | 0.2847 | 0.4 |
| 133 | 4.15 | 13.3 | 0.176 | 0.2698 | 0.1 |
| 134 | 4.21 | 13.2 | 0.284 | 0.2705 | 0.3 |
| 135 | 4.26 | 13.2 | 0.314 | 0.2575 | 0.4 |
| 136 | 4.33 | 13.2 | 0.095 | 0.2624 | 0.0 |
| 137 | 4.37 | 13.2 | 0.086 | 0.2734 | 0.0 |
| 138 | 4.41 | 13.2 | 0.187 | 0.2734 | 0.1 |
| 139 | 4.44 | 13.2 | 0.147 | 0.2707 | 0.1 |
| 140 | 4.48 | 13.2 | 0.365 | 0.2600 | 0.7 |
| 141 | 4.53 | 13.2 | 0.236 | 0.2558 | 0.3 |
| 142 | 4.60 | 13.1 | 0.212 | 0.2559 | 0.3 |
| 143 | 4.63 | 13.1 | 0.273 | 0.2564 | 0.3 |
| 144 | 4.67 | 13.1 | 0.103 | 0.2812 | 0.1 |
| 145 | 4.71 | 13.1 | 0.117 | 0.2689 | 0.0 |
| 146 | 4.73 | 13.1 | 0.039 | 0.2823 | 0.0 |
| 147 | 4.76 | 13.1 | 0.087 | 0.2600 | 0.0 |
| 148 | 4.84 | 13.1 | 0.397 | 0.2200 | 0.9 |
| 149 | 4.88 | 13.1 | 0.152 | 0.2286 | 0.1 |
| 150 | 4.92 | 13.1 | 0.109 | 0.2277 | 0.1 |
| 151 | 4.96 | 13.0 | 0.121 | 0.2401 | 0.1 |
| 152 | 4.99 | 13.0 | 0.071 | 0.2562 | 0.0 |
| 153 | 5.01 | 13.0 | 0.134 | 0.2528 | 0.1 |
| 154 | 5.05 | 13.0 | 0.149 | 0.2442 | 0.1 |
| 155 | 5.10 | 13.0 | 0.094 | 0.2760 | 0.0 |
| 156 | 5.12 | 13.0 | 0.088 | 0.2824 | 0.0 |
| 157 | 5.16 | 13.0 | 0.063 | 0.4153 | 0.0 |
| 158 | 5.19 | 13.0 | 0.087 | 0.2766 | 0.0 |
| 159 | 5.23 | 13.0 | 0.051 | 0.2863 | 0.0 |
| 160 | 5.25 | 13.0 | 0.044 | 0.2764 | 0.0 |
| 161 | 5.28 | 13.0 | 0.077 | 0.2730 | 0.0 |
| 162 | 5.30 | 13.0 | 0.068 | 0.2820 | 0.0 |
| 163 | 5.32 | 12.9 | 0.120 | 0.2898 | 0.1 |
| 164 | 5.36 | 12.9 | 0.027 | the rule fails | 0.0 |
| 165 | 5.38 | 12.9 | 0.029 | 0.4325 | 0.0 |
| 166 | 5.44 | 12.9 | 0.051 | 0.3997 | 0.0 |
| 167 | 5.46 | 12.9 | 0.087 | 0.3745 | 0.0 |
| 168 | 5.49 | 12.9 | 0.053 | 0.3735 | 0.0 |
| 169 | 5.61 | 12.9 | 0.066 | 0.4728 | 0.0 |
| 170 | 5.81 | 12.8 | 0.008 | 0.1378 | 0.0 |
| 171 | 6.15 | 12.7 | 0.010 | 0.1179 | 0.0 |
| 172 | 6.44 | 12.6 | 0.009 | 0.1133 | 0.0 |
| 173 | 6.63 | 12.5 | 0.007 | 0.1097 | 0.0 |
| 174 | 6.76 | 12.5 | 0.006 | 0.0292 | 0.0 |
| 175 | 6.81 | 12.5 | 0.005 | 0.0219 | 0.0 |
| 176 | 7.15 | 12.3 | 0.007 | 0.1079 | 0.0 |
| 177 | 7.30 | 12.3 | 0.007 | 0.0862 | 0.0 |
| 178 | 7.31 | 12.3 | 0.005 | 0.1370 | 0.0 |
| 179 | 7.54 | 12.2 | 0.007 | 0.1284 | 0.0 |
| 180 | 7.64 | 12.2 | 0.006 | 0.1399 | 0.0 |

The heat capacity comes to 2.41 MJ/(m³ K), and the last column to 0.209 W/(m K). The mean mode moves at 0.17 km/s and has a width of 0.16 THz, against a mean spacing between branches of 7.64/180 = 0.042 THz. Weighted by the particle conductivity, the median speed is 1.32 km/s, the median lifetime 6.2 ps and the median mean free path 9.3 nm.

#### The conductivity

Conductivities are in W/(m K). x, y and z are the Cartesian axes in which the conventional cell's unit vectors are a = (−1.000, 0.006, −0.009), b = (−0.192, −0.053, −0.980), c = (−0.266, −0.964, 0.007).

| T (K) | xx | yy | zz | yz | xz | xy | Mean as particles | Mean between branches | Mean in total | Width ÷ frequency, capped at 100%, mean by heat capacity |
| --- | --- | --- | --- | --- | --- | --- | --- | --- | --- | --- |
| 50 | 1.844 | 1.742 | 1.870 | −0.199 | −0.132 | 0.210 | 1.635 | 0.184 | 1.819 | 0.7% |
| 100 | 1.013 | 0.943 | 1.004 | −0.132 | −0.106 | 0.149 | 0.673 | 0.314 | 0.986 | 1.6% |
| 150 | 0.800 | 0.743 | 0.789 | −0.109 | −0.095 | 0.126 | 0.430 | 0.348 | 0.777 | 2.4% |
| 200 | 0.694 | 0.646 | 0.683 | −0.094 | −0.085 | 0.110 | 0.318 | 0.357 | 0.674 | 3.2% |
| 300 | 0.580 | 0.544 | 0.573 | −0.074 | −0.070 | 0.089 | 0.209 | 0.356 | 0.566 | 4.9% |
| 400 | 0.517 | 0.488 | 0.511 | −0.061 | −0.059 | 0.074 | 0.157 | 0.349 | 0.505 | 6.5% |
| 500 | 0.475 | 0.451 | 0.470 | −0.052 | −0.051 | 0.063 | 0.125 | 0.340 | 0.465 | 8.1% |
| 600 | 0.444 | 0.424 | 0.441 | −0.045 | −0.045 | 0.055 | 0.104 | 0.332 | 0.436 | 9.8% |
| 750 | 0.410 | 0.395 | 0.408 | −0.037 | −0.038 | 0.045 | 0.083 | 0.321 | 0.404 | 12.2% |
| 900 | 0.385 | 0.373 | 0.383 | −0.031 | −0.033 | 0.038 | 0.069 | 0.311 | 0.380 | 14.6% |

At 300 K the principal values are 0.468, 0.507 and 0.722, and the terms between branches give 63% of the mean. From 300 to 600 K the mean goes as T to the power −0.37, where particles with a classical heat capacity would give −1. The value at 50 K hangs on few modes, and is the least sure.

With the heat capacity C, the mean conductivity gives the diffusivity κ/C, which sets how fast a change of temperature spreads, and the effusivity √(κC), which sets how much heat a surface takes up.

| T (K) | κ (W/(m K)) | C (MJ/(m³ K)) | Diffusivity (mm²/s) | Effusivity (W √s/(m² K)) |
| --- | --- | --- | --- | --- |
| 100 | 0.986 | 2.01 | 0.490 | 1410 |
| 300 | 0.566 | 2.41 | 0.235 | 1170 |
| 600 | 0.436 | 2.46 | 0.178 | 1040 |

#### Which phonons carry it

| Frequency (THz) | Particle conductivity at 300 K (mW/(m K)) |
| --- | --- |
| 0.00 to 0.38 | 26.2 |
| 0.38 to 0.76 | 79.7 |
| 0.76 to 1.15 | 63.9 |
| 1.15 to 1.53 | 12.9 |
| 1.53 to 1.91 | 7.4 |
| 1.91 to 2.29 | 5.1 |
| 2.29 to 2.67 | 4.7 |
| 2.67 to 3.06 | 2.2 |
| 3.06 to 3.44 | 1.4 |
| 3.44 to 3.82 | 0.7 |
| 3.82 to 4.20 | 1.0 |
| 4.20 to 4.58 | 2.0 |
| 4.58 to 4.97 | 1.8 |
| 4.97 to 5.35 | 0.4 |
| 5.35 to 5.73 | 0.0 |
| 5.73 to 6.11 | 0.0 |
| 6.11 to 6.50 | 0.0 |
| 6.50 to 6.88 | 0.0 |
| 6.88 to 7.26 | 0.0 |
| 7.26 to 7.64 | 0.0 |

| Mean free path up to (nm) | Share of the particle conductivity |
| --- | --- |
| 0.12 | 0.7% |
| 0.24 | 3.0% |
| 0.48 | 8.9% |
| 0.96 | 16.0% |
| 1.9 | 21.9% |
| 3.9 | 32.7% |
| 7.7 | 47.2% |
| 15 | 67.1% |
| 31 | 92.4% |

Walls a distance L apart add a rate of about v/L to each mode. This is the mean conductivity with them, taking the terms between branches as unchanged, beside that of an isotopically pure crystal.

| T (K) | Large crystal | L = 10 nm | L = 30 nm | L = 100 nm | L = 1,000 nm | No isotopes |
| --- | --- | --- | --- | --- | --- | --- |
| 100 | 0.986 | 0.551 | 0.679 | 0.821 | 0.961 | 0.988 |
| 300 | 0.566 | 0.476 | 0.515 | 0.545 | 0.563 | 0.566 |
| 600 | 0.436 | 0.405 | 0.421 | 0.431 | 0.436 | 0.436 |

#### Convergence

At 300 K, as means over directions in W/(m K):

| Run | Wave vectors | Range of the constants (Å) | As particles | Between branches | Total |
| --- | --- | --- | --- | --- | --- |
| Main | 64 | 5.65 | 0.209 | 0.356 | 0.566 |
| Coarser mesh | 27 | 5.65 | 0.185 | 0.346 | 0.531 |
| Coarser mesh and shorter range | 27 | 4.63 | 0.193 | 0.347 | 0.540 |

The runs' differences give an error bar on the mean at 300 K. Where the finer mesh gives more, what a mesh misses is taken to go as its spacing.

| Source | Arithmetic | Change (W/(m K)) |
| --- | --- | --- |
| Mesh, carried on to an endless one | (0.566 − 0.531)/(∛(64/27) − 1) | 0.105 |
| Range of the constants | 0.540 − 0.531 | 0.009 |

The root of the sum of their squares is 0.105 W/(m K).

A finite mesh misses the longest sound waves, and relaxation times treat collisions that keep the crystal momentum as if they resisted the flow. Both tend to make the value too low, and leaving out four-phonon scattering and defects makes it too high.

### The polymorph's values

| T (K) | Mean over directions (W/(m K)) | Share from coherence between branches | Spread among orderings |
| --- | --- | --- | --- |
| 100 | 1.08 | 30% | 0.080 |
| 200 | 0.721 | 51% | 0.038 |
| 300 | 0.595 | 61% | 0.025 |
| 600 | 0.448 | 74% | 0.012 |
| 900 | 0.387 | 80% | 0.0074 |

At 300 K the mean is 0.60 ± 0.11 W/(m K). That bar is the mean's alone, and covers the mesh and the range of the third-order constants, but those constants weren't tested against DFT for ordering F3-106, ordering F3-1 or ordering F3-298. It doesn't cover the harmonic supercell's size, four-phonon scattering, the shift of frequencies with temperature or defects, which may matter more.

At 300 K ordering F3-106 conducts 0.591, 0.550 and 0.607 W/(m K) along its conventional axes a, b and c. Half of its particle part comes from mean free paths under 7.8 nm, and grains of 30 nm would bring the average over the orderings down to 0.538 W/(m K).

The error bar is the weighted mean of the orderings' own, which are 0.109 for ordering F3-106, 0.115 for ordering F3-1 and 0.105 for ordering F3-298. This is the lattice's part alone. If it is a metal, as in the DFT that relaxed it, the electrons carry heat too and scatter the phonons, and both are left out. In ordering F3-106 45% of the rms force at 600 K isn't harmonic, so its values at that temperature and above are rough. In ordering F3-1 47% of the rms force at 600 K isn't harmonic, so its values at that temperature and above are rough. In ordering F3-298 46% of the rms force at 600 K isn't harmonic, so its values at that temperature and above are rough. No separate long-range electric term is added to the phonons, so the splitting of longitudinal from transverse optical modes is missing at Γ and rough near it. The values are for a perfect crystal, and assume that the phase survives at each temperature.



## Inelastic neutron scattering of polymorph F3

The phonons here are calculated in the learned interatomic potential that was used for the structure search.

A neutron that creates a phonon loses that phonon's energy, so the scattering at each momentum transfer Q maps the spectrum. For one mode of angular frequency ω and eigenvector e, the strength is |Σ b·exp(−Q·U·Q/2)·(Q·e)/√m|²·(n + 1)·ħ/(2ω). Σ runs over the primitive cell's N atoms, b is the natural element's coherent scattering length in pymatgen's table, U the atom's mean square displacement, m its mass and n the mode's occupation. The dynamical matrix is taken at Q with the atoms' positions in its phases, so e already holds the phase factor through which the atoms interfere. S(Q, E) is the sum of the strengths in an energy bin, averaged over the directions of Q, and divided by N and by the bin's width. Modes under 0.1 THz are left out.

Polymorph F3 is an ensemble of orderings. This covers ordering F3-106 (P1, 60 atoms), ordering F3-1 (P1, 60 atoms) and ordering F3-298 (P1, 60 atoms), which stand for 56%, 36% and 8% of its weight at 300 K, each for itself and for any uncalculated orderings that are assigned to it.

### Ordering F3-106

The phonons are the learned potential's, from a supercell of 2700 atoms. In each of 40 shells of Q, 0.25 1/Å thick, 100 vectors were drawn at random. The table gives S(Q, E) in thousandths of fm² per meV and atom, averaged over ranges of Q in 1/Å. Empty rows are skipped. Below the optical modes the scattering comes from few of the vectors, and is the least sure. Warming fills the low modes, but its thermal factor also weakens every one-phonon line, so the warm spectrum can lie under the cold one at high energies.

| Energy (meV) | 20 K, Q 0 to 2 | 20 K, Q 2 to 4 | 20 K, Q 4 to 6 | 20 K, Q 6 to 8 | 20 K, Q 8 to 10 | 300 K, Q 2 to 10 |
| --- | --- | --- | --- | --- | --- | --- |
| 0.0 to 0.8 | 0.1 | 41.1 | 14.2 | 22.3 | 104.2 | 353.2 |
| 0.8 to 1.6 | 0.2 | 2.9 | 114.5 | 106.2 | 103.5 | 595.2 |
| 1.6 to 2.4 | 0.3 | 10.7 | 60.6 | 140.9 | 136.2 | 477.5 |
| 2.4 to 3.2 | 0.5 | 24.4 | 131.2 | 208.2 | 254.3 | 740.1 |
| 3.2 to 4.1 | 0.6 | 24.0 | 83.3 | 146.6 | 234.8 | 485.1 |
| 4.1 to 4.9 | 1.2 | 43.4 | 122.2 | 244.0 | 329.3 | 644.5 |
| 4.9 to 5.7 | 1.9 | 63.0 | 173.6 | 307.1 | 490.9 | 786.0 |
| 5.7 to 6.5 | 2.6 | 77.9 | 193.0 | 373.6 | 608.2 | 848.5 |
| 6.5 to 7.3 | 3.4 | 88.5 | 248.3 | 437.4 | 694.5 | 913.8 |
| 7.3 to 8.1 | 3.5 | 79.2 | 225.5 | 401.1 | 644.4 | 776.2 |
| 8.1 to 8.9 | 3.7 | 59.9 | 173.5 | 308.9 | 497.2 | 553.3 |
| 8.9 to 9.7 | 3.8 | 49.9 | 140.8 | 245.6 | 386.9 | 409.3 |
| 9.7 to 10.6 | 3.7 | 39.2 | 104.8 | 193.2 | 295.2 | 295.0 |
| 10.6 to 11.4 | 4.1 | 33.1 | 90.6 | 161.6 | 258.9 | 238.0 |
| 11.4 to 12.2 | 4.4 | 28.2 | 74.4 | 138.3 | 212.8 | 188.2 |
| 12.2 to 13.0 | 4.4 | 27.3 | 66.8 | 123.0 | 195.2 | 162.0 |
| 13.0 to 13.8 | 4.4 | 23.8 | 59.1 | 117.9 | 168.3 | 138.4 |
| 13.8 to 14.6 | 4.8 | 24.3 | 57.6 | 112.2 | 177.1 | 131.7 |
| 14.6 to 15.4 | 4.0 | 18.1 | 41.5 | 85.8 | 127.9 | 93.5 |
| 15.4 to 16.2 | 2.4 | 12.6 | 30.7 | 57.5 | 88.1 | 62.1 |
| 16.2 to 17.1 | 2.3 | 12.3 | 33.2 | 59.9 | 94.2 | 64.1 |
| 17.1 to 17.9 | 1.8 | 8.4 | 21.3 | 45.1 | 56.6 | 41.2 |
| 17.9 to 18.7 | 3.0 | 14.2 | 38.5 | 75.4 | 114.9 | 73.1 |
| 18.7 to 19.5 | 2.7 | 10.8 | 26.4 | 56.4 | 88.6 | 53.3 |
| 19.5 to 20.3 | 4.0 | 15.8 | 37.9 | 74.7 | 121.8 | 71.6 |
| 20.3 to 21.1 | 4.6 | 18.7 | 40.2 | 84.1 | 123.7 | 75.4 |
| 21.1 to 21.9 | 4.9 | 17.9 | 44.5 | 86.1 | 141.7 | 80.2 |
| 21.9 to 22.7 | 4.9 | 18.2 | 46.3 | 85.5 | 143.9 | 79.1 |
| 22.7 to 23.6 | 0.8 | 2.2 | 6.4 | 12.2 | 19.6 | 10.7 |
| 26.0 to 26.8 | 0.5 | 2.8 | 6.8 | 11.5 | 18.6 | 9.7 |
| 26.8 to 27.6 | 0.5 | 2.9 | 6.8 | 11.3 | 17.7 | 9.4 |
| 27.6 to 28.4 | 1.1 | 5.6 | 13.2 | 21.9 | 35.3 | 18.2 |
| 28.4 to 29.2 | 0.9 | 4.8 | 12.7 | 22.8 | 33.6 | 17.4 |
| 29.2 to 30.1 | 0.3 | 1.6 | 4.1 | 7.2 | 11.1 | 5.6 |
| 30.1 to 30.9 | 1.2 | 5.4 | 14.1 | 26.1 | 37.8 | 19.2 |
| 30.9 to 31.7 | 0.9 | 4.5 | 11.7 | 21.7 | 31.2 | 15.8 |

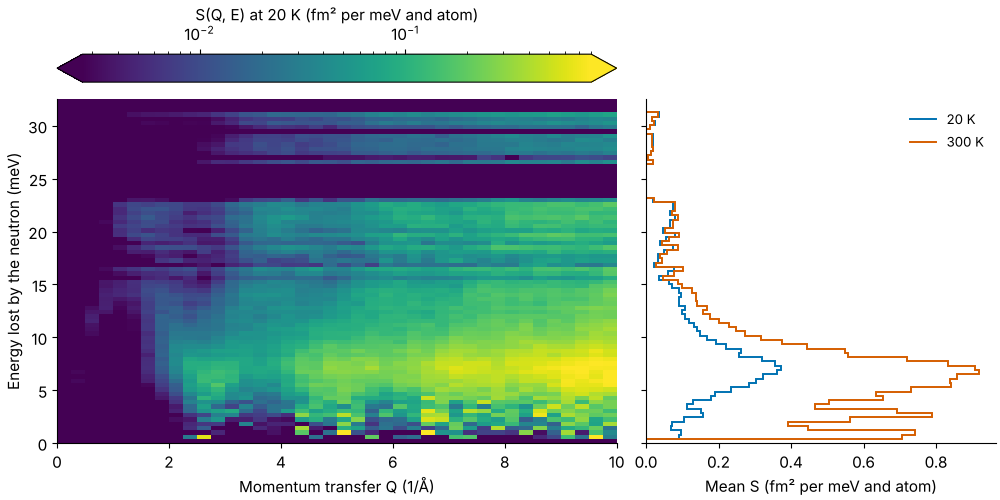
The coherent one-phonon scattering by a powder of ordering F3-106 at 20 K (left, on a logarithmic scale), and its mean over Q from 2 to 10 1/Å at two temperatures (right). The speckle comes from sampling 100 vectors in each shell of Q.

These are the peaks of the mean spectrum at 20 K. A peak is a bin, 0.41 meV wide, that stands over three combined standard errors above the dip between it and any higher one. The search starts after the first bin that lies wholly above 0.1 THz, and at most the ten highest are listed.

| Energy (meV) | THz | S (fm² per meV and atom) | Standard error of S over ten batches of directions |
| --- | --- | --- | --- |
| 7.1 | 1.72 | 0.3730 | ±0.0072 |
| 12.8 | 3.09 | 0.1081 | ±0.0022 |
| 16.5 | 3.98 | 0.0784 | ±0.0028 |
| 18.5 | 4.47 | 0.0731 | ±0.0024 |
| 19.7 | 4.76 | 0.0796 | ±0.0028 |
| 21.3 | 5.16 | 0.0802 | ±0.0024 |
| 22.5 | 5.45 | 0.0740 | ±0.0020 |
| 26.6 | 6.43 | 0.0199 | ±0.0007 |
| 30.3 | 7.32 | 0.0239 | ±0.0003 |
| 31.1 | 7.51 | 0.0346 | ±0.0004 |

### Ordering F3-1

The phonons are the learned potential's, from a supercell of 2700 atoms. In each of 40 shells of Q, 0.25 1/Å thick, 100 vectors were drawn at random. The table gives S(Q, E) in thousandths of fm² per meV and atom, averaged over ranges of Q in 1/Å. Empty rows are skipped. Below the optical modes the scattering comes from few of the vectors, and is the least sure. Warming fills the low modes, but its thermal factor also weakens every one-phonon line, so the warm spectrum can lie under the cold one at high energies.

| Energy (meV) | 20 K, Q 0 to 2 | 20 K, Q 2 to 4 | 20 K, Q 4 to 6 | 20 K, Q 6 to 8 | 20 K, Q 8 to 10 | 300 K, Q 2 to 10 |
| --- | --- | --- | --- | --- | --- | --- |
| 0.0 to 0.8 | 0.1 | 27.5 | 86.6 | 13.6 | 2.6 | 342.8 |
| 0.8 to 1.6 | 0.1 | 2.1 | 80.6 | 72.0 | 121.2 | 466.6 |
| 1.6 to 2.4 | 0.2 | 20.0 | 87.4 | 100.1 | 101.1 | 454.2 |
| 2.4 to 3.2 | 0.4 | 24.4 | 72.0 | 186.2 | 203.4 | 578.2 |
| 3.2 to 4.0 | 0.6 | 28.0 | 97.3 | 199.6 | 232.5 | 568.1 |
| 4.0 to 4.8 | 1.0 | 39.2 | 102.0 | 204.9 | 354.0 | 609.6 |
| 4.8 to 5.6 | 1.7 | 59.2 | 169.4 | 282.4 | 466.5 | 758.2 |
| 5.6 to 6.4 | 2.5 | 74.2 | 206.8 | 376.5 | 584.4 | 857.8 |
| 6.4 to 7.2 | 3.3 | 90.6 | 244.2 | 445.4 | 675.9 | 919.4 |
| 7.2 to 8.0 | 3.7 | 83.6 | 222.7 | 415.8 | 644.5 | 797.2 |
| 8.0 to 8.8 | 3.9 | 66.2 | 180.4 | 326.3 | 523.1 | 590.5 |
| 8.8 to 9.7 | 4.7 | 54.9 | 148.9 | 264.2 | 455.3 | 460.4 |
| 9.7 to 10.5 | 4.8 | 45.6 | 117.4 | 220.5 | 338.9 | 340.9 |
| 10.5 to 11.3 | 4.3 | 34.1 | 94.4 | 173.8 | 269.9 | 253.9 |
| 11.3 to 12.1 | 3.8 | 24.8 | 67.9 | 127.0 | 202.0 | 176.4 |
| 12.1 to 12.9 | 4.2 | 23.6 | 62.1 | 111.5 | 165.2 | 145.3 |
| 12.9 to 13.7 | 4.5 | 24.0 | 62.3 | 117.3 | 184.6 | 146.7 |
| 13.7 to 14.5 | 5.1 | 24.1 | 61.7 | 119.3 | 184.8 | 140.8 |
| 14.5 to 15.3 | 3.7 | 16.6 | 44.7 | 83.7 | 129.6 | 95.6 |
| 15.3 to 16.1 | 2.1 | 11.8 | 29.3 | 57.1 | 88.0 | 62.4 |
| 16.1 to 16.9 | 2.3 | 13.3 | 33.4 | 65.3 | 103.1 | 69.8 |
| 16.9 to 17.7 | 2.9 | 13.4 | 34.1 | 61.3 | 102.3 | 65.5 |
| 17.7 to 18.5 | 3.2 | 14.9 | 38.6 | 69.4 | 107.9 | 70.2 |
| 18.5 to 19.3 | 3.0 | 11.5 | 27.3 | 53.8 | 89.8 | 53.2 |
| 19.3 to 20.1 | 4.3 | 14.7 | 34.0 | 69.6 | 114.2 | 66.5 |
| 20.1 to 20.9 | 4.1 | 15.3 | 39.5 | 79.4 | 116.8 | 70.9 |
| 20.9 to 21.7 | 3.5 | 12.5 | 33.4 | 65.8 | 99.6 | 58.7 |
| 21.7 to 22.5 | 4.4 | 17.2 | 41.8 | 82.5 | 124.2 | 72.7 |
| 22.5 to 23.3 | 1.8 | 7.1 | 17.2 | 32.9 | 55.8 | 30.0 |
| 23.3 to 24.1 | 0.1 | 0.3 | 0.6 | 1.2 | 1.6 | 1.0 |
| 26.5 to 27.4 | 1.0 | 5.2 | 13.4 | 24.6 | 33.3 | 18.6 |
| 28.2 to 29.0 | 1.0 | 5.1 | 12.9 | 23.6 | 31.9 | 17.9 |
| 29.0 to 29.8 | 0.5 | 2.6 | 6.5 | 10.9 | 17.7 | 9.0 |
| 29.8 to 30.6 | 2.3 | 12.6 | 31.2 | 54.9 | 86.2 | 43.1 |
| 30.6 to 31.4 | 0.9 | 4.8 | 12.1 | 22.6 | 31.6 | 16.5 |

These are the peaks of the mean spectrum at 20 K. A peak is a bin, 0.40 meV wide, that stands over three combined standard errors above the dip between it and any higher one. The search starts after the first bin that lies wholly above 0.1 THz, and at most the ten highest are listed.

| Energy (meV) | THz | S (fm² per meV and atom) | Standard error of S over ten batches of directions |
| --- | --- | --- | --- |
| 7.0 | 1.70 | 0.3815 | ±0.0051 |
| 13.5 | 3.26 | 0.1057 | ±0.0037 |
| 16.3 | 3.94 | 0.0744 | ±0.0017 |
| 17.5 | 4.23 | 0.0585 | ±0.0016 |
| 18.3 | 4.43 | 0.0690 | ±0.0020 |
| 20.3 | 4.91 | 0.0707 | ±0.0013 |
| 21.9 | 5.30 | 0.0893 | ±0.0017 |
| 26.8 | 6.47 | 0.0193 | ±0.0003 |
| 28.4 | 6.86 | 0.0367 | ±0.0006 |
| 30.4 | 7.34 | 0.0543 | ±0.0007 |

### Ordering F3-298

The phonons are the learned potential's, from a supercell of 2700 atoms. In each of 40 shells of Q, 0.25 1/Å thick, 100 vectors were drawn at random. The table gives S(Q, E) in thousandths of fm² per meV and atom, averaged over ranges of Q in 1/Å. Empty rows are skipped. Below the optical modes the scattering comes from few of the vectors, and is the least sure. Warming fills the low modes, but its thermal factor also weakens every one-phonon line, so the warm spectrum can lie under the cold one at high energies.

| Energy (meV) | 20 K, Q 0 to 2 | 20 K, Q 2 to 4 | 20 K, Q 4 to 6 | 20 K, Q 6 to 8 | 20 K, Q 8 to 10 | 300 K, Q 2 to 10 |
| --- | --- | --- | --- | --- | --- | --- |
| 0.0 to 0.8 | 0.0 | 0.8 | 47.3 | 15.6 | 43.9 | 210.3 |
| 0.8 to 1.6 | 0.2 | 8.9 | 93.7 | 82.3 | 125.4 | 536.6 |
| 1.6 to 2.5 | 0.3 | 11.3 | 75.3 | 142.5 | 129.4 | 494.6 |
| 2.5 to 3.3 | 0.5 | 25.5 | 118.4 | 206.7 | 237.0 | 697.3 |
| 3.3 to 4.1 | 0.7 | 25.7 | 85.7 | 201.4 | 280.2 | 575.6 |
| 4.1 to 4.9 | 1.3 | 47.0 | 137.6 | 231.6 | 314.0 | 628.8 |
| 4.9 to 5.8 | 2.1 | 63.3 | 171.5 | 327.0 | 502.2 | 797.3 |
| 5.8 to 6.6 | 2.8 | 80.5 | 199.0 | 380.2 | 610.4 | 849.8 |
| 6.6 to 7.4 | 3.1 | 84.3 | 236.7 | 405.7 | 668.0 | 857.5 |
| 7.4 to 8.2 | 3.2 | 74.3 | 210.4 | 381.2 | 604.3 | 724.6 |
| 8.2 to 9.0 | 3.6 | 57.3 | 171.1 | 308.0 | 483.7 | 537.5 |
| 9.0 to 9.9 | 3.7 | 49.6 | 138.2 | 237.2 | 391.2 | 401.6 |
| 9.9 to 10.7 | 3.7 | 38.6 | 101.8 | 183.7 | 292.2 | 283.8 |
| 10.7 to 11.5 | 4.5 | 35.6 | 96.1 | 169.9 | 273.4 | 249.2 |
| 11.5 to 12.3 | 4.1 | 25.4 | 67.3 | 127.5 | 191.5 | 168.6 |
| 12.3 to 13.1 | 3.9 | 25.1 | 61.8 | 117.1 | 169.0 | 146.2 |
| 13.1 to 14.0 | 4.1 | 22.0 | 53.5 | 101.5 | 160.9 | 124.8 |
| 14.0 to 14.8 | 4.4 | 22.7 | 55.4 | 106.6 | 165.8 | 123.6 |
| 14.8 to 15.6 | 3.7 | 17.5 | 40.3 | 82.8 | 121.7 | 88.5 |
| 15.6 to 16.4 | 3.5 | 17.7 | 45.1 | 86.9 | 128.7 | 90.8 |
| 16.4 to 17.3 | 2.3 | 10.1 | 26.6 | 50.1 | 77.8 | 52.2 |
| 17.3 to 18.1 | 2.4 | 10.9 | 28.8 | 60.6 | 84.4 | 56.8 |
| 18.1 to 18.9 | 2.7 | 12.6 | 33.2 | 65.5 | 103.4 | 64.5 |
| 18.9 to 19.7 | 4.5 | 16.7 | 41.8 | 84.7 | 138.2 | 81.4 |
| 19.7 to 20.5 | 3.2 | 12.8 | 25.8 | 53.1 | 80.1 | 49.0 |
| 20.5 to 21.4 | 4.3 | 16.9 | 39.9 | 81.2 | 124.0 | 73.9 |
| 21.4 to 22.2 | 5.1 | 20.2 | 49.1 | 93.7 | 150.9 | 85.8 |
| 22.2 to 23.0 | 3.3 | 10.6 | 28.4 | 51.9 | 90.4 | 48.5 |
| 23.0 to 23.8 | 0.8 | 2.3 | 6.7 | 11.6 | 22.3 | 11.2 |
| 23.8 to 24.6 | 0.4 | 3.1 | 7.6 | 13.9 | 18.1 | 10.9 |
| 24.6 to 25.5 | 0.5 | 2.9 | 6.8 | 12.1 | 19.1 | 10.0 |
| 26.3 to 27.1 | 0.5 | 2.7 | 6.9 | 12.1 | 17.6 | 9.5 |
| 27.1 to 27.9 | 0.6 | 3.0 | 6.7 | 10.2 | 17.5 | 8.8 |
| 27.9 to 28.8 | 1.0 | 5.2 | 13.0 | 22.7 | 34.3 | 17.9 |
| 28.8 to 29.6 | 0.0 | 0.0 | 0.0 | 0.1 | 0.2 | 0.1 |
| 29.6 to 30.4 | 1.5 | 6.9 | 18.2 | 33.6 | 48.5 | 24.3 |
| 30.4 to 31.2 | 0.5 | 2.2 | 5.6 | 10.4 | 16.1 | 7.6 |
| 31.2 to 32.0 | 0.5 | 2.2 | 5.9 | 10.1 | 14.8 | 7.4 |

These are the peaks of the mean spectrum at 20 K. A peak is a bin, 0.41 meV wide, that stands over three combined standard errors above the dip between it and any higher one. The search starts after the first bin that lies wholly above 0.1 THz, and at most the ten highest are listed.

| Energy (meV) | THz | S (fm² per meV and atom) | Standard error of S over ten batches of directions |
| --- | --- | --- | --- |
| 6.8 | 1.64 | 0.3536 | ±0.0056 |
| 14.2 | 3.43 | 0.0936 | ±0.0021 |
| 15.4 | 3.72 | 0.0733 | ±0.0015 |
| 17.0 | 4.12 | 0.0510 | ±0.0010 |
| 18.3 | 4.42 | 0.0745 | ±0.0018 |
| 19.5 | 4.72 | 0.0834 | ±0.0020 |
| 20.7 | 5.02 | 0.0684 | ±0.0014 |
| 22.0 | 5.31 | 0.0827 | ±0.0018 |
| 28.1 | 6.80 | 0.0376 | ±0.0006 |
| 30.2 | 7.30 | 0.0357 | ±0.0007 |

### Limits

As a test, six supercells were drawn from the harmonic phonons' own distribution of displacements, with zero-point motion. This is the rms force that the harmonic constants miss in them, as a share of the whole, at the first of 100, 300 and 600 K where it passes 40%. The test's supercell is smaller than the phonons', and has harmonic constants of its own. A large share need not shift an element's mean frequency much.

| T (K) | All atoms of ordering F3-106 | Au | Zn | Hg | Ag | Na | Tl |
| --- | --- | --- | --- | --- | --- | --- | --- |
| 600 | 45% | 46% | 46% | 45% | 43% | 32% | 43% |

| T (K) | All atoms of ordering F3-1 | Na | Zn | Ag | Au | Hg | Tl |
| --- | --- | --- | --- | --- | --- | --- | --- |
| 600 | 47% | 30% | 47% | 41% | 48% | 45% | 38% |

| T (K) | All atoms of ordering F3-298 | Au | Zn | Hg | Ag | Tl | Na |
| --- | --- | --- | --- | --- | --- | --- | --- |
| 600 | 46% | 46% | 45% | 47% | 49% | 46% | 32% |

The bars cover the sampling alone. Incoherent scattering, absorption, scattering by several phonons and the modes' widths are left out, as is which Q and E an instrument can reach. In ordering F3-106 45% of the rms force at 600 K isn't harmonic, so its values at that temperature and above are rough. In ordering F3-1 47% of the rms force at 600 K isn't harmonic, so its values at that temperature and above are rough. In ordering F3-298 46% of the rms force at 600 K isn't harmonic, so its values at that temperature and above are rough. No separate long-range electric term is added to the phonons, so the splitting of longitudinal from transverse optical modes is missing at Γ and rough near it. Neutrons are strongly absorbed by natural Hg, and that absorption is left out.

## Powder patterns and thermal motion of polymorph F3

DFT here is VASP in r²SCAN+rVV10.

The phonons here are calculated in the learned interatomic potential that was used for the structure search.

A powder pattern is how a laboratory would recognise the phase. The lines' places follow from the cell by Bragg's law, λ = 2d sin θ, and their strengths from the structure factor F = Σ f·exp(−2π² g·U·g)·exp(2πi g·r), summed over the atoms. Here g is the reciprocal vector of length 1/d, r an atom's place, U its tensor of mean square displacements, and f its scattering strength. For X-rays f starts at the atomic number and falls with sin θ/λ, and for neutrons it's a fixed length, which doesn't grow with the atomic number. Both come from standard tables for neutral, natural atoms. The wavelength is set to λ = 1.5406 Å (copper Kα₁) throughout.

Polymorph F3 is an ensemble of orderings. Patterns were simulated for ordering F3-106 (P1, 60 atoms), ordering F3-1 (P1, 60 atoms) and ordering F3-298 (P1, 60 atoms), which stand for 56%, 36% and 8% of its weight at 300 K, each for itself and for any uncalculated orderings that are assigned to it. The drawn pattern is their sum with those weights. Each is a periodic ordering, so disorder within a crystal isn't included.

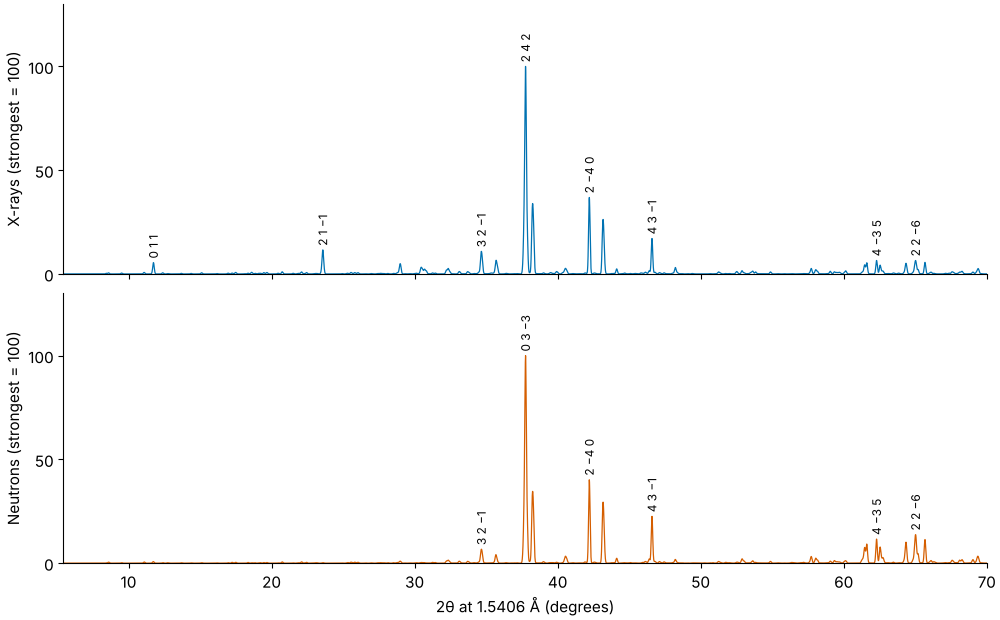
The calculated powder pattern of ordering F3-106, ordering F3-1 and ordering F3-298, added by their weights as separate crystallites, for X-rays (top) and neutrons (bottom). Lines are given a full width of 0.12°, and some strong peaks are labelled, in the conventional cell of ordering F3-106, by the reflection that adds the most at their top.

### Ordering F3-106

DFT's static cell, in P1, has a = 9.700, b = 10.560 and c = 10.599 Å, with α = 84.4°, β = 74.8° and γ = 79.9°. The thermal strain comes from the learned potential's phonons in twelve strained cells. To first order it is the elastic compliance times Σ E·γ/V, where E is a mode's energy with its zero-point part, γ its Grüneisen tensor and V the volume. At 300 K that gives 0.54%, 0.54% and 0.68% along a, b and c. The cell then has a = 9.753, b = 10.617 and c = 10.671 Å, with α = 84.5°, β = 74.6° and γ = 80.0°, which is 1.7% larger in volume. The fractional coordinates are left as DFT's.

#### Thermal motion

An atom of mass m has U = Σ E·e·e*/(m·ω²), averaged over the mesh's wave vectors and summed over the branches, where E is a mode's energy with its zero-point part and e the atom's part of its eigenvector. These come from the learned potential's harmonic phonons, on a mesh of 6×6×6. A finite mesh misses a little of the longest waves' motion. At 300 K the distinct sites have the following, in Å², with B = 8π²U for the mean.

| Element and Wyckoff letter | x | y | z | Least U | Middle | Greatest | Mean U | B |
| --- | --- | --- | --- | --- | --- | --- | --- | --- |
| Au a | 0.0442 | 0.6521 | 0.3500 | 0.0083 | 0.0121 | 0.0145 | 0.0116 | 0.92 |
| Au a | 0.2896 | 0.0116 | 0.9848 | 0.0084 | 0.0112 | 0.0142 | 0.0113 | 0.89 |
| Au a | 0.1771 | 0.4740 | 0.1497 | 0.0091 | 0.0096 | 0.0103 | 0.0097 | 0.77 |
| Au a | 0.1671 | 0.1935 | 0.1820 | 0.0094 | 0.0101 | 0.0102 | 0.0099 | 0.78 |
| Au a | 0.8562 | 0.3077 | 0.2959 | 0.0093 | 0.0102 | 0.0108 | 0.0101 | 0.80 |
| Au a | 0.4826 | 0.3632 | 0.0376 | 0.0089 | 0.0094 | 0.0097 | 0.0094 | 0.74 |
| Zn a | 0.2834 | 0.2858 | 0.9456 | 0.0097 | 0.0103 | 0.0117 | 0.0106 | 0.83 |
| Zn a | 0.0565 | 0.3828 | 0.3861 | 0.0094 | 0.0104 | 0.0112 | 0.0103 | 0.81 |
| Hg a | 0.9475 | 0.0958 | 0.0951 | 0.0098 | 0.0112 | 0.0120 | 0.0110 | 0.87 |
| Ag a | 0.4511 | 0.8450 | 0.1467 | 0.0091 | 0.0115 | 0.0135 | 0.0114 | 0.90 |
| Au a | 0.4011 | 0.5677 | 0.2259 | 0.0098 | 0.0117 | 0.0141 | 0.0118 | 0.93 |
| Au a | 0.3314 | 0.0279 | 0.3470 | 0.0099 | 0.0104 | 0.0105 | 0.0103 | 0.81 |
| Au a | 0.3422 | 0.3076 | 0.3115 | 0.0091 | 0.0096 | 0.0101 | 0.0096 | 0.76 |
| Au a | 0.1971 | 0.9661 | 0.6226 | 0.0105 | 0.0108 | 0.0113 | 0.0109 | 0.86 |
| Au a | 0.0297 | 0.1363 | 0.4525 | 0.0099 | 0.0105 | 0.0113 | 0.0106 | 0.83 |
| Au a | 0.6478 | 0.2024 | 0.2079 | 0.0093 | 0.0097 | 0.0103 | 0.0098 | 0.77 |
| Zn a | 0.4542 | 0.1192 | 0.1117 | 0.0099 | 0.0105 | 0.0112 | 0.0105 | 0.83 |
| Zn a | 0.2222 | 0.2169 | 0.5557 | 0.0105 | 0.0107 | 0.0117 | 0.0110 | 0.87 |
| Ag a | 0.1130 | 0.9317 | 0.2596 | 0.0105 | 0.0114 | 0.0123 | 0.0114 | 0.90 |
| Na a | 0.5517 | 0.4123 | 0.3975 | 0.0108 | 0.0123 | 0.0128 | 0.0120 | 0.94 |
| Au a | 0.3892 | 0.3184 | 0.6839 | 0.0082 | 0.0106 | 0.0126 | 0.0105 | 0.83 |
| Au a | 0.6232 | 0.6852 | 0.3078 | 0.0080 | 0.0108 | 0.0133 | 0.0107 | 0.84 |
| Au a | 0.5052 | 0.1408 | 0.4785 | 0.0092 | 0.0096 | 0.0106 | 0.0098 | 0.78 |
| Au a | 0.4968 | 0.8550 | 0.5190 | 0.0095 | 0.0106 | 0.0111 | 0.0104 | 0.82 |
| Au a | 0.1482 | 0.6961 | 0.7064 | 0.0095 | 0.0100 | 0.0103 | 0.0100 | 0.79 |
| Au a | 0.8131 | 0.0326 | 0.3731 | 0.0096 | 0.0104 | 0.0111 | 0.0103 | 0.82 |
| Zn a | 0.6148 | 0.9544 | 0.2811 | 0.0100 | 0.0108 | 0.0114 | 0.0107 | 0.85 |
| Zn a | 0.3844 | 0.0463 | 0.7238 | 0.0101 | 0.0105 | 0.0113 | 0.0106 | 0.84 |
| Tl a | 0.2841 | 0.7495 | 0.4217 | 0.0105 | 0.0112 | 0.0120 | 0.0112 | 0.89 |
| Hg a | 0.7118 | 0.2555 | 0.5704 | 0.0108 | 0.0117 | 0.0124 | 0.0117 | 0.92 |
| Au a | 0.5483 | 0.1530 | 0.8532 | 0.0085 | 0.0112 | 0.0152 | 0.0116 | 0.92 |
| Au a | 0.7847 | 0.5193 | 0.4817 | 0.0080 | 0.0107 | 0.0134 | 0.0107 | 0.84 |
| Au a | 0.6688 | 0.9748 | 0.6425 | 0.0101 | 0.0110 | 0.0111 | 0.0107 | 0.84 |
| Au a | 0.6662 | 0.6910 | 0.6868 | 0.0089 | 0.0092 | 0.0104 | 0.0095 | 0.75 |
| Au a | 0.3594 | 0.7980 | 0.7921 | 0.0095 | 0.0097 | 0.0104 | 0.0099 | 0.78 |
| Au a | 0.9792 | 0.8639 | 0.5325 | 0.0096 | 0.0105 | 0.0113 | 0.0104 | 0.82 |
| Zn a | 0.7789 | 0.7825 | 0.4445 | 0.0103 | 0.0106 | 0.0116 | 0.0108 | 0.86 |
| Zn a | 0.5580 | 0.8844 | 0.8809 | 0.0101 | 0.0107 | 0.0115 | 0.0108 | 0.85 |
| Na a | 0.4552 | 0.5878 | 0.5987 | 0.0116 | 0.0120 | 0.0130 | 0.0122 | 0.96 |
| Tl a | 0.8925 | 0.0745 | 0.7339 | 0.0100 | 0.0109 | 0.0132 | 0.0114 | 0.90 |
| Au a | 0.7124 | 0.9774 | 0.0209 | 0.0084 | 0.0109 | 0.0149 | 0.0114 | 0.90 |
| Au a | 0.9509 | 0.3523 | 0.6486 | 0.0086 | 0.0113 | 0.0137 | 0.0112 | 0.88 |
| Au a | 0.8453 | 0.8070 | 0.8072 | 0.0092 | 0.0100 | 0.0105 | 0.0099 | 0.78 |
| Au a | 0.8334 | 0.5260 | 0.8519 | 0.0090 | 0.0095 | 0.0100 | 0.0095 | 0.75 |
| Au a | 0.5287 | 0.6374 | 0.9574 | 0.0095 | 0.0096 | 0.0099 | 0.0097 | 0.76 |
| Au a | 0.2177 | 0.4787 | 0.5167 | 0.0081 | 0.0112 | 0.0144 | 0.0113 | 0.89 |
| Zn a | 0.9511 | 0.6175 | 0.6112 | 0.0096 | 0.0103 | 0.0110 | 0.0103 | 0.81 |
| Zn a | 0.7310 | 0.7163 | 0.0468 | 0.0097 | 0.0108 | 0.0109 | 0.0105 | 0.83 |
| Ag a | 0.6153 | 0.4299 | 0.7692 | 0.0107 | 0.0108 | 0.0125 | 0.0113 | 0.89 |
| Na a | 0.0593 | 0.9052 | 0.9031 | 0.0108 | 0.0113 | 0.0128 | 0.0116 | 0.92 |
| Au a | 0.8861 | 0.8209 | 0.1817 | 0.0089 | 0.0111 | 0.0134 | 0.0111 | 0.88 |
| Au a | 0.1227 | 0.1842 | 0.8187 | 0.0087 | 0.0112 | 0.0133 | 0.0111 | 0.87 |
| Au a | 0.0131 | 0.6394 | 0.9778 | 0.0095 | 0.0100 | 0.0102 | 0.0099 | 0.78 |
| Au a | 0.9982 | 0.3641 | 0.0213 | 0.0094 | 0.0101 | 0.0105 | 0.0100 | 0.79 |
| Au a | 0.6951 | 0.4694 | 0.1229 | 0.0091 | 0.0095 | 0.0099 | 0.0095 | 0.75 |
| Au a | 0.3162 | 0.5290 | 0.8706 | 0.0095 | 0.0097 | 0.0099 | 0.0097 | 0.77 |
| Zn a | 0.1189 | 0.4483 | 0.7760 | 0.0101 | 0.0106 | 0.0116 | 0.0108 | 0.85 |
| Zn a | 0.8889 | 0.5500 | 0.2195 | 0.0098 | 0.0107 | 0.0111 | 0.0105 | 0.83 |
| Na a | 0.7817 | 0.2632 | 0.9311 | 0.0111 | 0.0118 | 0.0125 | 0.0118 | 0.93 |
| Hg a | 0.2205 | 0.7429 | 0.0738 | 0.0097 | 0.0101 | 0.0118 | 0.0106 | 0.83 |

| T (K) | Mean U of Au | Mean U of Zn | Mean U of Hg | Mean U of Ag | Mean U of Na | Mean U of Tl |
| --- | --- | --- | --- | --- | --- | --- |
| 0 | 0.0013 | 0.0021 | 0.0013 | 0.0018 | 0.0036 | 0.0013 |
| 100 | 0.0036 | 0.0040 | 0.0039 | 0.0041 | 0.0053 | 0.0039 |
| 200 | 0.0070 | 0.0072 | 0.0074 | 0.0077 | 0.0084 | 0.0076 |
| 300 | 0.0104 | 0.0106 | 0.0111 | 0.0114 | 0.0119 | 0.0113 |
| 400 | 0.0138 | 0.0140 | 0.0147 | 0.0151 | 0.0155 | 0.0150 |
| 600 | 0.0206 | 0.0209 | 0.0221 | 0.0226 | 0.0230 | 0.0225 |
| 900 | 0.0309 | 0.0313 | 0.0331 | 0.0338 | 0.0342 | 0.0337 |

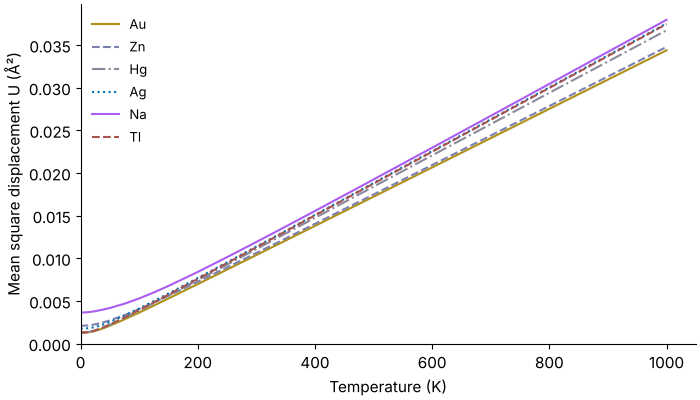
The harmonic mean square displacement along one direction in ordering F3-106, averaged over directions and over each element's atoms. What remains at 0 K is zero-point motion.

#### The strongest X-ray line, worked through

For 0 3 −3, d = 2.3799 Å, so 2θ = 37.77° and sin θ/λ = 0.2101 per Å. Each element's sum is over its atoms in the calculated cell of 60, and holds their phases and thermal factors.

| Element | f (electrons) | Sum, real part | Imaginary part |
| --- | --- | --- | --- |
| Au | 66.43 | 32.097 | 0.678 |
| Zn | 23.91 | 11.499 | 0.389 |
| Hg | 67.22 | 2.830 | 0.385 |
| Ag | 37.55 | 2.704 | 0.529 |
| Na | 8.20 | 3.779 | 0.083 |
| Tl | 67.96 | 1.909 | 0.032 |

Adding f times each sum gives |F| = 2861.4 electrons. The line's strength is |F|² times the number of equivalent reflections, 2, times the Lorentz and polarisation factor (1 + cos²2θ)/(sin²θ·cos θ) = 16.4. Neutrons have the same form without the factor 1 + cos²2θ.

#### Lines

From 2θ = 3.1° to 70°, 95 distinct reflections reach 1% of the strongest for X-rays or for neutrons. Reflections that overlap are listed apart.

| h k l | d (Å) | 2θ (°) | Equivalents | X-ray F (electrons) | X-ray strength (strongest = 100) | Neutron F (fm) | Neutron strength (strongest = 100) |
| --- | --- | --- | --- | --- | --- | --- | --- |
| 1 0 0 | 9.2878 | 9.51 | 2 | 72.6 | 1.1 | 8.0 | 0.6 |
| 1 0 1 | 7.9733 | 11.09 | 2 | 126.5 | 2.5 | 15.0 | 1.6 |
| 1 1 0 | 7.5417 | 11.72 | 2 | 94.3 | 1.2 | 11.1 | 0.8 |
| 0 1 1 | 7.5207 | 11.76 | 2 | 275.6 | 10.6 | 11.6 | 0.8 |
| 0 1 −1 | 7.1396 | 12.39 | 2 | 117.2 | 1.7 | 10.6 | 0.6 |
| 1 −1 1 | 5.8670 | 15.09 | 2 | 124.0 | 1.3 | 12.5 | 0.6 |
| 0 2 0 | 5.2211 | 16.97 | 2 | 129.3 | 1.1 | 15.7 | 0.7 |
| 1 0 2 | 5.0752 | 17.46 | 2 | 137.0 | 1.2 | 13.5 | 0.5 |
| 1 1 2 | 4.8294 | 18.36 | 2 | 144.6 | 1.2 | 20.5 | 1.1 |
| 1 2 1 | 4.7612 | 18.62 | 2 | 175.3 | 1.7 | 9.6 | 0.2 |
| 2 1 1 | 4.6124 | 19.23 | 2 | 151.6 | 1.2 | 16.5 | 0.6 |
| 0 2 −1 | 4.5596 | 19.45 | 2 | 162.5 | 1.3 | 16.2 | 0.6 |
| 1 −1 2 | 4.3390 | 20.45 | 2 | 159.1 | 1.1 | 13.1 | 0.4 |
| 1 2 −1 | 4.1285 | 21.51 | 2 | 160.4 | 1.0 | 13.5 | 0.3 |
| 2 −1 1 | 4.0269 | 22.06 | 2 | 190.9 | 1.4 | 20.5 | 0.8 |
| 2 1 −1 | 3.7714 | 23.57 | 2 | 542.8 | 9.9 | 10.3 | 0.2 |
| 2 2 0 | 3.7708 | 23.57 | 2 | 515.4 | 8.9 | 5.5 | 0.0 |
| −1 1 2 | 3.7635 | 23.62 | 2 | 190.4 | 1.2 | 11.1 | 0.2 |
| 0 2 2 | 3.7604 | 23.64 | 2 | 500.1 | 8.3 | 6.8 | 0.1 |
| 2 0 −2 | 3.0766 | 29.00 | 2 | 442.5 | 4.2 | 24.1 | 0.6 |
| 2 3 1 | 3.0757 | 29.01 | 2 | 542.8 | 6.4 | 33.7 | 1.2 |
| 1 3 2 | 3.0714 | 29.05 | 2 | 259.5 | 1.5 | 20.9 | 0.5 |
| 2 −2 2 | 2.9335 | 30.45 | 2 | 720.2 | 10.1 | 29.9 | 0.9 |
| 2 −1 3 | 2.9102 | 30.70 | 2 | 621.1 | 7.4 | 20.6 | 0.4 |
| 1 −2 3 | 2.7763 | 32.22 | 2 | 592.6 | 6.1 | 61.6 | 3.3 |
| 3 −1 2 | 2.7644 | 32.36 | 2 | 539.0 | 5.0 | 55.9 | 2.7 |
| 1 −3 2 | 2.7045 | 33.10 | 2 | 447.1 | 3.3 | 56.0 | 2.6 |
| 3 0 3 | 2.6578 | 33.70 | 2 | 480.7 | 3.6 | 59.3 | 2.8 |
| 3 2 −1 | 2.5875 | 34.64 | 2 | 1062.8 | 16.7 | 114.6 | 10.0 |
| 2 −3 1 | 2.5846 | 34.68 | 2 | 340.2 | 1.7 | 15.2 | 0.2 |
| −1 2 3 | 2.5807 | 34.73 | 2 | 939.6 | 13.0 | 111.9 | 9.5 |
| 2 0 4 | 2.5376 | 35.34 | 2 | 298.3 | 1.3 | 11.5 | 0.1 |
| 3 3 0 | 2.5139 | 35.69 | 2 | 847.7 | 9.9 | 107.3 | 8.3 |
| 0 3 3 | 2.5069 | 35.79 | 2 | 881.1 | 10.7 | 62.1 | 2.8 |
| −2 1 3 | 2.3813 | 37.75 | 2 | 2751.4 | 92.6 | 377.4 | 92.4 |
| 2 4 2 | 2.3806 | 37.76 | 2 | 2810.0 | 96.5 | 380.8 | 94.0 |
| 0 3 −3 | 2.3799 | 37.77 | 2 | 2861.4 | 100.0 | 392.9 | 100.0 |
| 1 −4 1 | 2.3632 | 38.05 | 2 | 283.9 | 1.0 | 50.3 | 1.6 |
| 4 0 2 | 2.3527 | 38.22 | 2 | 2852.7 | 96.8 | 393.0 | 97.9 |
| 3 1 4 | 2.3085 | 38.98 | 2 | 316.4 | 1.1 | 52.8 | 1.7 |
| 0 4 −2 | 2.2798 | 39.50 | 2 | 338.8 | 1.3 | 23.0 | 0.3 |
| 0 2 −4 | 2.2583 | 39.89 | 2 | 417.7 | 1.9 | 32.4 | 0.6 |
| 4 −1 1 | 2.2561 | 39.93 | 2 | 393.4 | 1.7 | 28.5 | 0.5 |
| 4 1 3 | 2.2348 | 40.33 | 2 | 384.0 | 1.6 | 29.8 | 0.5 |
| 3 4 1 | 2.2224 | 40.56 | 2 | 656.3 | 4.5 | 98.2 | 5.5 |
| 1 4 3 | 2.2181 | 40.64 | 2 | 649.3 | 4.4 | 101.2 | 5.8 |
| 3 −3 0 | 2.1541 | 41.90 | 2 | 326.8 | 1.0 | 47.4 | 1.2 |
| 2 −4 0 | 2.1390 | 42.21 | 2 | 2835.9 | 76.7 | 394.9 | 82.8 |
| 1 0 5 | 2.1231 | 42.55 | 2 | 371.8 | 1.3 | 51.7 | 1.4 |
| 2 1 5 | 2.0948 | 43.15 | 2 | 2814.1 | 71.9 | 395.1 | 79.7 |
| 3 0 −3 | 2.0511 | 44.12 | 2 | 797.6 | 5.5 | 103.3 | 5.2 |
| 4 2 4 | 1.9797 | 45.80 | 2 | 369.1 | 1.1 | 10.6 | 0.1 |
| 1 4 −3 | 1.9666 | 46.12 | 2 | 559.3 | 2.4 | 70.1 | 2.2 |
| 4 3 −1 | 1.9478 | 46.59 | 2 | 2231.9 | 38.0 | 334.2 | 49.9 |
| 5 1 2 | 1.9402 | 46.78 | 2 | 503.1 | 1.9 | 63.7 | 1.8 |
| 1 3 −4 | 1.9273 | 47.12 | 2 | 372.8 | 1.0 | 51.7 | 1.2 |
| 5 0 1 | 1.9154 | 47.43 | 2 | 422.0 | 1.3 | 56.6 | 1.4 |
| 4 2 −2 | 1.8857 | 48.22 | 2 | 745.8 | 3.9 | 75.6 | 2.4 |
| 4 4 0 | 1.8854 | 48.23 | 2 | 656.7 | 3.0 | 65.5 | 1.8 |
| 5 −1 0 | 1.7821 | 51.22 | 2 | 474.4 | 1.4 | 52.8 | 1.1 |
| 1 2 −5 | 1.7810 | 51.25 | 2 | 466.4 | 1.3 | 52.6 | 1.1 |
| 0 6 0 | 1.7404 | 52.54 | 2 | 697.2 | 2.8 | 53.4 | 1.0 |
| −4 3 1 | 1.7300 | 52.88 | 2 | 640.5 | 2.3 | 42.8 | 0.7 |
| 4 1 −3 | 1.7297 | 52.89 | 2 | 157.6 | 0.1 | 73.7 | 2.0 |
| 1 5 4 | 1.7255 | 53.03 | 2 | 501.9 | 1.4 | 90.8 | 3.0 |
| 0 0 6 | 1.7119 | 53.48 | 2 | 552.8 | 1.7 | 32.1 | 0.4 |
| 1 6 −1 | 1.7068 | 53.66 | 2 | 654.4 | 2.4 | 74.5 | 2.0 |
| 4 3 5 | 1.7014 | 53.84 | 2 | 603.2 | 2.0 | 41.7 | 0.6 |
| 5 3 4 | 1.6717 | 54.88 | 2 | 608.4 | 1.9 | 69.9 | 1.7 |
| −5 2 1 | 1.5961 | 57.71 | 2 | 1157.7 | 6.3 | 154.7 | 7.5 |
| 1 1 −6 | 1.5878 | 58.04 | 2 | 1192.9 | 6.6 | 159.8 | 8.0 |
| 2 6 −2 | 1.5632 | 59.05 | 2 | 795.8 | 2.8 | 81.3 | 2.0 |
| 5 4 −1 | 1.5561 | 59.34 | 2 | 672.8 | 2.0 | 89.9 | 2.4 |
| 2 3 −5 | 1.5528 | 59.48 | 2 | 587.4 | 1.5 | 52.2 | 0.8 |
| −1 4 5 | 1.5517 | 59.53 | 2 | 460.8 | 0.9 | 67.9 | 1.4 |
| 6 0 0 | 1.5480 | 59.69 | 2 | 636.8 | 1.8 | 59.9 | 1.1 |
| 5 3 −2 | 1.5398 | 60.03 | 2 | 453.4 | 0.9 | 70.4 | 1.5 |
| 6 3 3 | 1.5375 | 60.14 | 2 | 772.7 | 2.6 | 78.0 | 1.8 |
| 1 7 0 | 1.5098 | 61.35 | 2 | 850.6 | 3.0 | 142.8 | 5.8 |
| 0 5 5 | 1.5041 | 61.61 | 2 | 2186.1 | 19.4 | 338.0 | 32.6 |
| 4 −3 5 | 1.4893 | 62.29 | 2 | 2421.6 | 23.2 | 387.7 | 42.1 |
| 5 4 5 | 1.4793 | 62.76 | 2 | 866.5 | 2.9 | 145.8 | 5.9 |
| 5 2 −3 | 1.4650 | 63.44 | 2 | 494.7 | 0.9 | 64.8 | 1.1 |
| 2 7 −1 | 1.4462 | 64.37 | 2 | 1867.4 | 12.8 | 306.5 | 25.1 |
| −6 1 1 | 1.4342 | 64.97 | 2 | 1775.9 | 11.4 | 301.5 | 24.0 |
| 2 2 −6 | 1.4326 | 65.05 | 2 | 1771.8 | 11.3 | 301.5 | 23.9 |
| 6 4 4 | 1.4204 | 65.68 | 2 | 1850.5 | 12.1 | 306.9 | 24.5 |
| 5 6 1 | 1.4121 | 66.12 | 2 | 745.7 | 1.9 | 93.3 | 2.2 |
| 1 6 5 | 1.4088 | 66.29 | 2 | 533.9 | 1.0 | 93.5 | 2.2 |
| 3 5 −4 | 1.3854 | 67.56 | 2 | 980.0 | 3.2 | 128.3 | 4.1 |
| 3 6 −3 | 1.3762 | 68.08 | 2 | 716.1 | 1.7 | 114.5 | 3.2 |
| 7 2 1 | 1.3732 | 68.24 | 2 | 942.8 | 2.9 | 124.0 | 3.8 |
| 7 3 2 | 1.3595 | 69.03 | 2 | 713.0 | 1.6 | 114.1 | 3.2 |
| 5 1 −4 | 1.3541 | 69.34 | 2 | 1221.6 | 4.7 | 172.0 | 7.1 |
| 4 7 3 | 1.3525 | 69.43 | 2 | 803.7 | 2.0 | 85.9 | 1.8 |

### Ordering F3-1

DFT's static cell, in P1, has a = 9.693, b = 10.578 and c = 10.581 Å, with α = 84.2°, β = 74.8° and γ = 79.7°. The thermal strain comes from the learned potential's phonons in twelve strained cells. To first order it is the elastic compliance times Σ E·γ/V, where E is a mode's energy with its zero-point part, γ its Grüneisen tensor and V the volume. At 300 K that gives 0.50%, 0.56% and 0.66% along a, b and c. The cell then has a = 9.742, b = 10.637 and c = 10.651 Å, with α = 84.2°, β = 74.6° and γ = 79.9°, which is 1.7% larger in volume. The fractional coordinates are left as DFT's.

#### Thermal motion

An atom of mass m has U = Σ E·e·e*/(m·ω²), averaged over the mesh's wave vectors and summed over the branches, where E is a mode's energy with its zero-point part and e the atom's part of its eigenvector. These come from the learned potential's harmonic phonons, on a mesh of 6×6×6. A finite mesh misses a little of the longest waves' motion. At 300 K the distinct sites have the following, in Å², with B = 8π²U for the mean.

| Element and Wyckoff letter | x | y | z | Least U | Middle | Greatest | Mean U | B |
| --- | --- | --- | --- | --- | --- | --- | --- | --- |
| Na a | 0.9488 | 0.0913 | 0.1017 | 0.0109 | 0.0113 | 0.0131 | 0.0118 | 0.93 |
| Na a | 0.5528 | 0.4089 | 0.3982 | 0.0109 | 0.0111 | 0.0117 | 0.0113 | 0.89 |
| Na a | 0.8867 | 0.0724 | 0.7272 | 0.0112 | 0.0114 | 0.0133 | 0.0120 | 0.95 |
| Na a | 0.2234 | 0.7338 | 0.0704 | 0.0110 | 0.0112 | 0.0120 | 0.0114 | 0.90 |
| Zn a | 0.2838 | 0.2843 | 0.9439 | 0.0100 | 0.0104 | 0.0111 | 0.0105 | 0.83 |
| Zn a | 0.0576 | 0.3881 | 0.3850 | 0.0095 | 0.0105 | 0.0124 | 0.0108 | 0.85 |
| Zn a | 0.4528 | 0.1224 | 0.1107 | 0.0099 | 0.0110 | 0.0121 | 0.0110 | 0.87 |
| Zn a | 0.2210 | 0.2232 | 0.5538 | 0.0101 | 0.0103 | 0.0118 | 0.0107 | 0.85 |
| Zn a | 0.6231 | 0.9533 | 0.2779 | 0.0101 | 0.0106 | 0.0112 | 0.0106 | 0.84 |
| Zn a | 0.3872 | 0.0489 | 0.7197 | 0.0101 | 0.0107 | 0.0126 | 0.0112 | 0.88 |
| Zn a | 0.7827 | 0.7826 | 0.4439 | 0.0103 | 0.0108 | 0.0122 | 0.0111 | 0.87 |
| Zn a | 0.5535 | 0.8832 | 0.8867 | 0.0096 | 0.0108 | 0.0115 | 0.0106 | 0.84 |
| Zn a | 0.9502 | 0.6193 | 0.6100 | 0.0095 | 0.0104 | 0.0109 | 0.0103 | 0.81 |
| Zn a | 0.7282 | 0.7158 | 0.0514 | 0.0099 | 0.0107 | 0.0123 | 0.0109 | 0.86 |
| Zn a | 0.1159 | 0.4499 | 0.7747 | 0.0101 | 0.0107 | 0.0119 | 0.0109 | 0.86 |
| Zn a | 0.8900 | 0.5531 | 0.2198 | 0.0099 | 0.0101 | 0.0117 | 0.0106 | 0.84 |
| Ag a | 0.4474 | 0.8399 | 0.1549 | 0.0090 | 0.0111 | 0.0129 | 0.0110 | 0.87 |
| Ag a | 0.2851 | 0.7571 | 0.4252 | 0.0099 | 0.0104 | 0.0114 | 0.0105 | 0.83 |
| Ag a | 0.6122 | 0.4268 | 0.7626 | 0.0107 | 0.0109 | 0.0127 | 0.0115 | 0.90 |
| Au a | 0.0581 | 0.6510 | 0.3491 | 0.0082 | 0.0103 | 0.0139 | 0.0108 | 0.85 |
| Au a | 0.2907 | 0.0132 | 0.9859 | 0.0083 | 0.0114 | 0.0144 | 0.0114 | 0.90 |
| Au a | 0.1764 | 0.4739 | 0.1455 | 0.0092 | 0.0096 | 0.0100 | 0.0096 | 0.76 |
| Au a | 0.1663 | 0.1919 | 0.1848 | 0.0093 | 0.0094 | 0.0097 | 0.0095 | 0.75 |
| Au a | 0.8598 | 0.3065 | 0.2918 | 0.0094 | 0.0097 | 0.0100 | 0.0097 | 0.77 |
| Au a | 0.4777 | 0.3697 | 0.0381 | 0.0100 | 0.0104 | 0.0107 | 0.0103 | 0.82 |
| Au a | 0.3883 | 0.5735 | 0.2358 | 0.0092 | 0.0097 | 0.0109 | 0.0099 | 0.78 |
| Au a | 0.3356 | 0.0261 | 0.3472 | 0.0095 | 0.0097 | 0.0103 | 0.0098 | 0.78 |
| Au a | 0.3414 | 0.3069 | 0.3109 | 0.0088 | 0.0091 | 0.0101 | 0.0093 | 0.74 |
| Au a | 0.1940 | 0.9728 | 0.6179 | 0.0097 | 0.0107 | 0.0109 | 0.0104 | 0.82 |
| Au a | 0.0266 | 0.1432 | 0.4583 | 0.0095 | 0.0100 | 0.0103 | 0.0099 | 0.78 |
| Au a | 0.6478 | 0.2010 | 0.2106 | 0.0097 | 0.0104 | 0.0107 | 0.0103 | 0.81 |
| Au a | 0.3869 | 0.3204 | 0.6805 | 0.0084 | 0.0107 | 0.0130 | 0.0107 | 0.84 |
| Au a | 0.6144 | 0.6810 | 0.3129 | 0.0083 | 0.0104 | 0.0133 | 0.0107 | 0.84 |
| Au a | 0.5048 | 0.1409 | 0.4789 | 0.0092 | 0.0099 | 0.0107 | 0.0099 | 0.78 |
| Au a | 0.4951 | 0.8593 | 0.5138 | 0.0092 | 0.0096 | 0.0102 | 0.0097 | 0.76 |
| Au a | 0.1485 | 0.6992 | 0.7009 | 0.0098 | 0.0099 | 0.0105 | 0.0101 | 0.80 |
| Au a | 0.8162 | 0.0326 | 0.3757 | 0.0099 | 0.0100 | 0.0108 | 0.0102 | 0.81 |
| Au a | 0.5493 | 0.1503 | 0.8455 | 0.0092 | 0.0114 | 0.0137 | 0.0114 | 0.90 |
| Au a | 0.7870 | 0.5185 | 0.4782 | 0.0082 | 0.0107 | 0.0153 | 0.0114 | 0.90 |
| Au a | 0.6701 | 0.9683 | 0.6426 | 0.0096 | 0.0100 | 0.0103 | 0.0100 | 0.79 |
| Au a | 0.6621 | 0.6881 | 0.6848 | 0.0094 | 0.0099 | 0.0106 | 0.0100 | 0.79 |
| Au a | 0.3613 | 0.8021 | 0.7938 | 0.0095 | 0.0102 | 0.0110 | 0.0103 | 0.81 |
| Au a | 0.9823 | 0.8654 | 0.5372 | 0.0096 | 0.0099 | 0.0101 | 0.0098 | 0.78 |
| Au a | 0.7067 | 0.9751 | 0.0200 | 0.0087 | 0.0113 | 0.0145 | 0.0115 | 0.91 |
| Au a | 0.9518 | 0.3528 | 0.6441 | 0.0083 | 0.0110 | 0.0148 | 0.0114 | 0.90 |
| Au a | 0.8367 | 0.8065 | 0.8059 | 0.0097 | 0.0104 | 0.0106 | 0.0103 | 0.81 |
| Au a | 0.8296 | 0.5263 | 0.8489 | 0.0092 | 0.0097 | 0.0104 | 0.0098 | 0.77 |
| Au a | 0.5266 | 0.6374 | 0.9623 | 0.0093 | 0.0095 | 0.0098 | 0.0095 | 0.75 |
| Au a | 0.2236 | 0.4884 | 0.5121 | 0.0083 | 0.0101 | 0.0132 | 0.0105 | 0.83 |
| Au a | 0.8875 | 0.8136 | 0.1851 | 0.0090 | 0.0108 | 0.0138 | 0.0112 | 0.88 |
| Au a | 0.1248 | 0.1844 | 0.8135 | 0.0090 | 0.0113 | 0.0143 | 0.0116 | 0.91 |
| Au a | 0.0109 | 0.6327 | 0.9746 | 0.0098 | 0.0101 | 0.0106 | 0.0102 | 0.80 |
| Au a | 0.0009 | 0.3579 | 0.0219 | 0.0100 | 0.0103 | 0.0105 | 0.0103 | 0.81 |
| Au a | 0.6920 | 0.4726 | 0.1276 | 0.0096 | 0.0096 | 0.0101 | 0.0098 | 0.77 |
| Au a | 0.3139 | 0.5324 | 0.8705 | 0.0097 | 0.0098 | 0.0099 | 0.0098 | 0.78 |
| Hg a | 0.1196 | 0.9240 | 0.2619 | 0.0097 | 0.0103 | 0.0117 | 0.0105 | 0.83 |
| Hg a | 0.7180 | 0.2450 | 0.5695 | 0.0105 | 0.0107 | 0.0114 | 0.0109 | 0.86 |
| Hg a | 0.4503 | 0.5921 | 0.5932 | 0.0095 | 0.0098 | 0.0116 | 0.0103 | 0.81 |
| Tl a | 0.0537 | 0.9066 | 0.8997 | 0.0103 | 0.0105 | 0.0133 | 0.0114 | 0.90 |
| Tl a | 0.7833 | 0.2561 | 0.9295 | 0.0099 | 0.0107 | 0.0123 | 0.0110 | 0.86 |

| T (K) | Mean U of Na | Mean U of Zn | Mean U of Ag | Mean U of Au | Mean U of Hg | Mean U of Tl |
| --- | --- | --- | --- | --- | --- | --- |
| 0 | 0.0036 | 0.0021 | 0.0017 | 0.0013 | 0.0013 | 0.0013 |
| 100 | 0.0052 | 0.0041 | 0.0040 | 0.0036 | 0.0037 | 0.0039 |
| 200 | 0.0082 | 0.0073 | 0.0074 | 0.0069 | 0.0071 | 0.0075 |
| 300 | 0.0116 | 0.0108 | 0.0110 | 0.0103 | 0.0106 | 0.0112 |
| 400 | 0.0151 | 0.0142 | 0.0146 | 0.0137 | 0.0141 | 0.0148 |
| 600 | 0.0224 | 0.0212 | 0.0218 | 0.0205 | 0.0210 | 0.0222 |
| 900 | 0.0333 | 0.0318 | 0.0327 | 0.0307 | 0.0315 | 0.0333 |

#### The strongest X-ray line, worked through

For 0 3 −3, d = 2.3738 Å, so 2θ = 37.87° and sin θ/λ = 0.2106 per Å. Each element's sum is over its atoms in the calculated cell of 60, and holds their phases and thermal factors.

| Element | f (electrons) | Sum, real part | Imaginary part |
| --- | --- | --- | --- |
| Na | 8.19 | 3.777 | 0.162 |
| Zn | 23.89 | 11.484 | 0.839 |
| Ag | 37.52 | 2.828 | 0.255 |
| Au | 66.38 | 32.125 | 1.072 |
| Hg | 67.17 | 2.874 | 0.058 |
| Tl | 67.91 | 1.907 | 0.004 |

Adding f times each sum gives |F| = 2868.5 electrons. The line's strength is |F|² times the number of equivalent reflections, 2, times the Lorentz and polarisation factor (1 + cos²2θ)/(sin²θ·cos θ) = 16.3. Neutrons have the same form without the factor 1 + cos²2θ.

#### Lines

From 2θ = 3.1° to 70°, 95 distinct reflections reach 1% of the strongest for X-rays or for neutrons. Reflections that overlap are listed apart.

| h k l | d (Å) | 2θ (°) | Equivalents | X-ray F (electrons) | X-ray strength (strongest = 100) | Neutron F (fm) | Neutron strength (strongest = 100) |
| --- | --- | --- | --- | --- | --- | --- | --- |
| 0 1 0 | 10.4544 | 8.45 | 2 | 71.7 | 1.4 | 4.5 | 0.2 |
| 0 0 1 | 10.2533 | 8.62 | 2 | 72.2 | 1.4 | 12.4 | 1.7 |
| 0 1 1 | 7.5368 | 11.73 | 2 | 275.0 | 10.6 | 12.6 | 1.0 |
| 1 −1 1 | 5.8494 | 15.13 | 2 | 132.8 | 1.5 | 10.9 | 0.4 |
| 1 0 2 | 5.0614 | 17.51 | 2 | 210.4 | 2.8 | 24.5 | 1.7 |
| 1 2 1 | 4.7736 | 18.57 | 2 | 150.6 | 1.2 | 9.3 | 0.2 |
| 0 2 −1 | 4.5537 | 19.48 | 2 | 181.2 | 1.6 | 17.9 | 0.7 |
| 0 1 −2 | 4.5032 | 19.70 | 2 | 216.8 | 2.3 | 22.0 | 1.1 |
| 1 −2 0 | 4.2786 | 20.74 | 2 | 346.6 | 5.3 | 37.4 | 2.8 |
| 2 −1 0 | 4.0153 | 22.12 | 2 | 284.6 | 3.1 | 32.8 | 1.9 |
| 2 1 2 | 3.9567 | 22.45 | 2 | 288.9 | 3.1 | 32.6 | 1.8 |
| 2 2 0 | 3.7734 | 23.56 | 2 | 522.9 | 9.2 | 8.4 | 0.1 |
| 2 1 −1 | 3.7691 | 23.59 | 2 | 548.6 | 10.1 | 9.0 | 0.1 |
| 0 2 2 | 3.7684 | 23.59 | 2 | 496.8 | 8.3 | 6.2 | 0.1 |
| −1 1 2 | 3.7653 | 23.61 | 2 | 213.2 | 1.5 | 15.9 | 0.4 |
| 0 3 0 | 3.4848 | 25.54 | 2 | 329.0 | 3.1 | 38.5 | 2.0 |
| 1 1 3 | 3.4492 | 25.81 | 2 | 263.5 | 1.9 | 32.6 | 1.4 |
| 0 0 3 | 3.4178 | 26.05 | 2 | 309.0 | 2.6 | 36.0 | 1.7 |
| 3 0 0 | 3.0929 | 28.84 | 2 | 238.8 | 1.3 | 29.1 | 0.9 |
| 2 3 1 | 3.0819 | 28.95 | 2 | 520.6 | 5.9 | 31.4 | 1.0 |
| 1 3 2 | 3.0799 | 28.97 | 2 | 279.3 | 1.7 | 22.9 | 0.6 |
| 2 0 −2 | 3.0749 | 29.02 | 2 | 438.2 | 4.2 | 21.9 | 0.5 |
| 2 −2 2 | 2.9247 | 30.54 | 2 | 718.1 | 10.0 | 30.0 | 0.9 |
| 2 −1 3 | 2.8998 | 30.81 | 2 | 614.4 | 7.2 | 19.5 | 0.4 |
| 1 1 −3 | 2.8597 | 31.25 | 2 | 332.4 | 2.0 | 38.2 | 1.3 |
| 3 2 2 | 2.8417 | 31.46 | 2 | 334.6 | 2.0 | 38.4 | 1.3 |
| 1 −2 3 | 2.7667 | 32.33 | 2 | 580.8 | 5.8 | 60.1 | 3.1 |
| 3 −1 2 | 2.7567 | 32.45 | 2 | 538.4 | 4.9 | 56.2 | 2.7 |
| 1 −3 2 | 2.6983 | 33.17 | 2 | 441.9 | 3.2 | 54.7 | 2.5 |
| 3 0 3 | 2.6507 | 33.79 | 2 | 454.6 | 3.2 | 55.9 | 2.5 |
| 3 2 −1 | 2.5866 | 34.65 | 2 | 1062.0 | 16.7 | 114.5 | 9.9 |
| −1 2 3 | 2.5834 | 34.70 | 2 | 912.3 | 12.3 | 107.9 | 8.8 |
| 2 −3 1 | 2.5811 | 34.73 | 2 | 358.0 | 1.9 | 17.2 | 0.2 |
| 2 0 4 | 2.5307 | 35.44 | 2 | 277.8 | 1.1 | 8.3 | 0.1 |
| 3 3 0 | 2.5156 | 35.66 | 2 | 805.6 | 9.0 | 101.7 | 7.4 |
| 0 3 3 | 2.5123 | 35.71 | 2 | 869.1 | 10.4 | 60.1 | 2.6 |
| 2 4 2 | 2.3868 | 37.66 | 2 | 2829.3 | 98.5 | 383.7 | 95.7 |
| −2 1 3 | 2.3813 | 37.75 | 2 | 2784.1 | 94.9 | 382.2 | 94.5 |
| 0 3 −3 | 2.3738 | 37.87 | 2 | 2868.5 | 100.0 | 394.3 | 100.0 |
| 1 −4 1 | 2.3619 | 38.07 | 2 | 305.3 | 1.1 | 50.0 | 1.6 |
| 4 0 2 | 2.3480 | 38.30 | 2 | 2866.2 | 97.4 | 394.9 | 98.3 |
| 3 1 4 | 2.3047 | 39.05 | 2 | 323.4 | 1.2 | 51.7 | 1.6 |
| 0 4 −2 | 2.2769 | 39.55 | 2 | 321.4 | 1.1 | 20.7 | 0.3 |
| 4 −1 1 | 2.2523 | 40.00 | 2 | 345.0 | 1.3 | 23.9 | 0.3 |
| 0 2 −4 | 2.2516 | 40.01 | 2 | 408.3 | 1.8 | 32.3 | 0.6 |
| 4 1 3 | 2.2314 | 40.39 | 2 | 396.6 | 1.7 | 31.2 | 0.6 |
| 3 4 1 | 2.2261 | 40.49 | 2 | 625.9 | 4.1 | 93.0 | 4.9 |
| 1 4 3 | 2.2241 | 40.53 | 2 | 640.1 | 4.3 | 97.9 | 5.5 |
| 2 −4 0 | 2.1393 | 42.21 | 2 | 2854.4 | 77.8 | 398.4 | 84.1 |
| 1 0 5 | 2.1183 | 42.65 | 2 | 342.8 | 1.1 | 47.4 | 1.2 |
| 2 1 5 | 2.0916 | 43.22 | 2 | 2825.1 | 72.3 | 397.3 | 80.2 |
| 3 0 −3 | 2.0499 | 44.14 | 2 | 767.9 | 5.1 | 99.1 | 4.8 |
| 4 2 4 | 1.9783 | 45.83 | 2 | 363.2 | 1.0 | 8.9 | 0.0 |
| 1 4 −3 | 1.9634 | 46.20 | 2 | 549.9 | 2.4 | 68.4 | 2.1 |
| 4 3 −1 | 1.9475 | 46.60 | 2 | 2266.2 | 39.2 | 338.7 | 51.1 |
| 5 1 2 | 1.9378 | 46.84 | 2 | 490.4 | 1.8 | 61.8 | 1.7 |
| 1 3 −4 | 1.9228 | 47.23 | 2 | 350.1 | 0.9 | 49.0 | 1.0 |
| 5 0 1 | 1.9128 | 47.50 | 2 | 393.4 | 1.1 | 53.9 | 1.3 |
| 4 4 0 | 1.8867 | 48.19 | 2 | 649.9 | 3.0 | 65.1 | 1.8 |
| 4 2 −2 | 1.8845 | 48.25 | 2 | 672.4 | 3.2 | 66.0 | 1.8 |
| 5 −1 0 | 1.7802 | 51.28 | 2 | 433.6 | 1.2 | 48.2 | 0.9 |
| 1 2 −5 | 1.7768 | 51.38 | 2 | 444.3 | 1.2 | 50.0 | 0.9 |
| 0 6 0 | 1.7424 | 52.47 | 2 | 680.5 | 2.7 | 49.9 | 0.9 |
| 1 5 4 | 1.7300 | 52.88 | 2 | 513.2 | 1.5 | 89.1 | 2.9 |
| −4 3 1 | 1.7296 | 52.89 | 2 | 640.0 | 2.3 | 41.7 | 0.6 |
| 4 1 −3 | 1.7285 | 52.93 | 2 | 135.6 | 0.1 | 70.0 | 1.8 |
| 0 0 6 | 1.7089 | 53.59 | 2 | 552.4 | 1.7 | 31.9 | 0.4 |
| 1 6 −1 | 1.7076 | 53.63 | 2 | 669.9 | 2.5 | 77.1 | 2.1 |
| 4 3 5 | 1.7016 | 53.83 | 2 | 587.4 | 1.9 | 39.2 | 0.5 |
| 5 3 4 | 1.6716 | 54.88 | 2 | 633.0 | 2.1 | 74.1 | 1.9 |
| −5 2 1 | 1.5951 | 57.75 | 2 | 1156.8 | 6.3 | 154.0 | 7.4 |
| 1 1 −6 | 1.5847 | 58.17 | 2 | 1171.4 | 6.3 | 155.6 | 7.5 |
| 2 6 −2 | 1.5630 | 59.06 | 2 | 750.5 | 2.5 | 74.4 | 1.7 |
| 5 4 −1 | 1.5561 | 59.34 | 2 | 670.5 | 2.0 | 89.2 | 2.4 |
| −1 4 5 | 1.5541 | 59.43 | 2 | 412.6 | 0.7 | 59.8 | 1.1 |
| 2 3 −5 | 1.5498 | 59.61 | 2 | 567.6 | 1.4 | 49.3 | 0.7 |
| 6 0 0 | 1.5464 | 59.75 | 2 | 638.0 | 1.8 | 60.3 | 1.1 |
| 5 3 −2 | 1.5391 | 60.07 | 2 | 431.4 | 0.8 | 68.4 | 1.4 |
| 6 3 3 | 1.5371 | 60.15 | 2 | 696.2 | 2.1 | 66.9 | 1.3 |
| 1 7 0 | 1.5119 | 61.26 | 2 | 842.0 | 2.9 | 139.6 | 5.6 |
| 0 5 5 | 1.5074 | 61.46 | 2 | 2232.5 | 20.3 | 347.0 | 34.4 |
| 4 −3 5 | 1.4840 | 62.54 | 2 | 2422.8 | 23.1 | 389.0 | 42.1 |
| 5 4 5 | 1.4801 | 62.72 | 2 | 839.9 | 2.8 | 140.2 | 5.4 |
| 2 7 −1 | 1.4472 | 64.32 | 2 | 1897.9 | 13.3 | 312.2 | 26.0 |
| −6 1 1 | 1.4331 | 65.03 | 2 | 1831.4 | 12.1 | 310.7 | 25.4 |
| 2 2 −6 | 1.4299 | 65.19 | 2 | 1812.9 | 11.8 | 308.6 | 25.0 |
| 6 4 4 | 1.4209 | 65.66 | 2 | 1886.1 | 12.6 | 312.5 | 25.3 |
| 5 6 1 | 1.4140 | 66.02 | 2 | 781.2 | 2.1 | 99.3 | 2.5 |
| 1 6 5 | 1.4124 | 66.10 | 2 | 512.1 | 0.9 | 89.5 | 2.1 |
| 3 5 −4 | 1.3837 | 67.65 | 2 | 994.3 | 3.3 | 130.4 | 4.2 |
| 3 6 −3 | 1.3753 | 68.12 | 2 | 695.8 | 1.6 | 111.1 | 3.0 |
| 7 2 1 | 1.3722 | 68.30 | 2 | 975.9 | 3.1 | 129.1 | 4.1 |
| 7 3 2 | 1.3590 | 69.06 | 2 | 678.1 | 1.5 | 108.8 | 2.9 |
| 4 7 3 | 1.3558 | 69.24 | 2 | 755.2 | 1.8 | 77.3 | 1.4 |
| 5 1 −4 | 1.3531 | 69.40 | 2 | 1238.3 | 4.8 | 173.2 | 7.2 |

### Ordering F3-298

DFT's static cell, in P1, has a = 9.702, b = 10.579 and c = 10.584 Å, with α = 84.3°, β = 75.2° and γ = 79.6°. The thermal strain comes from the learned potential's phonons in twelve strained cells. To first order it is the elastic compliance times Σ E·γ/V, where E is a mode's energy with its zero-point part, γ its Grüneisen tensor and V the volume. At 300 K that gives 0.50%, 0.56% and 0.65% along a, b and c. The cell then has a = 9.751, b = 10.639 and c = 10.653 Å, with α = 84.4°, β = 75.0° and γ = 79.8°, which is 1.7% larger in volume. The fractional coordinates are left as DFT's.

#### Thermal motion

An atom of mass m has U = Σ E·e·e*/(m·ω²), averaged over the mesh's wave vectors and summed over the branches, where E is a mode's energy with its zero-point part and e the atom's part of its eigenvector. These come from the learned potential's harmonic phonons, on a mesh of 6×6×6. A finite mesh misses a little of the longest waves' motion. At 300 K the distinct sites have the following, in Å², with B = 8π²U for the mean.

| Element and Wyckoff letter | x | y | z | Least U | Middle | Greatest | Mean U | B |
| --- | --- | --- | --- | --- | --- | --- | --- | --- |
| Au a | 0.0537 | 0.6555 | 0.3492 | 0.0082 | 0.0111 | 0.0143 | 0.0112 | 0.88 |
| Au a | 0.2872 | 0.0117 | 0.9826 | 0.0082 | 0.0106 | 0.0130 | 0.0106 | 0.84 |
| Au a | 0.1767 | 0.4717 | 0.1545 | 0.0092 | 0.0099 | 0.0102 | 0.0098 | 0.77 |
| Au a | 0.1684 | 0.1920 | 0.1809 | 0.0097 | 0.0099 | 0.0110 | 0.0102 | 0.81 |
| Au a | 0.8619 | 0.3004 | 0.2882 | 0.0099 | 0.0106 | 0.0111 | 0.0106 | 0.83 |
| Au a | 0.4819 | 0.3589 | 0.0398 | 0.0089 | 0.0092 | 0.0099 | 0.0093 | 0.74 |
| Zn a | 0.2857 | 0.2815 | 0.9437 | 0.0099 | 0.0103 | 0.0117 | 0.0106 | 0.84 |
| Zn a | 0.0528 | 0.3809 | 0.3901 | 0.0102 | 0.0110 | 0.0118 | 0.0110 | 0.87 |
| Hg a | 0.9497 | 0.0894 | 0.0897 | 0.0105 | 0.0114 | 0.0117 | 0.0112 | 0.88 |
| Ag a | 0.4469 | 0.8454 | 0.1493 | 0.0088 | 0.0106 | 0.0132 | 0.0109 | 0.86 |
| Au a | 0.3991 | 0.5725 | 0.2274 | 0.0100 | 0.0113 | 0.0140 | 0.0118 | 0.93 |
| Au a | 0.3297 | 0.0228 | 0.3495 | 0.0090 | 0.0093 | 0.0101 | 0.0095 | 0.75 |
| Au a | 0.3397 | 0.3062 | 0.3162 | 0.0095 | 0.0100 | 0.0110 | 0.0101 | 0.80 |
| Au a | 0.1952 | 0.9638 | 0.6215 | 0.0096 | 0.0100 | 0.0107 | 0.0101 | 0.80 |
| Au a | 0.0292 | 0.1342 | 0.4514 | 0.0095 | 0.0101 | 0.0106 | 0.0101 | 0.80 |
| Au a | 0.6469 | 0.1955 | 0.2035 | 0.0096 | 0.0101 | 0.0106 | 0.0101 | 0.80 |
| Zn a | 0.4508 | 0.1144 | 0.1103 | 0.0101 | 0.0102 | 0.0119 | 0.0107 | 0.85 |
| Zn a | 0.2191 | 0.2132 | 0.5552 | 0.0096 | 0.0104 | 0.0111 | 0.0104 | 0.82 |
| Ag a | 0.1133 | 0.9295 | 0.2625 | 0.0103 | 0.0107 | 0.0116 | 0.0109 | 0.86 |
| Tl a | 0.5569 | 0.4188 | 0.4014 | 0.0110 | 0.0126 | 0.0129 | 0.0122 | 0.96 |
| Au a | 0.3816 | 0.3126 | 0.6850 | 0.0085 | 0.0108 | 0.0147 | 0.0114 | 0.90 |
| Au a | 0.6247 | 0.6918 | 0.3042 | 0.0083 | 0.0112 | 0.0164 | 0.0120 | 0.95 |
| Au a | 0.5051 | 0.1383 | 0.4770 | 0.0092 | 0.0093 | 0.0110 | 0.0098 | 0.78 |
| Au a | 0.4961 | 0.8565 | 0.5182 | 0.0097 | 0.0101 | 0.0108 | 0.0102 | 0.81 |
| Au a | 0.1413 | 0.7006 | 0.7084 | 0.0097 | 0.0099 | 0.0105 | 0.0100 | 0.79 |
| Au a | 0.8132 | 0.0321 | 0.3708 | 0.0091 | 0.0095 | 0.0099 | 0.0095 | 0.75 |
| Zn a | 0.6133 | 0.9511 | 0.2812 | 0.0097 | 0.0104 | 0.0114 | 0.0105 | 0.83 |
| Zn a | 0.3864 | 0.0502 | 0.7195 | 0.0099 | 0.0106 | 0.0112 | 0.0106 | 0.83 |
| Na a | 0.2855 | 0.7546 | 0.4235 | 0.0112 | 0.0118 | 0.0129 | 0.0120 | 0.94 |
| Na a | 0.7227 | 0.2422 | 0.5640 | 0.0112 | 0.0123 | 0.0142 | 0.0126 | 0.99 |
| Au a | 0.5507 | 0.1517 | 0.8489 | 0.0083 | 0.0103 | 0.0141 | 0.0109 | 0.86 |
| Au a | 0.7916 | 0.5194 | 0.4801 | 0.0086 | 0.0106 | 0.0147 | 0.0113 | 0.89 |
| Au a | 0.6709 | 0.9763 | 0.6402 | 0.0094 | 0.0098 | 0.0099 | 0.0097 | 0.77 |
| Au a | 0.6648 | 0.6943 | 0.6861 | 0.0095 | 0.0101 | 0.0102 | 0.0099 | 0.78 |
| Au a | 0.3559 | 0.8066 | 0.7985 | 0.0094 | 0.0101 | 0.0110 | 0.0101 | 0.80 |
| Au a | 0.9823 | 0.8622 | 0.5308 | 0.0093 | 0.0098 | 0.0104 | 0.0098 | 0.78 |
| Zn a | 0.7823 | 0.7838 | 0.4417 | 0.0100 | 0.0104 | 0.0123 | 0.0109 | 0.86 |
| Zn a | 0.5602 | 0.8829 | 0.8814 | 0.0097 | 0.0105 | 0.0114 | 0.0105 | 0.83 |
| Hg a | 0.4375 | 0.5986 | 0.6131 | 0.0116 | 0.0128 | 0.0140 | 0.0128 | 1.01 |
| Tl a | 0.8905 | 0.0776 | 0.7329 | 0.0098 | 0.0105 | 0.0130 | 0.0111 | 0.87 |
| Au a | 0.7095 | 0.9768 | 0.0218 | 0.0085 | 0.0107 | 0.0159 | 0.0117 | 0.93 |
| Au a | 0.9530 | 0.3544 | 0.6500 | 0.0086 | 0.0104 | 0.0123 | 0.0104 | 0.82 |
| Au a | 0.8453 | 0.8104 | 0.8075 | 0.0097 | 0.0101 | 0.0103 | 0.0100 | 0.79 |
| Au a | 0.8368 | 0.5319 | 0.8517 | 0.0092 | 0.0095 | 0.0102 | 0.0096 | 0.76 |
| Au a | 0.5281 | 0.6356 | 0.9567 | 0.0095 | 0.0096 | 0.0104 | 0.0098 | 0.78 |
| Au a | 0.2154 | 0.4867 | 0.5172 | 0.0087 | 0.0120 | 0.0145 | 0.0117 | 0.92 |
| Zn a | 0.9499 | 0.6183 | 0.6092 | 0.0100 | 0.0104 | 0.0113 | 0.0106 | 0.83 |
| Zn a | 0.7292 | 0.7162 | 0.0458 | 0.0098 | 0.0108 | 0.0116 | 0.0107 | 0.85 |
| Na a | 0.6188 | 0.4263 | 0.7641 | 0.0123 | 0.0127 | 0.0138 | 0.0129 | 1.02 |
| Ag a | 0.0604 | 0.9060 | 0.9002 | 0.0108 | 0.0110 | 0.0133 | 0.0117 | 0.93 |
| Au a | 0.8887 | 0.8208 | 0.1813 | 0.0084 | 0.0113 | 0.0150 | 0.0115 | 0.91 |
| Au a | 0.1181 | 0.1837 | 0.8196 | 0.0086 | 0.0108 | 0.0133 | 0.0109 | 0.86 |
| Au a | 0.0140 | 0.6446 | 0.9814 | 0.0091 | 0.0096 | 0.0099 | 0.0095 | 0.75 |
| Au a | 0.0009 | 0.3660 | 0.0201 | 0.0095 | 0.0099 | 0.0106 | 0.0100 | 0.79 |
| Au a | 0.6966 | 0.4687 | 0.1177 | 0.0096 | 0.0100 | 0.0108 | 0.0101 | 0.80 |
| Au a | 0.3122 | 0.5265 | 0.8815 | 0.0098 | 0.0103 | 0.0106 | 0.0102 | 0.81 |
| Zn a | 0.1183 | 0.4503 | 0.7784 | 0.0096 | 0.0107 | 0.0118 | 0.0107 | 0.85 |
| Zn a | 0.8907 | 0.5494 | 0.2182 | 0.0096 | 0.0102 | 0.0113 | 0.0104 | 0.82 |
| Na a | 0.7840 | 0.2650 | 0.9314 | 0.0113 | 0.0125 | 0.0133 | 0.0123 | 0.97 |
| Hg a | 0.2228 | 0.7424 | 0.0783 | 0.0097 | 0.0099 | 0.0116 | 0.0104 | 0.82 |

| T (K) | Mean U of Au | Mean U of Zn | Mean U of Hg | Mean U of Ag | Mean U of Tl | Mean U of Na |
| --- | --- | --- | --- | --- | --- | --- |
| 0 | 0.0013 | 0.0021 | 0.0013 | 0.0017 | 0.0013 | 0.0037 |
| 100 | 0.0036 | 0.0041 | 0.0040 | 0.0040 | 0.0040 | 0.0055 |
| 200 | 0.0070 | 0.0073 | 0.0077 | 0.0075 | 0.0078 | 0.0088 |
| 300 | 0.0104 | 0.0106 | 0.0115 | 0.0112 | 0.0116 | 0.0125 |
| 400 | 0.0138 | 0.0141 | 0.0152 | 0.0148 | 0.0155 | 0.0163 |
| 600 | 0.0207 | 0.0210 | 0.0228 | 0.0221 | 0.0231 | 0.0241 |
| 900 | 0.0310 | 0.0314 | 0.0342 | 0.0332 | 0.0347 | 0.0358 |

#### The strongest X-ray line, worked through

For 0 3 −3, d = 2.3783 Å, so 2θ = 37.80° and sin θ/λ = 0.2102 per Å. Each element's sum is over its atoms in the calculated cell of 60, and holds their phases and thermal factors.

| Element | f (electrons) | Sum, real part | Imaginary part |
| --- | --- | --- | --- |
| Au | 66.42 | 31.803 | 0.787 |
| Zn | 23.90 | 11.503 | 0.322 |
| Hg | 67.21 | 2.847 | −0.308 |
| Ag | 37.54 | 2.735 | 0.615 |
| Tl | 67.95 | 1.847 | 0.512 |
| Na | 8.20 | 3.800 | 0.090 |

Adding f times each sum gives |F| = 2839.5 electrons. The line's strength is |F|² times the number of equivalent reflections, 2, times the Lorentz and polarisation factor (1 + cos²2θ)/(sin²θ·cos θ) = 16.4. Neutrons have the same form without the factor 1 + cos²2θ.

#### Lines

From 2θ = 3.1° to 70°, 97 distinct reflections reach 1% of the strongest for X-rays or for neutrons. Reflections that overlap are listed apart.

| h k l | d (Å) | 2θ (°) | Equivalents | X-ray F (electrons) | X-ray strength (strongest = 100) | Neutron F (fm) | Neutron strength (strongest = 100) |
| --- | --- | --- | --- | --- | --- | --- | --- |
| 0 1 0 | 10.4550 | 8.45 | 2 | 62.3 | 1.1 | 9.2 | 1.0 |
| 0 0 1 | 10.2747 | 8.60 | 2 | 76.8 | 1.6 | 9.2 | 1.0 |
| 1 0 0 | 9.3009 | 9.50 | 2 | 101.1 | 2.2 | 11.4 | 1.2 |
| 1 0 1 | 7.9367 | 11.14 | 2 | 104.1 | 1.7 | 16.0 | 1.8 |
| 1 1 0 | 7.5669 | 11.69 | 2 | 112.2 | 1.8 | 11.7 | 0.9 |
| 0 1 1 | 7.5382 | 11.73 | 2 | 296.6 | 12.6 | 11.1 | 0.8 |
| 0 1 −1 | 7.1349 | 12.40 | 2 | 116.4 | 1.7 | 13.6 | 1.0 |
| 1 1 1 | 6.9409 | 12.74 | 2 | 98.8 | 1.2 | 10.4 | 0.6 |
| 1 −1 0 | 6.4615 | 13.69 | 2 | 170.5 | 3.0 | 15.4 | 1.1 |
| 1 −1 1 | 5.8431 | 15.15 | 2 | 108.9 | 1.0 | 12.2 | 0.6 |
| 0 2 0 | 5.2275 | 16.95 | 2 | 181.3 | 2.2 | 18.2 | 1.0 |
| 1 1 2 | 4.8227 | 18.38 | 2 | 135.3 | 1.0 | 20.1 | 1.0 |
| 1 2 1 | 4.7707 | 18.58 | 2 | 223.0 | 2.8 | 7.3 | 0.1 |
| 2 0 1 | 4.6934 | 18.89 | 2 | 161.0 | 1.4 | 16.6 | 0.7 |
| 2 0 0 | 4.6505 | 19.07 | 2 | 141.4 | 1.1 | 14.9 | 0.5 |
| 2 1 −1 | 3.7875 | 23.47 | 2 | 551.8 | 10.5 | 9.5 | 0.1 |
| 2 2 0 | 3.7835 | 23.49 | 2 | 511.5 | 9.0 | 4.5 | 0.0 |
| −1 1 2 | 3.7767 | 23.54 | 2 | 233.2 | 1.9 | 13.8 | 0.3 |
| 0 2 2 | 3.7691 | 23.59 | 2 | 498.4 | 8.5 | 5.7 | 0.1 |
| 2 2 2 | 3.4704 | 25.65 | 2 | 189.8 | 1.0 | 21.4 | 0.6 |
| 2 0 −2 | 3.0897 | 28.87 | 2 | 423.4 | 4.0 | 17.5 | 0.3 |
| 2 3 1 | 3.0831 | 28.94 | 2 | 570.6 | 7.2 | 35.5 | 1.4 |
| 1 3 2 | 3.0772 | 28.99 | 2 | 274.6 | 1.7 | 21.6 | 0.5 |
| 1 0 −3 | 2.9843 | 29.92 | 2 | 233.0 | 1.1 | 24.3 | 0.6 |
| 2 −2 2 | 2.9215 | 30.58 | 2 | 728.3 | 10.4 | 31.4 | 1.0 |
| 2 −1 3 | 2.8958 | 30.85 | 2 | 617.6 | 7.4 | 18.5 | 0.3 |
| 1 −2 3 | 2.7676 | 32.32 | 2 | 620.5 | 6.7 | 64.6 | 3.6 |
| 3 −1 2 | 2.7533 | 32.49 | 2 | 526.5 | 4.8 | 53.6 | 2.5 |
| 1 −3 2 | 2.6984 | 33.17 | 2 | 447.3 | 3.3 | 54.8 | 2.5 |
| 3 0 3 | 2.6456 | 33.86 | 2 | 489.5 | 3.8 | 61.0 | 3.0 |
| 3 2 −1 | 2.5980 | 34.49 | 2 | 1072.5 | 17.4 | 114.5 | 10.2 |
| −1 2 3 | 2.5887 | 34.62 | 2 | 951.5 | 13.6 | 112.0 | 9.7 |
| 2 −3 1 | 2.5797 | 34.75 | 2 | 353.0 | 1.9 | 12.2 | 0.1 |
| 2 0 4 | 2.5275 | 35.49 | 2 | 299.8 | 1.3 | 7.4 | 0.0 |
| 3 3 0 | 2.5223 | 35.56 | 2 | 850.0 | 10.2 | 107.7 | 8.5 |
| 0 3 3 | 2.5127 | 35.70 | 2 | 883.3 | 11.0 | 63.0 | 2.9 |
| −2 1 3 | 2.3905 | 37.60 | 2 | 2737.1 | 94.0 | 375.3 | 93.2 |
| 2 4 2 | 2.3854 | 37.68 | 2 | 2801.6 | 98.0 | 379.9 | 95.2 |
| 0 3 −3 | 2.3783 | 37.80 | 2 | 2839.5 | 100.0 | 390.5 | 100.0 |
| 1 −4 1 | 2.3615 | 38.08 | 2 | 294.8 | 1.1 | 47.1 | 1.4 |
| 4 0 2 | 2.3467 | 38.33 | 2 | 2850.6 | 97.7 | 393.0 | 98.7 |
| 3 1 4 | 2.3000 | 39.13 | 2 | 351.6 | 1.4 | 55.7 | 1.9 |
| 0 4 −2 | 2.2795 | 39.50 | 2 | 334.1 | 1.3 | 21.2 | 0.3 |
| 0 2 −4 | 2.2568 | 39.91 | 2 | 442.6 | 2.2 | 34.6 | 0.7 |
| 4 −1 1 | 2.2533 | 39.98 | 2 | 424.7 | 2.0 | 34.5 | 0.7 |
| 3 4 1 | 2.2283 | 40.45 | 2 | 683.4 | 5.0 | 100.1 | 5.8 |
| 4 1 3 | 2.2281 | 40.45 | 2 | 370.8 | 1.5 | 24.0 | 0.3 |
| 1 4 3 | 2.2224 | 40.56 | 2 | 646.3 | 4.4 | 99.5 | 5.7 |
| 3 −3 0 | 2.1538 | 41.91 | 2 | 316.3 | 1.0 | 43.7 | 1.0 |
| 2 −4 0 | 2.1390 | 42.22 | 2 | 2847.0 | 78.6 | 397.2 | 84.9 |
| 1 0 5 | 2.1196 | 42.62 | 2 | 413.8 | 1.6 | 56.8 | 1.7 |
| 2 1 5 | 2.0896 | 43.26 | 2 | 2793.3 | 71.6 | 392.3 | 79.3 |
| 3 0 −3 | 2.0598 | 43.92 | 2 | 827.2 | 6.1 | 106.3 | 5.7 |
| 4 2 4 | 1.9746 | 45.92 | 2 | 383.8 | 1.2 | 9.3 | 0.0 |
| 1 4 −3 | 1.9689 | 46.06 | 2 | 598.1 | 2.9 | 74.7 | 2.6 |
| 4 3 −1 | 1.9554 | 46.40 | 2 | 2203.5 | 38.1 | 329.9 | 49.6 |
| 5 1 2 | 1.9382 | 46.84 | 2 | 503.1 | 1.9 | 63.2 | 1.8 |
| 1 3 −4 | 1.9294 | 47.06 | 2 | 382.3 | 1.1 | 51.9 | 1.2 |
| 5 0 1 | 1.9150 | 47.44 | 2 | 460.3 | 1.6 | 62.9 | 1.7 |
| 4 2 −2 | 1.8938 | 48.00 | 2 | 788.1 | 4.5 | 82.7 | 2.9 |
| 4 4 0 | 1.8917 | 48.06 | 2 | 627.3 | 2.8 | 59.5 | 1.5 |
| 5 −1 0 | 1.7836 | 51.18 | 2 | 507.7 | 1.6 | 58.6 | 1.3 |
| 1 2 −5 | 1.7832 | 51.19 | 2 | 475.9 | 1.4 | 53.1 | 1.1 |
| 0 6 0 | 1.7425 | 52.47 | 2 | 685.7 | 2.8 | 51.6 | 1.0 |
| 4 1 −3 | 1.7373 | 52.64 | 2 | 173.3 | 0.2 | 75.7 | 2.1 |
| −4 3 1 | 1.7323 | 52.81 | 2 | 653.1 | 2.5 | 45.7 | 0.8 |
| 1 5 4 | 1.7289 | 52.91 | 2 | 525.1 | 1.6 | 90.4 | 3.0 |
| 0 0 6 | 1.7125 | 53.46 | 2 | 553.6 | 1.7 | 33.1 | 0.4 |
| 1 6 −1 | 1.7094 | 53.57 | 2 | 679.1 | 2.6 | 78.0 | 2.2 |
| 4 3 5 | 1.6983 | 53.94 | 2 | 598.8 | 2.0 | 41.4 | 0.6 |
| 5 3 4 | 1.6694 | 54.96 | 2 | 600.6 | 1.9 | 67.4 | 1.6 |
| −5 2 1 | 1.5988 | 57.61 | 2 | 1164.4 | 6.5 | 153.8 | 7.6 |
| 1 1 −6 | 1.5900 | 57.95 | 2 | 1205.1 | 6.9 | 159.3 | 8.0 |
| 2 6 −2 | 1.5666 | 58.90 | 2 | 825.7 | 3.1 | 84.3 | 2.2 |
| 5 4 −1 | 1.5620 | 59.09 | 2 | 699.1 | 2.2 | 93.6 | 2.7 |
| 2 3 −5 | 1.5564 | 59.33 | 2 | 543.7 | 1.3 | 44.2 | 0.6 |
| −1 4 5 | 1.5560 | 59.35 | 2 | 475.8 | 1.0 | 68.8 | 1.4 |
| 6 0 0 | 1.5502 | 59.59 | 2 | 593.4 | 1.6 | 49.0 | 0.7 |
| 5 3 −2 | 1.5462 | 59.76 | 2 | 483.0 | 1.0 | 75.3 | 1.7 |
| 6 3 3 | 1.5370 | 60.16 | 2 | 807.1 | 2.8 | 84.4 | 2.1 |
| 1 7 0 | 1.5125 | 61.23 | 2 | 848.9 | 3.0 | 141.6 | 5.8 |
| 0 5 5 | 1.5076 | 61.45 | 2 | 2177.1 | 19.7 | 336.9 | 32.9 |
| 4 −3 5 | 1.4821 | 62.63 | 2 | 2414.7 | 23.2 | 387.8 | 42.4 |
| 5 4 5 | 1.4778 | 62.83 | 2 | 861.0 | 2.9 | 144.7 | 5.9 |
| 5 2 −3 | 1.4714 | 63.14 | 2 | 503.4 | 1.0 | 66.5 | 1.2 |
| 2 7 −1 | 1.4493 | 64.21 | 2 | 1844.3 | 12.8 | 304.1 | 25.2 |
| −6 1 1 | 1.4372 | 64.82 | 2 | 1766.0 | 11.5 | 300.0 | 24.2 |
| 2 2 −6 | 1.4359 | 64.89 | 2 | 1712.7 | 10.8 | 292.0 | 22.8 |
| 6 4 4 | 1.4197 | 65.72 | 2 | 1829.0 | 12.0 | 303.3 | 24.2 |
| 5 6 1 | 1.4162 | 65.90 | 2 | 742.6 | 2.0 | 91.5 | 2.2 |
| 1 6 5 | 1.4117 | 66.14 | 2 | 540.4 | 1.0 | 92.9 | 2.3 |
| 3 5 −4 | 1.3894 | 67.34 | 2 | 979.9 | 3.3 | 126.9 | 4.1 |
| 3 6 −3 | 1.3800 | 67.86 | 2 | 700.0 | 1.6 | 112.0 | 3.2 |
| 7 2 1 | 1.3750 | 68.14 | 2 | 935.3 | 2.9 | 120.6 | 3.6 |
| 7 3 2 | 1.3606 | 68.97 | 2 | 712.2 | 1.6 | 115.3 | 3.3 |
| 5 1 −4 | 1.3599 | 69.00 | 2 | 1219.7 | 4.8 | 168.7 | 7.0 |
| 4 7 3 | 1.3554 | 69.26 | 2 | 819.3 | 2.2 | 86.9 | 1.9 |

### Limits

As a test, six supercells were drawn from the harmonic phonons' own distribution of displacements, with zero-point motion. This is the rms force that the harmonic constants miss in them, as a share of the whole, at the first of 100, 300 and 600 K where it passes 40%. The test's supercell is smaller than the phonons', and has harmonic constants of its own. A large share need not shift an element's mean frequency much.

| T (K) | All atoms of ordering F3-106 | Au | Zn | Hg | Ag | Na | Tl |
| --- | --- | --- | --- | --- | --- | --- | --- |
| 600 | 45% | 46% | 46% | 45% | 43% | 32% | 43% |

| T (K) | All atoms of ordering F3-1 | Na | Zn | Ag | Au | Hg | Tl |
| --- | --- | --- | --- | --- | --- | --- | --- |
| 600 | 47% | 30% | 47% | 41% | 48% | 45% | 38% |

| T (K) | All atoms of ordering F3-298 | Au | Zn | Hg | Ag | Tl | Na |
| --- | --- | --- | --- | --- | --- | --- | --- |
| 600 | 46% | 46% | 45% | 47% | 49% | 46% | 32% |

Texture, absorption, anomalous scattering and diffuse scattering are left out. Each ordering is periodic, so lines that come only from its order would be weaker, broader or absent in a disordered sample. Neutrons are strongly absorbed by natural Hg, and that absorption is left out. In ordering F3-106 45% of the rms force at 600 K isn't harmonic, so its values at that temperature and above are rough. In ordering F3-1 47% of the rms force at 600 K isn't harmonic, so its values at that temperature and above are rough. In ordering F3-298 46% of the rms force at 600 K isn't harmonic, so its values at that temperature and above are rough. No separate long-range electric term is added to the phonons, so the splitting of longitudinal from transverse optical modes is missing at Γ and rough near it.

DFT did not finish relaxing ordering F3-106, so its peaks' angles, and their shifts in the learned potential's cell, are for a cell that isn't at DFT's minimum.

## Local structure and the atoms' vibrations of polymorph F3

The phonons here are calculated in the learned interatomic potential that was used for the structure search.

Total scattering and X-ray absorption fine structure see distances between atoms, blurred by vibration. Neighbours tend to move together, so the blur is less than their separate motions would give. For two atoms joined by the unit vector d, the mean square relative displacement is σ² = d·U₁·d + d·U₂·d − 2⟨(d·u₁)(d·u₂)⟩, where U is an atom's own mean square displacement and the last term is summed over all the phonons with their phases.

Polymorph F3 is an ensemble of orderings. This covers ordering F3-106 (P1, 60 atoms), ordering F3-1 (P1, 60 atoms) and ordering F3-298 (P1, 60 atoms), which stand for 56%, 36% and 8% of its weight at 300 K, each for itself and for any uncalculated orderings that are assigned to it.

### Ordering F3-106

The phonons are the learned potential's, from a supercell of 2700 atoms and a mesh of 6×6×6 wave vectors. Distances are those of its static structure, with no thermal expansion.

#### Near contacts

Each row is a set of contacts that symmetry makes equal, in the first shell of its two elements. Two elements are listed if their shortest distance is within 1.25 times the larger of their nearest-neighbour distances. A shell ends at the widest gap in their distances that begins within 1.35 times the shortest. σ² is in Å². The last column is the share of the two atoms' separate motion at 300 K that their moving together removes.

| Pair | Length (Å) | In the primitive cell | σ² at 20 K | σ² at 100 K | σ² at 200 K | σ² at 300 K | σ² at 450 K | σ² at 600 K | Correlation |
| --- | --- | --- | --- | --- | --- | --- | --- | --- | --- |
| Na–Na | 2.753 | 1 | 0.0063 | 0.0073 | 0.0103 | 0.0141 | 0.0202 | 0.0265 | 44% |
| Na–Ag | 2.863 | 1 | 0.0045 | 0.0057 | 0.0088 | 0.0124 | 0.0180 | 0.0237 | 45% |
| Na–Ag | 2.888 | 1 | 0.0045 | 0.0059 | 0.0091 | 0.0129 | 0.0187 | 0.0247 | 43% |
| Na–Au | 2.842 | 1 | 0.0040 | 0.0050 | 0.0076 | 0.0107 | 0.0155 | 0.0204 | 49% |
| Na–Au | 2.855 | 1 | 0.0040 | 0.0051 | 0.0077 | 0.0108 | 0.0156 | 0.0205 | 49% |
| Na–Au | 2.855 | 1 | 0.0039 | 0.0051 | 0.0078 | 0.0109 | 0.0158 | 0.0209 | 49% |
| Na–Au | 2.855 | 1 | 0.0040 | 0.0051 | 0.0078 | 0.0109 | 0.0159 | 0.0209 | 49% |
| Na–Au | 2.864 | 1 | 0.0041 | 0.0052 | 0.0079 | 0.0111 | 0.0162 | 0.0213 | 47% |
| Na–Au | 2.865 | 1 | 0.0040 | 0.0051 | 0.0078 | 0.0110 | 0.0159 | 0.0209 | 48% |
| Na–Au | 2.875 | 1 | 0.0042 | 0.0054 | 0.0083 | 0.0117 | 0.0170 | 0.0224 | 48% |
| Na–Au | 2.876 | 1 | 0.0041 | 0.0053 | 0.0081 | 0.0114 | 0.0166 | 0.0219 | 48% |
| Na–Au | 2.882 | 1 | 0.0042 | 0.0054 | 0.0083 | 0.0117 | 0.0170 | 0.0224 | 47% |
| Na–Au | 2.883 | 1 | 0.0041 | 0.0053 | 0.0083 | 0.0116 | 0.0169 | 0.0223 | 48% |
| Na–Au | 2.883 | 1 | 0.0041 | 0.0053 | 0.0082 | 0.0116 | 0.0168 | 0.0221 | 45% |
| Na–Au | 2.887 | 1 | 0.0042 | 0.0054 | 0.0083 | 0.0117 | 0.0170 | 0.0225 | 46% |
| Na–Au | 2.894 | 1 | 0.0042 | 0.0055 | 0.0085 | 0.0120 | 0.0174 | 0.0230 | 46% |
| Na–Au | 2.909 | 1 | 0.0043 | 0.0057 | 0.0088 | 0.0125 | 0.0182 | 0.0240 | 45% |
| Na–Au | 2.924 | 1 | 0.0043 | 0.0058 | 0.0091 | 0.0128 | 0.0187 | 0.0247 | 45% |
| Na–Au | 2.925 | 1 | 0.0043 | 0.0057 | 0.0090 | 0.0127 | 0.0185 | 0.0244 | 43% |
| Na–Au | 2.928 | 1 | 0.0044 | 0.0058 | 0.0090 | 0.0128 | 0.0186 | 0.0246 | 43% |
| Na–Au | 2.968 | 1 | 0.0042 | 0.0059 | 0.0094 | 0.0134 | 0.0195 | 0.0258 | 36% |
| Na–Au | 2.986 | 1 | 0.0044 | 0.0061 | 0.0098 | 0.0139 | 0.0203 | 0.0268 | 40% |
| Na–Au | 2.990 | 1 | 0.0046 | 0.0065 | 0.0104 | 0.0148 | 0.0217 | 0.0287 | 35% |
| Na–Au | 2.999 | 1 | 0.0044 | 0.0063 | 0.0102 | 0.0145 | 0.0212 | 0.0280 | 39% |
| Na–Au | 3.001 | 1 | 0.0047 | 0.0065 | 0.0106 | 0.0151 | 0.0221 | 0.0292 | 34% |
| Na–Au | 3.005 | 1 | 0.0043 | 0.0063 | 0.0101 | 0.0145 | 0.0212 | 0.0280 | 32% |
| Na–Au | 3.025 | 1 | 0.0046 | 0.0064 | 0.0104 | 0.0148 | 0.0217 | 0.0287 | 37% |
| Na–Au | 3.027 | 1 | 0.0044 | 0.0065 | 0.0105 | 0.0149 | 0.0219 | 0.0289 | 35% |
| Na–Au | 3.028 | 1 | 0.0045 | 0.0066 | 0.0107 | 0.0152 | 0.0223 | 0.0295 | 37% |
| Na–Au | 3.041 | 1 | 0.0047 | 0.0067 | 0.0110 | 0.0157 | 0.0230 | 0.0304 | 34% |
| Na–Au | 3.046 | 1 | 0.0045 | 0.0066 | 0.0107 | 0.0153 | 0.0225 | 0.0297 | 31% |
| Na–Au | 3.053 | 1 | 0.0046 | 0.0068 | 0.0111 | 0.0159 | 0.0232 | 0.0307 | 34% |
| Na–Au | 3.062 | 1 | 0.0047 | 0.0069 | 0.0113 | 0.0162 | 0.0237 | 0.0313 | 33% |
| Na–Au | 3.076 | 1 | 0.0047 | 0.0070 | 0.0114 | 0.0164 | 0.0240 | 0.0318 | 29% |
| Na–Au | 3.105 | 1 | 0.0047 | 0.0073 | 0.0120 | 0.0173 | 0.0254 | 0.0336 | 30% |
| Na–Au | 3.112 | 1 | 0.0047 | 0.0071 | 0.0118 | 0.0169 | 0.0248 | 0.0329 | 29% |
| Na–Au | 3.139 | 1 | 0.0048 | 0.0073 | 0.0121 | 0.0174 | 0.0255 | 0.0337 | 25% |
| Na–Au | 3.144 | 1 | 0.0047 | 0.0074 | 0.0124 | 0.0178 | 0.0262 | 0.0346 | 25% |
| Na–Au | 3.181 | 1 | 0.0050 | 0.0077 | 0.0130 | 0.0187 | 0.0275 | 0.0365 | 23% |
| Na–Au | 3.181 | 1 | 0.0049 | 0.0077 | 0.0129 | 0.0186 | 0.0274 | 0.0362 | 25% |
| Na–Hg | 2.836 | 1 | 0.0038 | 0.0047 | 0.0070 | 0.0097 | 0.0140 | 0.0184 | 57% |
| Na–Hg | 2.905 | 1 | 0.0039 | 0.0051 | 0.0077 | 0.0109 | 0.0158 | 0.0208 | 47% |
| Na–Hg | 2.911 | 1 | 0.0040 | 0.0053 | 0.0083 | 0.0116 | 0.0169 | 0.0223 | 49% |
| Na–Hg | 2.946 | 1 | 0.0042 | 0.0055 | 0.0086 | 0.0122 | 0.0177 | 0.0234 | 46% |
| Na–Tl | 2.850 | 1 | 0.0036 | 0.0044 | 0.0065 | 0.0090 | 0.0129 | 0.0170 | 60% |
| Na–Tl | 2.952 | 1 | 0.0039 | 0.0051 | 0.0079 | 0.0111 | 0.0162 | 0.0213 | 49% |
| Na–Tl | 3.000 | 1 | 0.0041 | 0.0054 | 0.0084 | 0.0119 | 0.0173 | 0.0228 | 48% |
| Zn–Zn | 2.894 | 1 | 0.0039 | 0.0061 | 0.0105 | 0.0152 | 0.0225 | 0.0299 | 28% |
| Zn–Zn | 2.914 | 1 | 0.0038 | 0.0060 | 0.0103 | 0.0150 | 0.0222 | 0.0294 | 29% |
| Zn–Zn | 2.915 | 1 | 0.0039 | 0.0062 | 0.0107 | 0.0156 | 0.0231 | 0.0306 | 26% |
| Zn–Zn | 2.924 | 1 | 0.0038 | 0.0060 | 0.0103 | 0.0149 | 0.0220 | 0.0292 | 28% |
| Zn–Zn | 2.932 | 1 | 0.0039 | 0.0062 | 0.0107 | 0.0156 | 0.0230 | 0.0305 | 27% |
| Zn–Zn | 2.936 | 1 | 0.0038 | 0.0061 | 0.0105 | 0.0152 | 0.0225 | 0.0298 | 26% |
| Zn–Zn | 2.939 | 1 | 0.0039 | 0.0061 | 0.0106 | 0.0154 | 0.0228 | 0.0302 | 26% |
| Zn–Zn | 2.940 | 1 | 0.0039 | 0.0061 | 0.0105 | 0.0153 | 0.0226 | 0.0300 | 26% |
| Zn–Zn | 2.940 | 1 | 0.0039 | 0.0061 | 0.0106 | 0.0154 | 0.0228 | 0.0302 | 26% |
| Zn–Zn | 2.945 | 1 | 0.0039 | 0.0062 | 0.0108 | 0.0157 | 0.0232 | 0.0307 | 26% |
| Zn–Zn | 2.945 | 1 | 0.0039 | 0.0063 | 0.0110 | 0.0160 | 0.0237 | 0.0314 | 25% |
| Zn–Zn | 2.948 | 1 | 0.0040 | 0.0064 | 0.0111 | 0.0162 | 0.0239 | 0.0317 | 24% |
| Zn–Zn | 3.286 | 1 | 0.0044 | 0.0079 | 0.0140 | 0.0205 | 0.0304 | 0.0404 | 11% |
| Zn–Zn | 3.300 | 1 | 0.0044 | 0.0077 | 0.0137 | 0.0201 | 0.0298 | 0.0395 | 11% |
| Zn–Zn | 3.337 | 1 | 0.0043 | 0.0074 | 0.0131 | 0.0191 | 0.0283 | 0.0375 | 13% |
| Zn–Zn | 3.340 | 1 | 0.0044 | 0.0076 | 0.0135 | 0.0197 | 0.0292 | 0.0388 | 13% |
| Zn–Zn | 3.357 | 1 | 0.0044 | 0.0079 | 0.0140 | 0.0205 | 0.0304 | 0.0404 | 10% |
| Zn–Zn | 3.400 | 1 | 0.0043 | 0.0075 | 0.0134 | 0.0195 | 0.0290 | 0.0385 | 12% |
| Zn–Ag | 2.763 | 1 | 0.0031 | 0.0047 | 0.0080 | 0.0116 | 0.0172 | 0.0228 | 47% |
| Zn–Ag | 2.791 | 1 | 0.0033 | 0.0051 | 0.0088 | 0.0128 | 0.0190 | 0.0252 | 44% |
| Zn–Ag | 2.813 | 1 | 0.0033 | 0.0053 | 0.0091 | 0.0133 | 0.0197 | 0.0261 | 39% |
| Zn–Ag | 2.829 | 1 | 0.0034 | 0.0054 | 0.0094 | 0.0137 | 0.0202 | 0.0268 | 37% |
| Zn–Au | 2.643 | 1 | 0.0024 | 0.0034 | 0.0056 | 0.0081 | 0.0120 | 0.0159 | 61% |
| Zn–Au | 2.645 | 1 | 0.0023 | 0.0033 | 0.0055 | 0.0080 | 0.0117 | 0.0155 | 59% |
| Zn–Au | 2.658 | 1 | 0.0024 | 0.0034 | 0.0057 | 0.0082 | 0.0121 | 0.0161 | 58% |
| Zn–Au | 2.661 | 1 | 0.0024 | 0.0036 | 0.0061 | 0.0088 | 0.0130 | 0.0173 | 57% |
| Zn–Au | 2.661 | 1 | 0.0024 | 0.0036 | 0.0061 | 0.0088 | 0.0129 | 0.0172 | 58% |
| Zn–Au | 2.661 | 1 | 0.0024 | 0.0035 | 0.0059 | 0.0086 | 0.0126 | 0.0167 | 59% |
| Zn–Au | 2.662 | 1 | 0.0024 | 0.0036 | 0.0060 | 0.0086 | 0.0127 | 0.0169 | 58% |
| Zn–Au | 2.665 | 1 | 0.0024 | 0.0035 | 0.0060 | 0.0086 | 0.0127 | 0.0168 | 59% |
| Zn–Au | 2.665 | 1 | 0.0024 | 0.0036 | 0.0060 | 0.0087 | 0.0128 | 0.0169 | 58% |
| Zn–Au | 2.667 | 1 | 0.0025 | 0.0036 | 0.0061 | 0.0088 | 0.0130 | 0.0172 | 57% |
| Zn–Au | 2.668 | 1 | 0.0025 | 0.0036 | 0.0061 | 0.0088 | 0.0130 | 0.0172 | 58% |
| Zn–Au | 2.674 | 1 | 0.0025 | 0.0037 | 0.0063 | 0.0091 | 0.0134 | 0.0178 | 57% |
| Zn–Au | 2.675 | 1 | 0.0025 | 0.0036 | 0.0062 | 0.0089 | 0.0131 | 0.0174 | 55% |
| Zn–Au | 2.675 | 1 | 0.0025 | 0.0037 | 0.0062 | 0.0090 | 0.0132 | 0.0175 | 56% |
| Zn–Au | 2.675 | 1 | 0.0024 | 0.0036 | 0.0061 | 0.0088 | 0.0130 | 0.0173 | 55% |
| Zn–Au | 2.677 | 1 | 0.0025 | 0.0037 | 0.0062 | 0.0089 | 0.0132 | 0.0175 | 57% |
| Zn–Au | 2.679 | 1 | 0.0025 | 0.0038 | 0.0064 | 0.0093 | 0.0137 | 0.0182 | 56% |
| Zn–Au | 2.680 | 1 | 0.0025 | 0.0037 | 0.0063 | 0.0092 | 0.0135 | 0.0179 | 56% |
| Zn–Au | 2.680 | 1 | 0.0025 | 0.0037 | 0.0063 | 0.0091 | 0.0134 | 0.0178 | 55% |
| Zn–Au | 2.680 | 1 | 0.0025 | 0.0036 | 0.0061 | 0.0088 | 0.0130 | 0.0173 | 53% |
| Zn–Au | 2.681 | 1 | 0.0025 | 0.0037 | 0.0063 | 0.0092 | 0.0135 | 0.0179 | 55% |
| Zn–Au | 2.682 | 1 | 0.0025 | 0.0037 | 0.0063 | 0.0091 | 0.0135 | 0.0179 | 54% |
| Zn–Au | 2.682 | 1 | 0.0025 | 0.0037 | 0.0063 | 0.0091 | 0.0134 | 0.0177 | 53% |
| Zn–Au | 2.683 | 1 | 0.0025 | 0.0038 | 0.0064 | 0.0093 | 0.0136 | 0.0181 | 54% |
| Zn–Au | 2.684 | 1 | 0.0025 | 0.0039 | 0.0066 | 0.0096 | 0.0141 | 0.0188 | 55% |
| Zn–Au | 2.685 | 1 | 0.0025 | 0.0039 | 0.0066 | 0.0095 | 0.0141 | 0.0187 | 55% |
| Zn–Au | 2.687 | 1 | 0.0025 | 0.0039 | 0.0067 | 0.0097 | 0.0143 | 0.0190 | 57% |
| Zn–Au | 2.687 | 1 | 0.0025 | 0.0038 | 0.0064 | 0.0093 | 0.0138 | 0.0182 | 54% |
| Zn–Au | 2.688 | 1 | 0.0025 | 0.0038 | 0.0065 | 0.0094 | 0.0139 | 0.0185 | 54% |
| Zn–Au | 2.688 | 1 | 0.0026 | 0.0039 | 0.0067 | 0.0097 | 0.0143 | 0.0189 | 57% |
| Zn–Au | 2.690 | 1 | 0.0026 | 0.0039 | 0.0067 | 0.0097 | 0.0143 | 0.0190 | 56% |
| Zn–Au | 2.690 | 1 | 0.0025 | 0.0038 | 0.0065 | 0.0095 | 0.0140 | 0.0186 | 53% |
| Zn–Au | 2.691 | 1 | 0.0025 | 0.0038 | 0.0066 | 0.0095 | 0.0140 | 0.0186 | 52% |
| Zn–Au | 2.691 | 1 | 0.0026 | 0.0040 | 0.0068 | 0.0099 | 0.0147 | 0.0195 | 54% |
| Zn–Au | 2.692 | 1 | 0.0025 | 0.0038 | 0.0065 | 0.0094 | 0.0139 | 0.0184 | 51% |
| Zn–Au | 2.694 | 1 | 0.0026 | 0.0039 | 0.0067 | 0.0097 | 0.0143 | 0.0189 | 52% |
| Zn–Au | 2.695 | 1 | 0.0026 | 0.0039 | 0.0066 | 0.0096 | 0.0142 | 0.0188 | 51% |
| Zn–Au | 2.695 | 1 | 0.0025 | 0.0038 | 0.0066 | 0.0095 | 0.0140 | 0.0186 | 51% |
| Zn–Au | 2.695 | 1 | 0.0025 | 0.0038 | 0.0065 | 0.0094 | 0.0139 | 0.0185 | 52% |
| Zn–Au | 2.697 | 1 | 0.0026 | 0.0038 | 0.0066 | 0.0095 | 0.0140 | 0.0186 | 52% |
| Zn–Au | 2.697 | 1 | 0.0026 | 0.0040 | 0.0069 | 0.0101 | 0.0149 | 0.0198 | 58% |
| Zn–Au | 2.698 | 1 | 0.0026 | 0.0039 | 0.0068 | 0.0098 | 0.0145 | 0.0192 | 53% |
| Zn–Au | 2.699 | 1 | 0.0026 | 0.0040 | 0.0068 | 0.0099 | 0.0146 | 0.0193 | 53% |
| Zn–Au | 2.699 | 1 | 0.0026 | 0.0040 | 0.0069 | 0.0100 | 0.0147 | 0.0195 | 54% |
| Zn–Au | 2.699 | 1 | 0.0026 | 0.0039 | 0.0067 | 0.0098 | 0.0144 | 0.0191 | 52% |
| Zn–Au | 2.700 | 1 | 0.0026 | 0.0040 | 0.0069 | 0.0100 | 0.0148 | 0.0196 | 50% |
| Zn–Au | 2.701 | 1 | 0.0026 | 0.0041 | 0.0071 | 0.0103 | 0.0152 | 0.0201 | 55% |
| Zn–Au | 2.702 | 1 | 0.0026 | 0.0041 | 0.0071 | 0.0103 | 0.0152 | 0.0201 | 54% |
| Zn–Au | 2.705 | 1 | 0.0026 | 0.0040 | 0.0068 | 0.0099 | 0.0146 | 0.0193 | 49% |
| Zn–Au | 2.705 | 1 | 0.0026 | 0.0041 | 0.0071 | 0.0103 | 0.0152 | 0.0201 | 52% |
| Zn–Au | 2.705 | 1 | 0.0026 | 0.0040 | 0.0069 | 0.0100 | 0.0148 | 0.0196 | 53% |
| Zn–Au | 2.705 | 1 | 0.0026 | 0.0040 | 0.0069 | 0.0100 | 0.0148 | 0.0196 | 50% |
| Zn–Au | 2.705 | 1 | 0.0026 | 0.0041 | 0.0070 | 0.0102 | 0.0150 | 0.0199 | 50% |
| Zn–Au | 2.708 | 1 | 0.0026 | 0.0041 | 0.0071 | 0.0103 | 0.0152 | 0.0201 | 51% |
| Zn–Au | 2.709 | 1 | 0.0027 | 0.0042 | 0.0072 | 0.0104 | 0.0154 | 0.0204 | 52% |
| Zn–Au | 2.710 | 1 | 0.0026 | 0.0041 | 0.0071 | 0.0103 | 0.0152 | 0.0202 | 52% |
| Zn–Au | 2.711 | 1 | 0.0026 | 0.0041 | 0.0071 | 0.0103 | 0.0152 | 0.0202 | 51% |
| Zn–Au | 2.711 | 1 | 0.0027 | 0.0042 | 0.0072 | 0.0104 | 0.0154 | 0.0205 | 52% |
| Zn–Au | 2.712 | 1 | 0.0026 | 0.0041 | 0.0071 | 0.0104 | 0.0153 | 0.0203 | 53% |
| Zn–Au | 2.712 | 1 | 0.0027 | 0.0042 | 0.0072 | 0.0105 | 0.0155 | 0.0205 | 54% |
| Zn–Au | 2.712 | 1 | 0.0026 | 0.0041 | 0.0071 | 0.0102 | 0.0151 | 0.0201 | 52% |
| Zn–Au | 2.712 | 1 | 0.0026 | 0.0041 | 0.0070 | 0.0102 | 0.0150 | 0.0199 | 51% |
| Zn–Au | 2.712 | 1 | 0.0026 | 0.0042 | 0.0072 | 0.0105 | 0.0156 | 0.0206 | 51% |
| Zn–Au | 2.715 | 1 | 0.0026 | 0.0040 | 0.0070 | 0.0101 | 0.0150 | 0.0198 | 50% |
| Zn–Au | 2.716 | 1 | 0.0027 | 0.0042 | 0.0072 | 0.0105 | 0.0155 | 0.0206 | 53% |
| Zn–Au | 2.717 | 1 | 0.0026 | 0.0041 | 0.0070 | 0.0101 | 0.0150 | 0.0199 | 50% |
| Zn–Au | 2.718 | 1 | 0.0027 | 0.0042 | 0.0073 | 0.0105 | 0.0156 | 0.0207 | 51% |
| Zn–Au | 2.719 | 1 | 0.0027 | 0.0042 | 0.0072 | 0.0105 | 0.0155 | 0.0206 | 50% |
| Zn–Au | 2.720 | 1 | 0.0027 | 0.0043 | 0.0075 | 0.0110 | 0.0163 | 0.0216 | 48% |
| Zn–Au | 2.722 | 1 | 0.0026 | 0.0042 | 0.0072 | 0.0105 | 0.0156 | 0.0207 | 49% |
| Zn–Au | 2.727 | 1 | 0.0027 | 0.0043 | 0.0075 | 0.0109 | 0.0161 | 0.0214 | 49% |
| Zn–Au | 2.730 | 1 | 0.0028 | 0.0045 | 0.0079 | 0.0115 | 0.0170 | 0.0225 | 50% |
| Zn–Au | 2.731 | 1 | 0.0027 | 0.0044 | 0.0076 | 0.0110 | 0.0163 | 0.0217 | 48% |
| Zn–Au | 2.732 | 1 | 0.0027 | 0.0043 | 0.0076 | 0.0110 | 0.0163 | 0.0216 | 48% |
| Zn–Au | 2.733 | 1 | 0.0027 | 0.0043 | 0.0074 | 0.0107 | 0.0159 | 0.0210 | 47% |
| Zn–Au | 2.734 | 1 | 0.0027 | 0.0044 | 0.0076 | 0.0111 | 0.0164 | 0.0217 | 46% |
| Zn–Au | 2.735 | 1 | 0.0028 | 0.0044 | 0.0077 | 0.0112 | 0.0166 | 0.0220 | 51% |
| Zn–Au | 2.736 | 1 | 0.0028 | 0.0045 | 0.0079 | 0.0114 | 0.0169 | 0.0225 | 49% |
| Zn–Au | 2.737 | 1 | 0.0027 | 0.0044 | 0.0077 | 0.0112 | 0.0166 | 0.0220 | 48% |
| Zn–Au | 2.738 | 1 | 0.0027 | 0.0044 | 0.0077 | 0.0112 | 0.0165 | 0.0219 | 46% |
| Zn–Au | 2.740 | 1 | 0.0028 | 0.0045 | 0.0079 | 0.0115 | 0.0170 | 0.0225 | 49% |
| Zn–Au | 2.740 | 1 | 0.0028 | 0.0045 | 0.0080 | 0.0116 | 0.0172 | 0.0228 | 47% |
| Zn–Au | 2.747 | 1 | 0.0028 | 0.0044 | 0.0077 | 0.0113 | 0.0167 | 0.0221 | 45% |
| Zn–Au | 2.749 | 1 | 0.0028 | 0.0047 | 0.0083 | 0.0121 | 0.0179 | 0.0238 | 45% |
| Zn–Au | 2.752 | 1 | 0.0028 | 0.0047 | 0.0083 | 0.0121 | 0.0179 | 0.0238 | 46% |
| Zn–Au | 2.754 | 1 | 0.0028 | 0.0047 | 0.0083 | 0.0122 | 0.0180 | 0.0240 | 46% |
| Zn–Au | 2.754 | 1 | 0.0028 | 0.0047 | 0.0083 | 0.0121 | 0.0179 | 0.0238 | 44% |
| Zn–Au | 2.756 | 1 | 0.0029 | 0.0048 | 0.0084 | 0.0123 | 0.0183 | 0.0243 | 43% |
| Zn–Au | 2.761 | 1 | 0.0028 | 0.0048 | 0.0084 | 0.0123 | 0.0182 | 0.0242 | 42% |
| Zn–Au | 2.772 | 1 | 0.0029 | 0.0048 | 0.0085 | 0.0125 | 0.0185 | 0.0245 | 42% |
| Zn–Au | 2.775 | 1 | 0.0029 | 0.0049 | 0.0087 | 0.0127 | 0.0188 | 0.0249 | 42% |
| Zn–Au | 2.775 | 1 | 0.0029 | 0.0048 | 0.0084 | 0.0122 | 0.0181 | 0.0240 | 41% |
| Zn–Au | 2.811 | 1 | 0.0030 | 0.0053 | 0.0095 | 0.0139 | 0.0206 | 0.0274 | 32% |
| Zn–Au | 2.823 | 1 | 0.0030 | 0.0054 | 0.0096 | 0.0141 | 0.0209 | 0.0277 | 31% |
| Zn–Au | 2.825 | 1 | 0.0030 | 0.0053 | 0.0095 | 0.0139 | 0.0206 | 0.0273 | 30% |
| Zn–Au | 2.833 | 1 | 0.0031 | 0.0055 | 0.0098 | 0.0144 | 0.0214 | 0.0285 | 30% |
| Zn–Au | 2.838 | 1 | 0.0031 | 0.0056 | 0.0101 | 0.0149 | 0.0221 | 0.0293 | 29% |
| Zn–Au | 2.839 | 1 | 0.0031 | 0.0055 | 0.0099 | 0.0145 | 0.0216 | 0.0287 | 29% |
| Zn–Au | 2.851 | 1 | 0.0031 | 0.0057 | 0.0103 | 0.0151 | 0.0225 | 0.0298 | 28% |
| Zn–Au | 2.854 | 1 | 0.0031 | 0.0057 | 0.0103 | 0.0151 | 0.0224 | 0.0298 | 26% |
| Zn–Au | 2.855 | 1 | 0.0031 | 0.0058 | 0.0104 | 0.0153 | 0.0227 | 0.0301 | 28% |
| Zn–Au | 2.861 | 1 | 0.0032 | 0.0060 | 0.0109 | 0.0160 | 0.0238 | 0.0316 | 27% |
| Zn–Au | 2.865 | 1 | 0.0032 | 0.0059 | 0.0106 | 0.0156 | 0.0231 | 0.0307 | 25% |
| Zn–Au | 2.877 | 1 | 0.0032 | 0.0061 | 0.0111 | 0.0163 | 0.0242 | 0.0322 | 25% |
| Ag–Ag | 3.091 | 1 | 0.0035 | 0.0070 | 0.0130 | 0.0192 | 0.0286 | 0.0381 | 21% |
| Ag–Au | 2.849 | 1 | 0.0022 | 0.0037 | 0.0065 | 0.0095 | 0.0141 | 0.0188 | 56% |
| Ag–Au | 2.851 | 1 | 0.0022 | 0.0037 | 0.0065 | 0.0095 | 0.0142 | 0.0188 | 55% |
| Ag–Au | 2.861 | 1 | 0.0023 | 0.0038 | 0.0068 | 0.0099 | 0.0147 | 0.0196 | 52% |
| Ag–Au | 2.863 | 1 | 0.0023 | 0.0038 | 0.0069 | 0.0100 | 0.0149 | 0.0198 | 54% |
| Ag–Au | 2.864 | 1 | 0.0023 | 0.0039 | 0.0069 | 0.0101 | 0.0150 | 0.0199 | 53% |
| Ag–Au | 2.874 | 1 | 0.0023 | 0.0040 | 0.0072 | 0.0105 | 0.0157 | 0.0208 | 54% |
| Ag–Au | 2.875 | 1 | 0.0022 | 0.0037 | 0.0066 | 0.0097 | 0.0144 | 0.0191 | 50% |
| Ag–Au | 2.877 | 1 | 0.0023 | 0.0040 | 0.0071 | 0.0104 | 0.0155 | 0.0205 | 54% |
| Ag–Au | 2.881 | 1 | 0.0023 | 0.0041 | 0.0073 | 0.0108 | 0.0160 | 0.0212 | 51% |
| Ag–Au | 2.887 | 1 | 0.0023 | 0.0041 | 0.0074 | 0.0109 | 0.0162 | 0.0215 | 50% |
| Ag–Au | 2.902 | 1 | 0.0024 | 0.0042 | 0.0076 | 0.0111 | 0.0166 | 0.0220 | 50% |
| Ag–Au | 2.930 | 1 | 0.0024 | 0.0043 | 0.0078 | 0.0115 | 0.0171 | 0.0227 | 39% |
| Ag–Au | 2.933 | 1 | 0.0024 | 0.0046 | 0.0084 | 0.0124 | 0.0185 | 0.0245 | 39% |
| Ag–Au | 2.966 | 1 | 0.0027 | 0.0052 | 0.0095 | 0.0141 | 0.0209 | 0.0278 | 40% |
| Ag–Au | 2.978 | 1 | 0.0027 | 0.0053 | 0.0098 | 0.0145 | 0.0216 | 0.0287 | 36% |
| Ag–Au | 2.978 | 1 | 0.0026 | 0.0052 | 0.0095 | 0.0140 | 0.0209 | 0.0278 | 35% |
| Ag–Au | 3.028 | 1 | 0.0029 | 0.0062 | 0.0116 | 0.0172 | 0.0256 | 0.0341 | 30% |
| Ag–Au | 3.031 | 1 | 0.0029 | 0.0062 | 0.0115 | 0.0170 | 0.0253 | 0.0337 | 28% |
| Ag–Au | 3.039 | 1 | 0.0029 | 0.0062 | 0.0116 | 0.0172 | 0.0256 | 0.0341 | 25% |
| Ag–Au | 3.041 | 1 | 0.0030 | 0.0064 | 0.0120 | 0.0177 | 0.0264 | 0.0351 | 29% |
| Ag–Au | 3.093 | 1 | 0.0031 | 0.0070 | 0.0131 | 0.0194 | 0.0290 | 0.0385 | 20% |
| Ag–Au | 3.111 | 1 | 0.0032 | 0.0072 | 0.0136 | 0.0201 | 0.0300 | 0.0400 | 18% |
| Ag–Au | 3.176 | 1 | 0.0037 | 0.0089 | 0.0170 | 0.0252 | 0.0377 | 0.0501 | 11% |
| Ag–Hg | 2.776 | 1 | 0.0019 | 0.0028 | 0.0048 | 0.0070 | 0.0103 | 0.0137 | 69% |
| Ag–Hg | 2.802 | 1 | 0.0020 | 0.0031 | 0.0053 | 0.0077 | 0.0114 | 0.0152 | 65% |
| Ag–Hg | 2.912 | 1 | 0.0024 | 0.0042 | 0.0076 | 0.0112 | 0.0166 | 0.0221 | 49% |
| Ag–Hg | 2.947 | 1 | 0.0025 | 0.0045 | 0.0083 | 0.0121 | 0.0181 | 0.0240 | 45% |
| Tl–Ag | 2.976 | 1 | 0.0025 | 0.0046 | 0.0084 | 0.0123 | 0.0183 | 0.0243 | 44% |
| Tl–Ag | 3.041 | 1 | 0.0026 | 0.0051 | 0.0094 | 0.0139 | 0.0206 | 0.0274 | 40% |
| Au–Au | 2.826 | 1 | 0.0018 | 0.0032 | 0.0058 | 0.0085 | 0.0126 | 0.0168 | 62% |
| Au–Au | 2.837 | 1 | 0.0017 | 0.0030 | 0.0054 | 0.0079 | 0.0117 | 0.0156 | 55% |
| Au–Au | 2.841 | 1 | 0.0018 | 0.0033 | 0.0059 | 0.0087 | 0.0129 | 0.0172 | 58% |
| Au–Au | 2.841 | 1 | 0.0017 | 0.0030 | 0.0054 | 0.0080 | 0.0119 | 0.0158 | 55% |
| Au–Au | 2.844 | 1 | 0.0017 | 0.0030 | 0.0055 | 0.0081 | 0.0120 | 0.0160 | 55% |
| Au–Au | 2.846 | 1 | 0.0017 | 0.0031 | 0.0055 | 0.0081 | 0.0121 | 0.0161 | 52% |
| Au–Au | 2.851 | 1 | 0.0017 | 0.0031 | 0.0056 | 0.0082 | 0.0122 | 0.0162 | 55% |
| Au–Au | 2.855 | 1 | 0.0018 | 0.0032 | 0.0058 | 0.0086 | 0.0128 | 0.0170 | 60% |
| Au–Au | 2.856 | 1 | 0.0018 | 0.0035 | 0.0063 | 0.0093 | 0.0138 | 0.0184 | 58% |
| Au–Au | 2.860 | 1 | 0.0018 | 0.0033 | 0.0060 | 0.0088 | 0.0131 | 0.0174 | 56% |
| Au–Au | 2.860 | 1 | 0.0018 | 0.0031 | 0.0056 | 0.0082 | 0.0123 | 0.0163 | 57% |
| Au–Au | 2.863 | 1 | 0.0018 | 0.0032 | 0.0059 | 0.0087 | 0.0129 | 0.0171 | 50% |
| Au–Au | 2.866 | 1 | 0.0019 | 0.0037 | 0.0068 | 0.0101 | 0.0150 | 0.0199 | 57% |
| Au–Au | 2.866 | 1 | 0.0018 | 0.0034 | 0.0062 | 0.0091 | 0.0135 | 0.0179 | 57% |
| Au–Au | 2.867 | 1 | 0.0018 | 0.0033 | 0.0061 | 0.0089 | 0.0133 | 0.0177 | 52% |
| Au–Au | 2.868 | 1 | 0.0018 | 0.0033 | 0.0060 | 0.0089 | 0.0132 | 0.0176 | 50% |
| Au–Au | 2.869 | 1 | 0.0018 | 0.0034 | 0.0062 | 0.0091 | 0.0135 | 0.0179 | 52% |
| Au–Au | 2.869 | 1 | 0.0018 | 0.0034 | 0.0062 | 0.0091 | 0.0135 | 0.0180 | 53% |
| Au–Au | 2.872 | 1 | 0.0018 | 0.0034 | 0.0062 | 0.0092 | 0.0137 | 0.0182 | 56% |
| Au–Au | 2.877 | 1 | 0.0018 | 0.0034 | 0.0062 | 0.0091 | 0.0136 | 0.0180 | 55% |
| Au–Au | 2.878 | 1 | 0.0018 | 0.0034 | 0.0063 | 0.0092 | 0.0137 | 0.0182 | 54% |
| Au–Au | 2.879 | 1 | 0.0018 | 0.0033 | 0.0059 | 0.0087 | 0.0130 | 0.0173 | 55% |
| Au–Au | 2.880 | 1 | 0.0019 | 0.0036 | 0.0066 | 0.0097 | 0.0145 | 0.0192 | 55% |
| Au–Au | 2.880 | 1 | 0.0019 | 0.0037 | 0.0068 | 0.0100 | 0.0149 | 0.0198 | 48% |
| Au–Au | 2.880 | 1 | 0.0018 | 0.0033 | 0.0061 | 0.0090 | 0.0134 | 0.0178 | 53% |
| Au–Au | 2.881 | 1 | 0.0019 | 0.0036 | 0.0067 | 0.0098 | 0.0146 | 0.0195 | 48% |
| Au–Au | 2.882 | 1 | 0.0019 | 0.0037 | 0.0067 | 0.0099 | 0.0148 | 0.0196 | 47% |
| Au–Au | 2.882 | 1 | 0.0019 | 0.0036 | 0.0067 | 0.0098 | 0.0146 | 0.0194 | 49% |
| Au–Au | 2.883 | 1 | 0.0019 | 0.0036 | 0.0065 | 0.0096 | 0.0143 | 0.0190 | 52% |
| Au–Au | 2.884 | 1 | 0.0019 | 0.0035 | 0.0064 | 0.0094 | 0.0140 | 0.0186 | 54% |
| Au–Au | 2.884 | 1 | 0.0019 | 0.0036 | 0.0066 | 0.0098 | 0.0146 | 0.0193 | 56% |
| Au–Au | 2.884 | 1 | 0.0019 | 0.0036 | 0.0066 | 0.0097 | 0.0145 | 0.0193 | 52% |
| Au–Au | 2.884 | 1 | 0.0019 | 0.0035 | 0.0064 | 0.0094 | 0.0140 | 0.0186 | 52% |
| Au–Au | 2.884 | 1 | 0.0019 | 0.0036 | 0.0066 | 0.0098 | 0.0145 | 0.0193 | 50% |
| Au–Au | 2.885 | 1 | 0.0019 | 0.0036 | 0.0067 | 0.0099 | 0.0147 | 0.0196 | 51% |
| Au–Au | 2.887 | 1 | 0.0019 | 0.0035 | 0.0065 | 0.0095 | 0.0142 | 0.0189 | 52% |
| Au–Au | 2.889 | 1 | 0.0018 | 0.0033 | 0.0060 | 0.0089 | 0.0132 | 0.0176 | 53% |
| Au–Au | 2.890 | 1 | 0.0019 | 0.0037 | 0.0067 | 0.0099 | 0.0148 | 0.0196 | 53% |
| Au–Au | 2.892 | 1 | 0.0019 | 0.0036 | 0.0065 | 0.0096 | 0.0144 | 0.0191 | 48% |
| Au–Au | 2.893 | 1 | 0.0019 | 0.0036 | 0.0066 | 0.0097 | 0.0144 | 0.0191 | 50% |
| Au–Au | 2.893 | 1 | 0.0019 | 0.0038 | 0.0069 | 0.0102 | 0.0152 | 0.0203 | 50% |
| Au–Au | 2.894 | 1 | 0.0020 | 0.0039 | 0.0072 | 0.0106 | 0.0158 | 0.0210 | 48% |
| Au–Au | 2.894 | 1 | 0.0019 | 0.0037 | 0.0067 | 0.0099 | 0.0148 | 0.0197 | 47% |
| Au–Au | 2.895 | 1 | 0.0019 | 0.0036 | 0.0066 | 0.0097 | 0.0144 | 0.0192 | 52% |
| Au–Au | 2.897 | 1 | 0.0019 | 0.0036 | 0.0067 | 0.0098 | 0.0146 | 0.0194 | 45% |
| Au–Au | 2.898 | 1 | 0.0019 | 0.0037 | 0.0067 | 0.0099 | 0.0148 | 0.0197 | 47% |
| Au–Au | 2.899 | 1 | 0.0019 | 0.0037 | 0.0068 | 0.0100 | 0.0148 | 0.0197 | 49% |
| Au–Au | 2.899 | 1 | 0.0020 | 0.0039 | 0.0073 | 0.0108 | 0.0161 | 0.0214 | 49% |
| Au–Au | 2.900 | 1 | 0.0019 | 0.0037 | 0.0069 | 0.0102 | 0.0151 | 0.0201 | 52% |
| Au–Au | 2.900 | 1 | 0.0020 | 0.0038 | 0.0070 | 0.0104 | 0.0154 | 0.0205 | 50% |
| Au–Au | 2.900 | 1 | 0.0020 | 0.0039 | 0.0072 | 0.0106 | 0.0158 | 0.0210 | 45% |
| Au–Au | 2.902 | 1 | 0.0019 | 0.0035 | 0.0065 | 0.0095 | 0.0142 | 0.0189 | 49% |
| Au–Au | 2.902 | 1 | 0.0020 | 0.0040 | 0.0074 | 0.0109 | 0.0162 | 0.0215 | 48% |
| Au–Au | 2.903 | 1 | 0.0020 | 0.0039 | 0.0071 | 0.0105 | 0.0157 | 0.0208 | 45% |
| Au–Au | 2.904 | 1 | 0.0019 | 0.0036 | 0.0065 | 0.0096 | 0.0143 | 0.0191 | 51% |
| Au–Au | 2.904 | 1 | 0.0019 | 0.0037 | 0.0069 | 0.0102 | 0.0152 | 0.0202 | 46% |
| Au–Au | 2.905 | 1 | 0.0020 | 0.0039 | 0.0072 | 0.0106 | 0.0158 | 0.0210 | 52% |
| Au–Au | 2.905 | 1 | 0.0020 | 0.0039 | 0.0073 | 0.0107 | 0.0160 | 0.0212 | 45% |
| Au–Au | 2.906 | 1 | 0.0020 | 0.0039 | 0.0073 | 0.0107 | 0.0160 | 0.0213 | 44% |
| Au–Au | 2.907 | 1 | 0.0020 | 0.0039 | 0.0071 | 0.0105 | 0.0157 | 0.0209 | 40% |
| Au–Au | 2.908 | 1 | 0.0019 | 0.0037 | 0.0068 | 0.0100 | 0.0149 | 0.0198 | 47% |
| Au–Au | 2.910 | 1 | 0.0020 | 0.0039 | 0.0072 | 0.0106 | 0.0158 | 0.0211 | 42% |
| Au–Au | 2.910 | 1 | 0.0020 | 0.0040 | 0.0075 | 0.0111 | 0.0165 | 0.0220 | 42% |
| Au–Au | 2.910 | 1 | 0.0020 | 0.0041 | 0.0075 | 0.0112 | 0.0166 | 0.0221 | 46% |
| Au–Au | 2.912 | 1 | 0.0020 | 0.0041 | 0.0075 | 0.0111 | 0.0166 | 0.0221 | 46% |
| Au–Au | 2.912 | 1 | 0.0020 | 0.0039 | 0.0072 | 0.0106 | 0.0158 | 0.0209 | 47% |
| Au–Au | 2.913 | 1 | 0.0021 | 0.0041 | 0.0076 | 0.0113 | 0.0168 | 0.0223 | 52% |
| Au–Au | 2.913 | 1 | 0.0020 | 0.0041 | 0.0075 | 0.0111 | 0.0166 | 0.0220 | 42% |
| Au–Au | 2.914 | 1 | 0.0020 | 0.0041 | 0.0077 | 0.0113 | 0.0169 | 0.0225 | 43% |
| Au–Au | 2.914 | 1 | 0.0021 | 0.0042 | 0.0077 | 0.0114 | 0.0170 | 0.0227 | 48% |
| Au–Au | 2.915 | 1 | 0.0020 | 0.0040 | 0.0074 | 0.0110 | 0.0163 | 0.0217 | 46% |
| Au–Au | 2.916 | 1 | 0.0020 | 0.0040 | 0.0074 | 0.0109 | 0.0163 | 0.0216 | 39% |
| Au–Au | 2.916 | 1 | 0.0020 | 0.0037 | 0.0068 | 0.0101 | 0.0150 | 0.0199 | 50% |
| Au–Au | 2.918 | 1 | 0.0020 | 0.0038 | 0.0071 | 0.0105 | 0.0156 | 0.0208 | 42% |
| Au–Au | 2.919 | 1 | 0.0020 | 0.0039 | 0.0073 | 0.0108 | 0.0161 | 0.0213 | 49% |
| Au–Au | 2.920 | 1 | 0.0021 | 0.0043 | 0.0080 | 0.0118 | 0.0177 | 0.0235 | 42% |
| Au–Au | 2.922 | 1 | 0.0020 | 0.0040 | 0.0073 | 0.0108 | 0.0162 | 0.0215 | 38% |
| Au–Au | 2.923 | 1 | 0.0021 | 0.0042 | 0.0078 | 0.0116 | 0.0173 | 0.0230 | 41% |
| Au–Au | 2.924 | 1 | 0.0021 | 0.0042 | 0.0078 | 0.0115 | 0.0172 | 0.0229 | 40% |
| Au–Au | 2.924 | 1 | 0.0020 | 0.0040 | 0.0074 | 0.0110 | 0.0164 | 0.0218 | 43% |
| Au–Au | 2.925 | 1 | 0.0021 | 0.0043 | 0.0080 | 0.0119 | 0.0177 | 0.0235 | 40% |
| Au–Au | 2.930 | 1 | 0.0020 | 0.0038 | 0.0070 | 0.0104 | 0.0155 | 0.0206 | 46% |
| Au–Au | 2.930 | 1 | 0.0020 | 0.0040 | 0.0074 | 0.0109 | 0.0162 | 0.0216 | 38% |
| Au–Au | 2.931 | 1 | 0.0021 | 0.0044 | 0.0082 | 0.0122 | 0.0181 | 0.0241 | 43% |
| Au–Au | 2.931 | 1 | 0.0021 | 0.0044 | 0.0083 | 0.0123 | 0.0183 | 0.0243 | 41% |
| Au–Au | 2.932 | 1 | 0.0020 | 0.0042 | 0.0079 | 0.0116 | 0.0174 | 0.0231 | 41% |
| Au–Au | 2.932 | 1 | 0.0021 | 0.0045 | 0.0084 | 0.0124 | 0.0185 | 0.0246 | 40% |
| Au–Au | 2.932 | 1 | 0.0021 | 0.0042 | 0.0078 | 0.0115 | 0.0172 | 0.0228 | 47% |
| Au–Au | 2.938 | 1 | 0.0021 | 0.0044 | 0.0082 | 0.0122 | 0.0181 | 0.0241 | 40% |
| Au–Au | 2.941 | 1 | 0.0022 | 0.0046 | 0.0086 | 0.0127 | 0.0189 | 0.0252 | 38% |
| Au–Au | 2.946 | 1 | 0.0021 | 0.0042 | 0.0078 | 0.0116 | 0.0173 | 0.0230 | 42% |
| Au–Au | 2.946 | 1 | 0.0023 | 0.0050 | 0.0093 | 0.0138 | 0.0206 | 0.0274 | 38% |
| Au–Au | 2.948 | 1 | 0.0022 | 0.0047 | 0.0088 | 0.0130 | 0.0193 | 0.0257 | 42% |
| Au–Au | 2.948 | 1 | 0.0021 | 0.0046 | 0.0085 | 0.0126 | 0.0188 | 0.0250 | 37% |
| Au–Au | 2.949 | 1 | 0.0022 | 0.0046 | 0.0085 | 0.0126 | 0.0189 | 0.0251 | 41% |
| Au–Au | 2.954 | 1 | 0.0022 | 0.0045 | 0.0085 | 0.0126 | 0.0187 | 0.0249 | 37% |
| Au–Au | 2.964 | 1 | 0.0023 | 0.0050 | 0.0094 | 0.0139 | 0.0207 | 0.0276 | 37% |
| Au–Au | 2.965 | 1 | 0.0021 | 0.0044 | 0.0082 | 0.0122 | 0.0182 | 0.0242 | 32% |
| Au–Au | 2.966 | 1 | 0.0023 | 0.0050 | 0.0094 | 0.0139 | 0.0207 | 0.0276 | 41% |
| Au–Au | 2.966 | 1 | 0.0023 | 0.0052 | 0.0097 | 0.0144 | 0.0215 | 0.0286 | 34% |
| Au–Au | 2.978 | 1 | 0.0022 | 0.0047 | 0.0087 | 0.0129 | 0.0193 | 0.0256 | 30% |
| Au–Au | 2.979 | 1 | 0.0022 | 0.0047 | 0.0088 | 0.0130 | 0.0193 | 0.0257 | 32% |
| Au–Au | 2.984 | 1 | 0.0023 | 0.0052 | 0.0098 | 0.0145 | 0.0217 | 0.0289 | 32% |
| Au–Au | 2.988 | 1 | 0.0024 | 0.0053 | 0.0100 | 0.0148 | 0.0221 | 0.0295 | 34% |
| Au–Au | 2.989 | 1 | 0.0023 | 0.0051 | 0.0096 | 0.0143 | 0.0213 | 0.0283 | 29% |
| Au–Au | 2.992 | 1 | 0.0024 | 0.0055 | 0.0103 | 0.0153 | 0.0228 | 0.0304 | 30% |
| Au–Au | 2.995 | 1 | 0.0023 | 0.0052 | 0.0099 | 0.0146 | 0.0218 | 0.0291 | 30% |
| Au–Au | 2.996 | 1 | 0.0023 | 0.0053 | 0.0101 | 0.0150 | 0.0223 | 0.0297 | 30% |
| Au–Au | 2.996 | 1 | 0.0023 | 0.0049 | 0.0091 | 0.0135 | 0.0202 | 0.0268 | 28% |
| Au–Au | 3.051 | 1 | 0.0027 | 0.0068 | 0.0129 | 0.0192 | 0.0287 | 0.0382 | 19% |
| Au–Au | 3.160 | 1 | 0.0030 | 0.0078 | 0.0150 | 0.0223 | 0.0333 | 0.0443 | 19% |
| Au–Au | 3.163 | 1 | 0.0031 | 0.0086 | 0.0166 | 0.0248 | 0.0370 | 0.0493 | 8% |
| Au–Au | 3.171 | 1 | 0.0031 | 0.0080 | 0.0155 | 0.0231 | 0.0345 | 0.0459 | 16% |
| Au–Au | 3.172 | 1 | 0.0030 | 0.0077 | 0.0147 | 0.0219 | 0.0327 | 0.0436 | 17% |
| Au–Au | 3.184 | 1 | 0.0031 | 0.0083 | 0.0161 | 0.0239 | 0.0358 | 0.0477 | 8% |
| Au–Au | 3.187 | 1 | 0.0032 | 0.0086 | 0.0166 | 0.0247 | 0.0370 | 0.0493 | 16% |
| Au–Au | 3.187 | 1 | 0.0029 | 0.0075 | 0.0143 | 0.0213 | 0.0319 | 0.0424 | 17% |
| Hg–Au | 2.874 | 1 | 0.0018 | 0.0034 | 0.0063 | 0.0093 | 0.0138 | 0.0183 | 53% |
| Hg–Au | 2.877 | 1 | 0.0018 | 0.0034 | 0.0063 | 0.0093 | 0.0138 | 0.0184 | 54% |
| Hg–Au | 2.880 | 1 | 0.0019 | 0.0036 | 0.0067 | 0.0098 | 0.0146 | 0.0194 | 54% |
| Hg–Au | 2.880 | 1 | 0.0019 | 0.0035 | 0.0064 | 0.0094 | 0.0140 | 0.0187 | 52% |
| Hg–Au | 2.881 | 1 | 0.0019 | 0.0035 | 0.0065 | 0.0096 | 0.0143 | 0.0190 | 55% |
| Hg–Au | 2.885 | 1 | 0.0019 | 0.0035 | 0.0064 | 0.0095 | 0.0141 | 0.0188 | 55% |
| Hg–Au | 2.888 | 1 | 0.0019 | 0.0038 | 0.0069 | 0.0102 | 0.0153 | 0.0203 | 55% |
| Hg–Au | 2.890 | 1 | 0.0019 | 0.0036 | 0.0066 | 0.0097 | 0.0145 | 0.0193 | 56% |
| Hg–Au | 2.904 | 1 | 0.0020 | 0.0038 | 0.0071 | 0.0105 | 0.0156 | 0.0207 | 52% |
| Hg–Au | 2.912 | 1 | 0.0019 | 0.0037 | 0.0068 | 0.0101 | 0.0150 | 0.0199 | 50% |
| Hg–Au | 2.930 | 1 | 0.0020 | 0.0040 | 0.0074 | 0.0110 | 0.0164 | 0.0218 | 48% |
| Hg–Au | 2.938 | 1 | 0.0021 | 0.0043 | 0.0081 | 0.0120 | 0.0178 | 0.0237 | 46% |
| Hg–Au | 2.956 | 1 | 0.0022 | 0.0047 | 0.0087 | 0.0129 | 0.0193 | 0.0257 | 44% |
| Hg–Au | 2.979 | 1 | 0.0022 | 0.0049 | 0.0091 | 0.0135 | 0.0202 | 0.0268 | 37% |
| Hg–Au | 2.991 | 1 | 0.0023 | 0.0052 | 0.0099 | 0.0146 | 0.0218 | 0.0290 | 34% |
| Hg–Au | 3.008 | 1 | 0.0024 | 0.0055 | 0.0104 | 0.0154 | 0.0229 | 0.0305 | 35% |
| Hg–Au | 3.012 | 1 | 0.0023 | 0.0053 | 0.0099 | 0.0148 | 0.0220 | 0.0293 | 37% |
| Hg–Au | 3.017 | 1 | 0.0022 | 0.0049 | 0.0091 | 0.0135 | 0.0202 | 0.0268 | 34% |
| Hg–Au | 3.033 | 1 | 0.0023 | 0.0051 | 0.0095 | 0.0141 | 0.0211 | 0.0280 | 31% |
| Hg–Au | 3.034 | 1 | 0.0024 | 0.0056 | 0.0107 | 0.0159 | 0.0237 | 0.0316 | 33% |
| Hg–Au | 3.052 | 1 | 0.0026 | 0.0062 | 0.0119 | 0.0177 | 0.0264 | 0.0352 | 25% |
| Hg–Au | 3.053 | 1 | 0.0024 | 0.0057 | 0.0109 | 0.0161 | 0.0241 | 0.0321 | 28% |
| Hg–Au | 3.078 | 1 | 0.0025 | 0.0060 | 0.0113 | 0.0169 | 0.0252 | 0.0335 | 31% |
| Hg–Au | 3.084 | 1 | 0.0027 | 0.0068 | 0.0129 | 0.0192 | 0.0287 | 0.0382 | 21% |
| Hg–Au | 3.084 | 1 | 0.0026 | 0.0065 | 0.0123 | 0.0183 | 0.0273 | 0.0364 | 23% |
| Hg–Au | 3.120 | 1 | 0.0027 | 0.0069 | 0.0131 | 0.0195 | 0.0292 | 0.0388 | 24% |
| Hg–Au | 3.139 | 1 | 0.0028 | 0.0071 | 0.0135 | 0.0201 | 0.0301 | 0.0401 | 17% |
| Tl–Au | 2.804 | 1 | 0.0016 | 0.0026 | 0.0047 | 0.0069 | 0.0102 | 0.0136 | 71% |
| Tl–Au | 2.865 | 1 | 0.0017 | 0.0032 | 0.0057 | 0.0084 | 0.0125 | 0.0166 | 58% |
| Tl–Au | 2.914 | 1 | 0.0019 | 0.0038 | 0.0071 | 0.0105 | 0.0156 | 0.0208 | 52% |
| Tl–Au | 2.917 | 1 | 0.0019 | 0.0038 | 0.0070 | 0.0103 | 0.0153 | 0.0204 | 56% |
| Tl–Au | 2.936 | 1 | 0.0020 | 0.0039 | 0.0073 | 0.0108 | 0.0161 | 0.0214 | 49% |
| Tl–Au | 2.937 | 1 | 0.0020 | 0.0039 | 0.0073 | 0.0108 | 0.0161 | 0.0214 | 52% |
| Tl–Au | 2.939 | 1 | 0.0020 | 0.0041 | 0.0076 | 0.0112 | 0.0167 | 0.0222 | 50% |
| Tl–Au | 2.939 | 1 | 0.0020 | 0.0039 | 0.0072 | 0.0107 | 0.0159 | 0.0212 | 51% |
| Tl–Au | 2.941 | 1 | 0.0020 | 0.0039 | 0.0073 | 0.0107 | 0.0160 | 0.0213 | 54% |
| Tl–Au | 3.007 | 1 | 0.0023 | 0.0049 | 0.0093 | 0.0137 | 0.0205 | 0.0272 | 39% |
| Tl–Au | 3.010 | 1 | 0.0022 | 0.0046 | 0.0086 | 0.0128 | 0.0190 | 0.0253 | 45% |
| Tl–Au | 3.014 | 1 | 0.0023 | 0.0050 | 0.0095 | 0.0140 | 0.0209 | 0.0279 | 42% |
| Tl–Au | 3.031 | 1 | 0.0022 | 0.0047 | 0.0089 | 0.0132 | 0.0197 | 0.0261 | 36% |
| Tl–Au | 3.033 | 1 | 0.0023 | 0.0051 | 0.0096 | 0.0143 | 0.0213 | 0.0284 | 35% |
| Tl–Au | 3.052 | 1 | 0.0023 | 0.0054 | 0.0101 | 0.0150 | 0.0224 | 0.0299 | 34% |
| Tl–Au | 3.096 | 1 | 0.0024 | 0.0057 | 0.0109 | 0.0161 | 0.0241 | 0.0320 | 31% |
| Tl–Au | 3.155 | 1 | 0.0027 | 0.0069 | 0.0132 | 0.0196 | 0.0293 | 0.0390 | 24% |
| Tl–Au | 3.176 | 1 | 0.0028 | 0.0069 | 0.0133 | 0.0198 | 0.0296 | 0.0394 | 21% |
| Tl–Hg | 3.052 | 1 | 0.0020 | 0.0040 | 0.0073 | 0.0108 | 0.0162 | 0.0215 | 52% |
| Tl–Hg | 3.985 | 1 | 0.0026 | 0.0064 | 0.0123 | 0.0183 | 0.0274 | 0.0364 | 12% |
| Tl–Hg | 4.036 | 1 | 0.0028 | 0.0072 | 0.0138 | 0.0205 | 0.0306 | 0.0408 | 10% |

Where a shell is narrow, a measurement sees its thermal σ² and the static variance of its lengths added together. By kind, and split at any gap of over 0.2 Å, these are:

| Pair | Contacts in the primitive cell | Mean length (Å) | Static variance (Å²) | Thermal σ² at 20 K (Å²) | At 300 K | Range of lengths (Å) | Range of σ² at 300 K |
| --- | --- | --- | --- | --- | --- | --- | --- |
| Na–Na | 1 | 2.753 | 0.0000 | 0.0063 | 0.0141 | 2.753 to 2.753 | 0.0141 to 0.0141 |
| Na–Ag | 2 | 2.875 | 0.0002 | 0.0045 | 0.0126 | 2.863 to 2.888 | 0.0124 to 0.0129 |
| Na–Au | 37 | 2.978 | 0.0102 | 0.0044 | 0.0139 | 2.842 to 3.181 | 0.0107 to 0.0187 |
| Na–Hg | 4 | 2.899 | 0.0016 | 0.0040 | 0.0111 | 2.836 to 2.946 | 0.0097 to 0.0122 |
| Na–Tl | 3 | 2.934 | 0.0039 | 0.0039 | 0.0107 | 2.850 to 3.000 | 0.0090 to 0.0119 |
| Zn–Zn from 2.89 Å | 12 | 2.931 | 0.0002 | 0.0039 | 0.0155 | 2.894 to 2.948 | 0.0149 to 0.0162 |
| Zn–Zn from 3.29 Å | 6 | 3.337 | 0.0014 | 0.0044 | 0.0199 | 3.286 to 3.400 | 0.0191 to 0.0205 |
| Zn–Ag | 4 | 2.799 | 0.0006 | 0.0033 | 0.0129 | 2.763 to 2.829 | 0.0116 to 0.0137 |
| Zn–Au | 104 | 2.720 | 0.0028 | 0.0027 | 0.0106 | 2.643 to 2.877 | 0.0080 to 0.0163 |
| Ag–Ag | 1 | 3.091 | 0.0000 | 0.0035 | 0.0192 | 3.091 to 3.091 | 0.0192 to 0.0192 |
| Ag–Au | 23 | 2.952 | 0.0087 | 0.0026 | 0.0136 | 2.849 to 3.176 | 0.0095 to 0.0252 |
| Ag–Hg | 4 | 2.859 | 0.0052 | 0.0022 | 0.0095 | 2.776 to 2.947 | 0.0070 to 0.0121 |
| Tl–Ag | 2 | 3.008 | 0.0011 | 0.0026 | 0.0131 | 2.976 to 3.041 | 0.0123 to 0.0139 |
| Au–Au | 117 | 2.925 | 0.0055 | 0.0021 | 0.0115 | 2.826 to 3.187 | 0.0079 to 0.0248 |
| Hg–Au | 27 | 2.977 | 0.0070 | 0.0022 | 0.0134 | 2.874 to 3.139 | 0.0093 to 0.0201 |
| Tl–Au | 18 | 2.987 | 0.0087 | 0.0021 | 0.0127 | 2.804 to 3.176 | 0.0069 to 0.0198 |
| Tl–Hg from 3.05 Å | 1 | 3.052 | 0.0000 | 0.0020 | 0.0108 | 3.052 to 3.052 | 0.0108 to 0.0108 |
| Tl–Hg from 3.98 Å | 2 | 4.010 | 0.0007 | 0.0027 | 0.0194 | 3.985 to 4.036 | 0.0183 to 0.0205 |

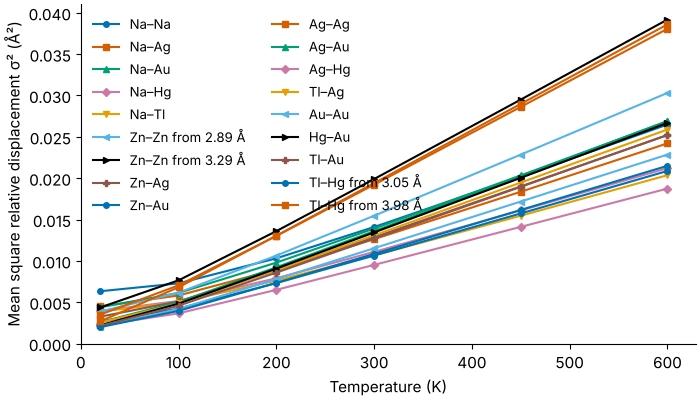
The mean σ² of each kind of near contact in ordering F3-106. A stiff bond has a small value that rises slowly.

#### Pair distribution

Every pair within 13.5 Å adds a Gaussian of variance σ² at its distance. With ρᵢⱼ(r) the pairs of two elements per Å and per atom, each counted from both of its atoms, ρ the atoms per Å³ and w an element's weight, G(r) = Σ wᵢ·wⱼ·ρᵢⱼ(r)/(⟨w⟩²·r) − 4πr·ρ. Here ρ = 1/16.714. For X-rays w is taken as the atomic number, and for neutrons it is the natural element's scattering length in pymatgen's table. At 300 K, in 1/Å²:

| r (Å) | X-rays | neutrons |
| --- | --- | --- |
| 1.20 | −0.90 | −0.90 |
| 1.30 | −0.98 | −0.98 |
| 1.40 | −1.05 | −1.05 |
| 1.50 | −1.13 | −1.13 |
| 1.60 | −1.20 | −1.20 |
| 1.70 | −1.28 | −1.28 |
| 1.80 | −1.35 | −1.35 |
| 1.90 | −1.43 | −1.43 |
| 2.00 | −1.50 | −1.50 |
| 2.10 | −1.58 | −1.58 |
| 2.20 | −1.65 | −1.65 |
| 2.30 | −1.73 | −1.73 |
| 2.40 | −1.77 | −1.76 |
| 2.50 | −1.47 | −1.29 |
| 2.60 | −0.04 | 0.68 |
| 2.70 | 2.57 | 3.60 |
| 2.80 | 6.72 | 6.76 |
| 2.90 | 9.27 | 8.37 |
| 3.00 | 5.90 | 5.33 |
| 3.10 | 1.42 | 1.36 |
| 3.20 | −0.90 | −0.85 |
| 3.30 | −1.89 | −1.84 |
| 3.40 | −2.34 | −2.29 |
| 3.50 | −2.51 | −2.49 |
| 3.60 | −2.45 | −2.45 |
| 3.70 | −2.18 | −2.19 |
| 3.80 | −1.82 | −1.78 |
| 3.90 | −1.27 | −1.21 |
| 4.00 | −0.40 | −0.45 |
| 4.10 | 0.19 | −0.03 |
| 4.20 | −0.27 | −0.53 |
| 4.30 | −1.29 | −1.48 |
| 4.40 | −1.87 | −2.03 |
| 4.50 | −1.98 | −2.12 |
| 4.60 | −1.82 | −1.82 |
| 4.70 | −0.99 | −0.68 |
| 4.80 | 1.00 | 1.63 |
| 4.90 | 3.88 | 4.50 |
| 5.00 | 5.84 | 6.01 |
| 5.10 | 5.10 | 4.80 |
| 5.20 | 2.50 | 2.04 |
| 5.30 | 0.14 | −0.35 |
| 5.40 | −1.24 | −1.61 |
| 5.50 | −1.89 | −1.92 |
| 5.60 | −1.73 | −1.41 |
| 5.70 | −0.77 | −0.37 |
| 5.80 | 0.08 | 0.27 |
| 5.90 | −0.05 | −0.11 |
| 6.00 | −0.74 | −0.89 |
| 6.10 | −1.24 | −1.29 |
| 6.20 | −1.39 | −1.32 |
| 6.30 | −0.97 | −0.87 |
| 6.40 | 0.39 | 0.40 |
| 6.50 | 1.71 | 1.60 |
| 6.60 | 1.32 | 1.22 |
| 6.70 | −0.58 | −0.57 |
| 6.80 | −2.18 | −2.11 |
| 6.90 | −2.48 | −2.43 |
| 7.00 | −1.94 | −1.94 |
| 7.10 | −1.38 | −1.38 |
| 7.20 | −0.92 | −0.88 |
| 7.30 | −0.12 | −0.02 |
| 7.40 | 1.09 | 1.28 |
| 7.50 | 2.48 | 2.80 |
| 7.60 | 4.20 | 4.52 |
| 7.70 | 5.35 | 5.36 |
| 7.80 | 4.08 | 3.79 |
| 7.90 | 0.69 | 0.40 |
| 8.00 | −2.21 | −2.36 |

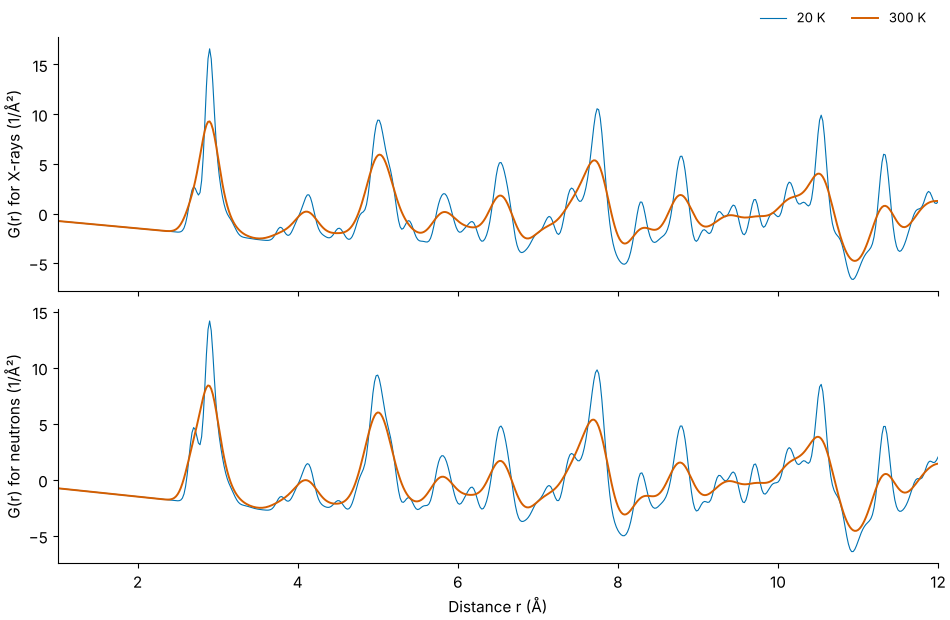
The reduced pair distribution function of ordering F3-106 at 20 and 300 K, weighted for X-rays and for neutrons. The peaks' widths come from harmonic vibration alone, with no instrument's blur.

#### Kinetic energies and isotopes

An atom's kinetic energy K is half of its share of every mode's energy, and its mean force constant is its mass times its mean square angular frequency. K exceeds the classical 3kT/2 by an amount that, when hot, goes as the force constant over the mass, so among one element's sites the stiffest draws the heavy isotopes most. Modes too soft to count elsewhere are given their classical energy here. For a nominal isotope one unit heavier than the element's mean mass m, whether or not it has one, ln β = (K/kT − 3/2)/(m + 1), to first order in the mass. For the first site below at 300 K that is (42.426/25.852 − 1.5)/(22.99 + 1) = 5.88×10⁻³. Between two phases at equilibrium the difference of their 1000 ln β is the vibrational part of the fractionation, per thousand. In the heaviest elements the nucleus's size matters more.

| Element | Atoms | Nearest neighbour (Å) | K at 20 K (meV) | K at 300 K | K at 600 K | Force constant (N/m) | 1000 ln β at 300 K | At 600 K |
| --- | --- | --- | --- | --- | --- | --- | --- | --- |
| Na | 1 | 2.753 | 20.469 | 42.426 | 79.408 | 68 | 5.88 | 1.49 |
| Na | 1 | 2.753 | 20.043 | 42.277 | 79.331 | 65 | 5.64 | 1.43 |
| Na | 1 | 2.836 | 21.274 | 42.688 | 79.542 | 73 | 6.31 | 1.60 |
| Na | 1 | 2.850 | 21.151 | 42.648 | 79.522 | 72 | 6.24 | 1.58 |
| Zn | 1 | 2.658 | 13.615 | 40.463 | 78.405 | 88 | 0.98 | 0.25 |
| Zn | 1 | 2.645 | 13.610 | 40.459 | 78.403 | 88 | 0.98 | 0.25 |
| Zn | 1 | 2.661 | 13.604 | 40.461 | 78.404 | 88 | 0.98 | 0.25 |
| Zn | 1 | 2.662 | 13.234 | 40.366 | 78.356 | 83 | 0.93 | 0.23 |
| Zn | 1 | 2.679 | 13.273 | 40.376 | 78.361 | 84 | 0.93 | 0.23 |
| Zn | 1 | 2.643 | 13.451 | 40.420 | 78.383 | 86 | 0.96 | 0.24 |
| Zn | 1 | 2.661 | 13.547 | 40.445 | 78.396 | 87 | 0.97 | 0.24 |
| Zn | 1 | 2.665 | 13.202 | 40.359 | 78.352 | 83 | 0.92 | 0.23 |
| Zn | 1 | 2.675 | 13.579 | 40.449 | 78.398 | 87 | 0.97 | 0.25 |
| Zn | 1 | 2.661 | 13.547 | 40.445 | 78.396 | 87 | 0.97 | 0.24 |
| Zn | 1 | 2.681 | 13.498 | 40.430 | 78.388 | 86 | 0.96 | 0.24 |
| Zn | 1 | 2.668 | 13.567 | 40.447 | 78.397 | 87 | 0.97 | 0.24 |
| Ag | 1 | 2.763 | 9.556 | 39.633 | 77.986 | 74 | 0.30 | 0.08 |
| Ag | 1 | 2.802 | 10.046 | 39.716 | 78.027 | 81 | 0.33 | 0.08 |
| Ag | 1 | 2.776 | 10.031 | 39.727 | 78.033 | 82 | 0.34 | 0.08 |
| Au | 1 | 2.701 | 7.245 | 39.294 | 77.815 | 81 | 0.10 | 0.03 |
| Au | 1 | 2.712 | 7.155 | 39.277 | 77.806 | 78 | 0.10 | 0.02 |
| Au | 1 | 2.645 | 8.366 | 39.460 | 77.898 | 107 | 0.13 | 0.03 |
| Au | 1 | 2.658 | 8.307 | 39.454 | 77.895 | 106 | 0.13 | 0.03 |
| Au | 1 | 2.668 | 7.835 | 39.375 | 77.856 | 94 | 0.12 | 0.03 |
| Au | 1 | 2.675 | 8.135 | 39.422 | 77.879 | 101 | 0.13 | 0.03 |
| Au | 1 | 2.804 | 7.640 | 39.349 | 77.842 | 90 | 0.11 | 0.03 |
| Au | 1 | 2.661 | 8.043 | 39.411 | 77.874 | 99 | 0.12 | 0.03 |
| Au | 1 | 2.695 | 8.291 | 39.450 | 77.894 | 106 | 0.13 | 0.03 |
| Au | 1 | 2.643 | 7.537 | 39.334 | 77.835 | 87 | 0.11 | 0.03 |
| Au | 1 | 2.667 | 7.721 | 39.355 | 77.846 | 91 | 0.11 | 0.03 |
| Au | 1 | 2.682 | 7.854 | 39.379 | 77.858 | 94 | 0.12 | 0.03 |
| Au | 1 | 2.705 | 7.418 | 39.312 | 77.824 | 84 | 0.10 | 0.03 |
| Au | 1 | 2.677 | 7.324 | 39.304 | 77.820 | 83 | 0.10 | 0.03 |
| Au | 1 | 2.662 | 8.063 | 39.410 | 77.873 | 99 | 0.12 | 0.03 |
| Au | 1 | 2.661 | 7.961 | 39.402 | 77.869 | 98 | 0.12 | 0.03 |
| Au | 1 | 2.688 | 7.701 | 39.351 | 77.844 | 90 | 0.11 | 0.03 |
| Au | 1 | 2.680 | 7.890 | 39.382 | 77.859 | 95 | 0.12 | 0.03 |
| Au | 1 | 2.687 | 7.137 | 39.279 | 77.807 | 79 | 0.10 | 0.02 |
| Au | 1 | 2.716 | 7.400 | 39.312 | 77.824 | 84 | 0.10 | 0.03 |
| Au | 1 | 2.665 | 7.909 | 39.391 | 77.864 | 96 | 0.12 | 0.03 |
| Au | 1 | 2.680 | 8.275 | 39.449 | 77.893 | 105 | 0.13 | 0.03 |
| Au | 1 | 2.680 | 7.815 | 39.372 | 77.854 | 93 | 0.12 | 0.03 |
| Au | 1 | 2.687 | 7.740 | 39.358 | 77.847 | 91 | 0.11 | 0.03 |
| Au | 1 | 2.674 | 7.164 | 39.285 | 77.811 | 80 | 0.10 | 0.02 |
| Au | 1 | 2.722 | 7.155 | 39.274 | 77.805 | 78 | 0.10 | 0.02 |
| Au | 1 | 2.665 | 8.032 | 39.409 | 77.873 | 99 | 0.12 | 0.03 |
| Au | 1 | 2.675 | 8.287 | 39.452 | 77.895 | 106 | 0.13 | 0.03 |
| Au | 1 | 2.705 | 8.142 | 39.417 | 77.877 | 100 | 0.12 | 0.03 |
| Au | 1 | 2.697 | 7.254 | 39.296 | 77.816 | 81 | 0.10 | 0.03 |
| Au | 1 | 2.737 | 7.155 | 39.270 | 77.803 | 77 | 0.10 | 0.02 |
| Au | 1 | 2.699 | 7.110 | 39.269 | 77.803 | 77 | 0.10 | 0.02 |
| Au | 1 | 2.661 | 8.117 | 39.424 | 77.881 | 102 | 0.13 | 0.03 |
| Au | 1 | 2.690 | 8.075 | 39.415 | 77.876 | 100 | 0.12 | 0.03 |
| Au | 1 | 2.682 | 8.100 | 39.416 | 77.876 | 100 | 0.12 | 0.03 |
| Au | 1 | 2.675 | 7.952 | 39.394 | 77.865 | 97 | 0.12 | 0.03 |
| Hg | 1 | 2.836 | 7.298 | 39.298 | 77.817 | 83 | 0.10 | 0.03 |
| Hg | 1 | 2.776 | 7.311 | 39.299 | 77.817 | 83 | 0.10 | 0.03 |
| Hg | 1 | 2.802 | 7.623 | 39.340 | 77.838 | 90 | 0.11 | 0.03 |
| Tl | 1 | 2.804 | 7.600 | 39.337 | 77.837 | 91 | 0.11 | 0.03 |
| Tl | 1 | 2.850 | 7.343 | 39.310 | 77.823 | 87 | 0.10 | 0.03 |

### Ordering F3-1

The phonons are the learned potential's, from a supercell of 2700 atoms and a mesh of 6×6×6 wave vectors. Distances are those of its static structure, with no thermal expansion.

#### Near contacts

Each row is a set of contacts that symmetry makes equal, in the first shell of its two elements. Two elements are listed if their shortest distance is within 1.25 times the larger of their nearest-neighbour distances. A shell ends at the widest gap in their distances that begins within 1.35 times the shortest. σ² is in Å². The last column is the share of the two atoms' separate motion at 300 K that their moving together removes.

| Pair | Length (Å) | In the primitive cell | σ² at 20 K | σ² at 100 K | σ² at 200 K | σ² at 300 K | σ² at 450 K | σ² at 600 K | Correlation |
| --- | --- | --- | --- | --- | --- | --- | --- | --- | --- |
| Na–Ag | 2.948 | 1 | 0.0047 | 0.0063 | 0.0099 | 0.0140 | 0.0205 | 0.0270 | 39% |
| Na–Au | 2.838 | 1 | 0.0039 | 0.0049 | 0.0075 | 0.0104 | 0.0151 | 0.0199 | 51% |
| Na–Au | 2.849 | 1 | 0.0040 | 0.0051 | 0.0077 | 0.0108 | 0.0157 | 0.0207 | 49% |
| Na–Au | 2.857 | 1 | 0.0039 | 0.0050 | 0.0076 | 0.0106 | 0.0154 | 0.0202 | 47% |
| Na–Au | 2.861 | 1 | 0.0040 | 0.0051 | 0.0077 | 0.0108 | 0.0157 | 0.0207 | 49% |
| Na–Au | 2.873 | 1 | 0.0041 | 0.0053 | 0.0081 | 0.0114 | 0.0166 | 0.0218 | 49% |
| Na–Au | 2.873 | 1 | 0.0040 | 0.0052 | 0.0080 | 0.0112 | 0.0162 | 0.0214 | 45% |
| Na–Au | 2.877 | 1 | 0.0040 | 0.0052 | 0.0080 | 0.0113 | 0.0164 | 0.0216 | 44% |
| Na–Au | 2.877 | 1 | 0.0041 | 0.0054 | 0.0083 | 0.0116 | 0.0169 | 0.0223 | 49% |
| Na–Au | 2.878 | 1 | 0.0041 | 0.0053 | 0.0082 | 0.0115 | 0.0168 | 0.0221 | 48% |
| Na–Au | 2.880 | 1 | 0.0041 | 0.0054 | 0.0083 | 0.0117 | 0.0171 | 0.0225 | 47% |
| Na–Au | 2.880 | 1 | 0.0041 | 0.0052 | 0.0080 | 0.0112 | 0.0163 | 0.0215 | 46% |
| Na–Au | 2.886 | 1 | 0.0041 | 0.0054 | 0.0083 | 0.0117 | 0.0170 | 0.0224 | 46% |
| Na–Au | 2.893 | 1 | 0.0042 | 0.0055 | 0.0085 | 0.0120 | 0.0174 | 0.0230 | 46% |
| Na–Au | 2.899 | 1 | 0.0041 | 0.0054 | 0.0083 | 0.0117 | 0.0170 | 0.0225 | 45% |
| Na–Au | 2.901 | 1 | 0.0041 | 0.0054 | 0.0085 | 0.0119 | 0.0173 | 0.0229 | 44% |
| Na–Au | 2.915 | 1 | 0.0041 | 0.0055 | 0.0085 | 0.0120 | 0.0175 | 0.0231 | 43% |
| Na–Au | 2.916 | 1 | 0.0043 | 0.0057 | 0.0090 | 0.0127 | 0.0184 | 0.0243 | 44% |
| Na–Au | 2.916 | 1 | 0.0042 | 0.0056 | 0.0088 | 0.0125 | 0.0182 | 0.0240 | 44% |
| Na–Au | 2.953 | 1 | 0.0042 | 0.0059 | 0.0095 | 0.0135 | 0.0197 | 0.0260 | 38% |
| Na–Au | 2.954 | 1 | 0.0042 | 0.0059 | 0.0094 | 0.0133 | 0.0194 | 0.0256 | 37% |
| Na–Au | 2.977 | 1 | 0.0042 | 0.0060 | 0.0096 | 0.0136 | 0.0199 | 0.0263 | 35% |
| Na–Au | 2.978 | 1 | 0.0043 | 0.0060 | 0.0096 | 0.0137 | 0.0200 | 0.0264 | 41% |
| Na–Au | 2.989 | 1 | 0.0042 | 0.0061 | 0.0098 | 0.0139 | 0.0204 | 0.0269 | 33% |
| Na–Au | 3.017 | 1 | 0.0044 | 0.0064 | 0.0104 | 0.0148 | 0.0217 | 0.0287 | 37% |
| Na–Au | 3.024 | 1 | 0.0045 | 0.0065 | 0.0106 | 0.0151 | 0.0221 | 0.0292 | 36% |
| Na–Au | 3.025 | 1 | 0.0044 | 0.0065 | 0.0106 | 0.0152 | 0.0223 | 0.0294 | 35% |
| Na–Au | 3.027 | 1 | 0.0044 | 0.0064 | 0.0103 | 0.0147 | 0.0216 | 0.0285 | 35% |
| Na–Au | 3.052 | 1 | 0.0046 | 0.0069 | 0.0113 | 0.0162 | 0.0238 | 0.0315 | 33% |
| Na–Au | 3.068 | 1 | 0.0046 | 0.0069 | 0.0113 | 0.0163 | 0.0238 | 0.0315 | 32% |
| Na–Au | 3.072 | 1 | 0.0045 | 0.0067 | 0.0110 | 0.0158 | 0.0231 | 0.0306 | 32% |
| Na–Au | 3.088 | 1 | 0.0047 | 0.0072 | 0.0120 | 0.0172 | 0.0253 | 0.0334 | 30% |
| Na–Au | 3.104 | 1 | 0.0047 | 0.0071 | 0.0118 | 0.0170 | 0.0249 | 0.0330 | 29% |
| Na–Au | 3.113 | 1 | 0.0048 | 0.0074 | 0.0124 | 0.0178 | 0.0261 | 0.0345 | 28% |
| Na–Au | 3.117 | 1 | 0.0047 | 0.0073 | 0.0121 | 0.0174 | 0.0256 | 0.0338 | 28% |
| Na–Au | 3.143 | 1 | 0.0048 | 0.0075 | 0.0125 | 0.0179 | 0.0263 | 0.0348 | 26% |
| Na–Au | 3.175 | 1 | 0.0049 | 0.0078 | 0.0132 | 0.0190 | 0.0280 | 0.0371 | 24% |
| Na–Au | 3.205 | 1 | 0.0050 | 0.0081 | 0.0136 | 0.0197 | 0.0289 | 0.0383 | 23% |
| Na–Hg | 2.831 | 1 | 0.0037 | 0.0046 | 0.0068 | 0.0095 | 0.0137 | 0.0180 | 56% |
| Na–Hg | 2.848 | 1 | 0.0038 | 0.0047 | 0.0071 | 0.0099 | 0.0143 | 0.0188 | 55% |
| Na–Hg | 2.912 | 1 | 0.0040 | 0.0053 | 0.0081 | 0.0114 | 0.0166 | 0.0218 | 48% |
| Na–Hg | 2.928 | 1 | 0.0040 | 0.0052 | 0.0081 | 0.0113 | 0.0165 | 0.0217 | 46% |
| Na–Hg | 2.948 | 1 | 0.0041 | 0.0055 | 0.0086 | 0.0121 | 0.0176 | 0.0233 | 44% |
| Na–Tl | 2.858 | 1 | 0.0037 | 0.0045 | 0.0066 | 0.0091 | 0.0131 | 0.0172 | 59% |
| Na–Tl | 2.863 | 1 | 0.0037 | 0.0045 | 0.0067 | 0.0093 | 0.0134 | 0.0176 | 58% |
| Na–Tl | 2.955 | 1 | 0.0039 | 0.0051 | 0.0078 | 0.0109 | 0.0158 | 0.0208 | 48% |
| Na–Tl | 2.964 | 1 | 0.0040 | 0.0052 | 0.0080 | 0.0113 | 0.0164 | 0.0216 | 48% |
| Na–Tl | 2.988 | 1 | 0.0040 | 0.0053 | 0.0083 | 0.0116 | 0.0169 | 0.0223 | 46% |
| Zn–Zn | 2.897 | 1 | 0.0038 | 0.0059 | 0.0102 | 0.0148 | 0.0218 | 0.0289 | 28% |
| Zn–Zn | 2.901 | 1 | 0.0039 | 0.0061 | 0.0105 | 0.0152 | 0.0225 | 0.0299 | 28% |
| Zn–Zn | 2.905 | 1 | 0.0038 | 0.0060 | 0.0103 | 0.0150 | 0.0221 | 0.0293 | 28% |
| Zn–Zn | 2.917 | 1 | 0.0039 | 0.0062 | 0.0107 | 0.0155 | 0.0229 | 0.0304 | 26% |
| Zn–Zn | 2.918 | 1 | 0.0038 | 0.0060 | 0.0104 | 0.0151 | 0.0223 | 0.0296 | 27% |
| Zn–Zn | 2.920 | 1 | 0.0039 | 0.0062 | 0.0107 | 0.0156 | 0.0231 | 0.0306 | 27% |
| Zn–Zn | 2.934 | 1 | 0.0039 | 0.0062 | 0.0107 | 0.0156 | 0.0230 | 0.0306 | 26% |
| Zn–Zn | 2.937 | 1 | 0.0039 | 0.0063 | 0.0109 | 0.0158 | 0.0234 | 0.0310 | 26% |
| Zn–Zn | 2.937 | 1 | 0.0039 | 0.0063 | 0.0108 | 0.0158 | 0.0233 | 0.0309 | 25% |
| Zn–Zn | 2.945 | 1 | 0.0039 | 0.0063 | 0.0109 | 0.0159 | 0.0235 | 0.0311 | 24% |
| Zn–Zn | 2.954 | 1 | 0.0040 | 0.0066 | 0.0115 | 0.0167 | 0.0248 | 0.0329 | 22% |
| Zn–Zn | 2.959 | 1 | 0.0039 | 0.0064 | 0.0111 | 0.0161 | 0.0239 | 0.0316 | 23% |
| Zn–Zn | 3.265 | 1 | 0.0045 | 0.0081 | 0.0145 | 0.0212 | 0.0315 | 0.0419 | 11% |
| Zn–Zn | 3.268 | 1 | 0.0045 | 0.0080 | 0.0143 | 0.0210 | 0.0311 | 0.0413 | 11% |
| Zn–Zn | 3.300 | 1 | 0.0044 | 0.0078 | 0.0139 | 0.0203 | 0.0301 | 0.0400 | 13% |
| Zn–Zn | 3.335 | 1 | 0.0045 | 0.0080 | 0.0143 | 0.0209 | 0.0311 | 0.0413 | 11% |
| Zn–Zn | 3.344 | 1 | 0.0045 | 0.0081 | 0.0144 | 0.0211 | 0.0314 | 0.0417 | 10% |
| Zn–Zn | 3.353 | 1 | 0.0044 | 0.0079 | 0.0141 | 0.0206 | 0.0306 | 0.0406 | 11% |
| Zn–Ag | 2.778 | 1 | 0.0032 | 0.0049 | 0.0085 | 0.0123 | 0.0182 | 0.0241 | 45% |
| Zn–Ag | 2.793 | 1 | 0.0032 | 0.0049 | 0.0085 | 0.0124 | 0.0183 | 0.0243 | 43% |
| Zn–Ag | 2.835 | 1 | 0.0034 | 0.0054 | 0.0095 | 0.0138 | 0.0205 | 0.0272 | 37% |
| Zn–Ag | 2.866 | 1 | 0.0035 | 0.0058 | 0.0102 | 0.0149 | 0.0220 | 0.0293 | 34% |
| Zn–Au | 2.646 | 1 | 0.0023 | 0.0034 | 0.0057 | 0.0082 | 0.0120 | 0.0159 | 59% |
| Zn–Au | 2.659 | 1 | 0.0024 | 0.0034 | 0.0058 | 0.0083 | 0.0123 | 0.0163 | 58% |
| Zn–Au | 2.660 | 1 | 0.0024 | 0.0036 | 0.0061 | 0.0088 | 0.0129 | 0.0171 | 60% |
| Zn–Au | 2.662 | 1 | 0.0024 | 0.0036 | 0.0060 | 0.0087 | 0.0128 | 0.0170 | 60% |
| Zn–Au | 2.664 | 1 | 0.0024 | 0.0036 | 0.0061 | 0.0088 | 0.0130 | 0.0172 | 57% |
| Zn–Au | 2.666 | 1 | 0.0025 | 0.0037 | 0.0062 | 0.0090 | 0.0133 | 0.0176 | 58% |
| Zn–Au | 2.667 | 1 | 0.0024 | 0.0036 | 0.0061 | 0.0088 | 0.0129 | 0.0171 | 56% |
| Zn–Au | 2.668 | 1 | 0.0024 | 0.0036 | 0.0061 | 0.0088 | 0.0130 | 0.0172 | 56% |
| Zn–Au | 2.670 | 1 | 0.0024 | 0.0036 | 0.0062 | 0.0089 | 0.0131 | 0.0174 | 57% |
| Zn–Au | 2.672 | 1 | 0.0025 | 0.0037 | 0.0062 | 0.0089 | 0.0132 | 0.0175 | 57% |
| Zn–Au | 2.672 | 1 | 0.0025 | 0.0037 | 0.0062 | 0.0090 | 0.0133 | 0.0176 | 57% |
| Zn–Au | 2.672 | 1 | 0.0024 | 0.0037 | 0.0063 | 0.0091 | 0.0134 | 0.0177 | 55% |
| Zn–Au | 2.674 | 1 | 0.0025 | 0.0037 | 0.0062 | 0.0090 | 0.0133 | 0.0176 | 56% |
| Zn–Au | 2.674 | 1 | 0.0025 | 0.0036 | 0.0061 | 0.0089 | 0.0131 | 0.0174 | 57% |
| Zn–Au | 2.676 | 1 | 0.0025 | 0.0037 | 0.0062 | 0.0090 | 0.0132 | 0.0175 | 57% |
| Zn–Au | 2.679 | 1 | 0.0025 | 0.0037 | 0.0063 | 0.0092 | 0.0136 | 0.0180 | 57% |
| Zn–Au | 2.679 | 1 | 0.0025 | 0.0037 | 0.0063 | 0.0091 | 0.0135 | 0.0179 | 56% |
| Zn–Au | 2.679 | 1 | 0.0025 | 0.0037 | 0.0063 | 0.0091 | 0.0134 | 0.0178 | 54% |
| Zn–Au | 2.680 | 1 | 0.0025 | 0.0037 | 0.0062 | 0.0090 | 0.0133 | 0.0177 | 54% |
| Zn–Au | 2.680 | 1 | 0.0025 | 0.0038 | 0.0064 | 0.0093 | 0.0137 | 0.0182 | 55% |
| Zn–Au | 2.681 | 1 | 0.0025 | 0.0037 | 0.0063 | 0.0091 | 0.0134 | 0.0178 | 54% |
| Zn–Au | 2.681 | 1 | 0.0025 | 0.0037 | 0.0064 | 0.0092 | 0.0136 | 0.0181 | 53% |
| Zn–Au | 2.682 | 1 | 0.0025 | 0.0037 | 0.0063 | 0.0091 | 0.0135 | 0.0179 | 53% |
| Zn–Au | 2.682 | 1 | 0.0025 | 0.0038 | 0.0065 | 0.0094 | 0.0139 | 0.0185 | 57% |
| Zn–Au | 2.683 | 1 | 0.0025 | 0.0037 | 0.0064 | 0.0092 | 0.0136 | 0.0180 | 55% |
| Zn–Au | 2.684 | 1 | 0.0025 | 0.0038 | 0.0065 | 0.0095 | 0.0140 | 0.0185 | 55% |
| Zn–Au | 2.685 | 1 | 0.0025 | 0.0038 | 0.0065 | 0.0095 | 0.0140 | 0.0185 | 54% |
| Zn–Au | 2.685 | 1 | 0.0025 | 0.0038 | 0.0064 | 0.0093 | 0.0137 | 0.0182 | 54% |
| Zn–Au | 2.686 | 1 | 0.0025 | 0.0039 | 0.0066 | 0.0096 | 0.0142 | 0.0188 | 53% |
| Zn–Au | 2.687 | 1 | 0.0026 | 0.0038 | 0.0065 | 0.0094 | 0.0138 | 0.0183 | 56% |
| Zn–Au | 2.688 | 1 | 0.0025 | 0.0038 | 0.0065 | 0.0094 | 0.0139 | 0.0185 | 55% |
| Zn–Au | 2.688 | 1 | 0.0026 | 0.0038 | 0.0065 | 0.0095 | 0.0140 | 0.0186 | 57% |
| Zn–Au | 2.688 | 1 | 0.0026 | 0.0039 | 0.0066 | 0.0096 | 0.0141 | 0.0187 | 53% |
| Zn–Au | 2.688 | 1 | 0.0025 | 0.0038 | 0.0064 | 0.0093 | 0.0137 | 0.0182 | 53% |
| Zn–Au | 2.689 | 1 | 0.0026 | 0.0039 | 0.0067 | 0.0098 | 0.0144 | 0.0191 | 52% |
| Zn–Au | 2.689 | 1 | 0.0026 | 0.0039 | 0.0066 | 0.0096 | 0.0141 | 0.0187 | 53% |
| Zn–Au | 2.690 | 1 | 0.0026 | 0.0039 | 0.0067 | 0.0097 | 0.0144 | 0.0190 | 56% |
| Zn–Au | 2.691 | 1 | 0.0025 | 0.0039 | 0.0066 | 0.0096 | 0.0141 | 0.0188 | 56% |
| Zn–Au | 2.693 | 1 | 0.0026 | 0.0039 | 0.0067 | 0.0097 | 0.0144 | 0.0191 | 57% |
| Zn–Au | 2.694 | 1 | 0.0026 | 0.0040 | 0.0068 | 0.0099 | 0.0146 | 0.0193 | 53% |
| Zn–Au | 2.695 | 1 | 0.0025 | 0.0039 | 0.0067 | 0.0097 | 0.0143 | 0.0190 | 51% |
| Zn–Au | 2.695 | 1 | 0.0025 | 0.0039 | 0.0066 | 0.0096 | 0.0141 | 0.0187 | 52% |
| Zn–Au | 2.696 | 1 | 0.0026 | 0.0039 | 0.0067 | 0.0098 | 0.0144 | 0.0191 | 55% |
| Zn–Au | 2.696 | 1 | 0.0026 | 0.0039 | 0.0067 | 0.0097 | 0.0143 | 0.0190 | 53% |
| Zn–Au | 2.697 | 1 | 0.0026 | 0.0040 | 0.0068 | 0.0098 | 0.0145 | 0.0193 | 52% |
| Zn–Au | 2.697 | 1 | 0.0026 | 0.0039 | 0.0068 | 0.0098 | 0.0145 | 0.0192 | 53% |
| Zn–Au | 2.698 | 1 | 0.0026 | 0.0039 | 0.0067 | 0.0097 | 0.0143 | 0.0190 | 52% |
| Zn–Au | 2.699 | 1 | 0.0026 | 0.0040 | 0.0069 | 0.0101 | 0.0149 | 0.0198 | 56% |
| Zn–Au | 2.701 | 1 | 0.0026 | 0.0040 | 0.0068 | 0.0099 | 0.0146 | 0.0194 | 53% |
| Zn–Au | 2.701 | 1 | 0.0026 | 0.0039 | 0.0067 | 0.0098 | 0.0145 | 0.0192 | 54% |
| Zn–Au | 2.702 | 1 | 0.0026 | 0.0040 | 0.0068 | 0.0099 | 0.0147 | 0.0194 | 52% |
| Zn–Au | 2.704 | 1 | 0.0026 | 0.0041 | 0.0071 | 0.0103 | 0.0152 | 0.0202 | 54% |
| Zn–Au | 2.705 | 1 | 0.0026 | 0.0041 | 0.0071 | 0.0103 | 0.0152 | 0.0201 | 52% |
| Zn–Au | 2.705 | 1 | 0.0026 | 0.0040 | 0.0070 | 0.0101 | 0.0149 | 0.0198 | 52% |
| Zn–Au | 2.706 | 1 | 0.0026 | 0.0040 | 0.0069 | 0.0100 | 0.0148 | 0.0197 | 51% |
| Zn–Au | 2.707 | 1 | 0.0026 | 0.0041 | 0.0071 | 0.0103 | 0.0153 | 0.0202 | 52% |
| Zn–Au | 2.708 | 1 | 0.0026 | 0.0041 | 0.0071 | 0.0104 | 0.0153 | 0.0203 | 51% |
| Zn–Au | 2.709 | 1 | 0.0026 | 0.0041 | 0.0070 | 0.0102 | 0.0151 | 0.0200 | 52% |
| Zn–Au | 2.710 | 1 | 0.0026 | 0.0041 | 0.0071 | 0.0104 | 0.0153 | 0.0204 | 52% |
| Zn–Au | 2.714 | 1 | 0.0027 | 0.0043 | 0.0074 | 0.0108 | 0.0159 | 0.0211 | 51% |
| Zn–Au | 2.716 | 1 | 0.0027 | 0.0042 | 0.0073 | 0.0106 | 0.0157 | 0.0208 | 50% |
| Zn–Au | 2.716 | 1 | 0.0026 | 0.0041 | 0.0071 | 0.0103 | 0.0153 | 0.0202 | 52% |
| Zn–Au | 2.720 | 1 | 0.0027 | 0.0043 | 0.0075 | 0.0109 | 0.0161 | 0.0213 | 51% |
| Zn–Au | 2.721 | 1 | 0.0027 | 0.0042 | 0.0073 | 0.0107 | 0.0158 | 0.0209 | 49% |
| Zn–Au | 2.722 | 1 | 0.0027 | 0.0043 | 0.0075 | 0.0108 | 0.0160 | 0.0213 | 51% |
| Zn–Au | 2.722 | 1 | 0.0027 | 0.0042 | 0.0073 | 0.0106 | 0.0157 | 0.0208 | 50% |
| Zn–Au | 2.723 | 1 | 0.0027 | 0.0043 | 0.0075 | 0.0109 | 0.0161 | 0.0214 | 52% |
| Zn–Au | 2.725 | 1 | 0.0027 | 0.0043 | 0.0075 | 0.0109 | 0.0162 | 0.0215 | 50% |
| Zn–Au | 2.726 | 1 | 0.0027 | 0.0043 | 0.0074 | 0.0108 | 0.0160 | 0.0212 | 50% |
| Zn–Au | 2.726 | 1 | 0.0028 | 0.0044 | 0.0077 | 0.0112 | 0.0165 | 0.0219 | 50% |
| Zn–Au | 2.727 | 1 | 0.0028 | 0.0044 | 0.0076 | 0.0111 | 0.0165 | 0.0218 | 51% |
| Zn–Au | 2.730 | 1 | 0.0027 | 0.0043 | 0.0074 | 0.0108 | 0.0160 | 0.0212 | 48% |
| Zn–Au | 2.731 | 1 | 0.0027 | 0.0043 | 0.0075 | 0.0109 | 0.0162 | 0.0215 | 48% |
| Zn–Au | 2.731 | 1 | 0.0027 | 0.0043 | 0.0075 | 0.0109 | 0.0162 | 0.0214 | 47% |
| Zn–Au | 2.735 | 1 | 0.0028 | 0.0044 | 0.0077 | 0.0112 | 0.0165 | 0.0219 | 50% |
| Zn–Au | 2.736 | 1 | 0.0027 | 0.0044 | 0.0077 | 0.0113 | 0.0167 | 0.0221 | 50% |
| Zn–Au | 2.737 | 1 | 0.0028 | 0.0044 | 0.0078 | 0.0113 | 0.0167 | 0.0222 | 51% |
| Zn–Au | 2.738 | 1 | 0.0028 | 0.0045 | 0.0079 | 0.0115 | 0.0170 | 0.0225 | 47% |
| Zn–Au | 2.738 | 1 | 0.0028 | 0.0045 | 0.0078 | 0.0113 | 0.0168 | 0.0222 | 47% |
| Zn–Au | 2.745 | 1 | 0.0028 | 0.0046 | 0.0080 | 0.0116 | 0.0172 | 0.0228 | 47% |
| Zn–Au | 2.746 | 1 | 0.0028 | 0.0045 | 0.0079 | 0.0115 | 0.0170 | 0.0226 | 45% |
| Zn–Au | 2.750 | 1 | 0.0028 | 0.0046 | 0.0080 | 0.0117 | 0.0174 | 0.0231 | 45% |
| Zn–Au | 2.757 | 1 | 0.0029 | 0.0048 | 0.0084 | 0.0123 | 0.0182 | 0.0241 | 45% |
| Zn–Au | 2.759 | 1 | 0.0029 | 0.0048 | 0.0084 | 0.0123 | 0.0182 | 0.0242 | 44% |
| Zn–Au | 2.759 | 1 | 0.0029 | 0.0048 | 0.0084 | 0.0123 | 0.0182 | 0.0241 | 46% |
| Zn–Au | 2.759 | 1 | 0.0029 | 0.0048 | 0.0085 | 0.0125 | 0.0185 | 0.0245 | 45% |
| Zn–Au | 2.761 | 1 | 0.0029 | 0.0047 | 0.0083 | 0.0121 | 0.0179 | 0.0237 | 43% |
| Zn–Au | 2.767 | 1 | 0.0029 | 0.0049 | 0.0087 | 0.0127 | 0.0188 | 0.0249 | 42% |
| Zn–Au | 2.771 | 1 | 0.0029 | 0.0049 | 0.0086 | 0.0126 | 0.0186 | 0.0247 | 41% |
| Zn–Au | 2.773 | 1 | 0.0029 | 0.0049 | 0.0087 | 0.0127 | 0.0189 | 0.0250 | 42% |
| Zn–Au | 2.786 | 1 | 0.0030 | 0.0050 | 0.0089 | 0.0131 | 0.0194 | 0.0257 | 41% |
| Zn–Au | 2.789 | 1 | 0.0030 | 0.0053 | 0.0094 | 0.0138 | 0.0205 | 0.0272 | 36% |
| Zn–Au | 2.837 | 1 | 0.0031 | 0.0056 | 0.0100 | 0.0146 | 0.0217 | 0.0288 | 29% |
| Zn–Au | 2.837 | 1 | 0.0032 | 0.0058 | 0.0104 | 0.0153 | 0.0228 | 0.0303 | 30% |
| Zn–Au | 2.843 | 1 | 0.0031 | 0.0057 | 0.0103 | 0.0152 | 0.0225 | 0.0299 | 28% |
| Zn–Au | 2.843 | 1 | 0.0031 | 0.0056 | 0.0100 | 0.0146 | 0.0217 | 0.0288 | 28% |
| Zn–Au | 2.850 | 1 | 0.0032 | 0.0060 | 0.0108 | 0.0159 | 0.0236 | 0.0313 | 28% |
| Zn–Au | 2.852 | 1 | 0.0031 | 0.0056 | 0.0101 | 0.0148 | 0.0220 | 0.0292 | 27% |
| Zn–Au | 2.880 | 1 | 0.0033 | 0.0062 | 0.0112 | 0.0165 | 0.0245 | 0.0326 | 24% |
| Zn–Au | 2.887 | 1 | 0.0032 | 0.0061 | 0.0111 | 0.0163 | 0.0243 | 0.0322 | 21% |
| Zn–Au | 2.889 | 1 | 0.0033 | 0.0063 | 0.0115 | 0.0169 | 0.0252 | 0.0335 | 23% |
| Zn–Au | 2.900 | 1 | 0.0034 | 0.0066 | 0.0121 | 0.0178 | 0.0264 | 0.0351 | 20% |
| Zn–Au | 2.911 | 1 | 0.0033 | 0.0065 | 0.0118 | 0.0174 | 0.0259 | 0.0344 | 20% |
| Zn–Au | 2.931 | 1 | 0.0033 | 0.0065 | 0.0118 | 0.0174 | 0.0259 | 0.0344 | 19% |
| Ag–Ag | 2.973 | 1 | 0.0030 | 0.0053 | 0.0096 | 0.0141 | 0.0210 | 0.0279 | 37% |
| Ag–Au | 2.798 | 1 | 0.0020 | 0.0030 | 0.0052 | 0.0076 | 0.0113 | 0.0150 | 64% |
| Ag–Au | 2.846 | 1 | 0.0021 | 0.0034 | 0.0061 | 0.0089 | 0.0132 | 0.0175 | 53% |
| Ag–Au | 2.848 | 1 | 0.0022 | 0.0036 | 0.0064 | 0.0094 | 0.0139 | 0.0185 | 56% |
| Ag–Au | 2.849 | 1 | 0.0021 | 0.0035 | 0.0062 | 0.0091 | 0.0135 | 0.0179 | 53% |
| Ag–Au | 2.854 | 1 | 0.0022 | 0.0036 | 0.0065 | 0.0095 | 0.0140 | 0.0187 | 56% |
| Ag–Au | 2.875 | 1 | 0.0023 | 0.0040 | 0.0071 | 0.0105 | 0.0155 | 0.0206 | 52% |
| Ag–Au | 2.884 | 1 | 0.0023 | 0.0040 | 0.0072 | 0.0106 | 0.0157 | 0.0209 | 49% |
| Ag–Au | 2.892 | 1 | 0.0023 | 0.0040 | 0.0072 | 0.0106 | 0.0158 | 0.0210 | 50% |
| Ag–Au | 2.897 | 1 | 0.0023 | 0.0041 | 0.0073 | 0.0107 | 0.0159 | 0.0212 | 46% |
| Ag–Au | 2.902 | 1 | 0.0024 | 0.0044 | 0.0079 | 0.0116 | 0.0173 | 0.0230 | 49% |
| Ag–Au | 2.914 | 1 | 0.0024 | 0.0043 | 0.0078 | 0.0115 | 0.0171 | 0.0227 | 45% |
| Ag–Au | 2.928 | 1 | 0.0024 | 0.0044 | 0.0079 | 0.0116 | 0.0173 | 0.0230 | 38% |
| Ag–Au | 2.930 | 1 | 0.0025 | 0.0047 | 0.0086 | 0.0126 | 0.0188 | 0.0250 | 44% |
| Ag–Au | 2.930 | 1 | 0.0024 | 0.0045 | 0.0082 | 0.0120 | 0.0179 | 0.0237 | 44% |
| Ag–Au | 2.936 | 1 | 0.0025 | 0.0047 | 0.0085 | 0.0125 | 0.0186 | 0.0247 | 40% |
| Ag–Au | 2.942 | 1 | 0.0025 | 0.0047 | 0.0086 | 0.0126 | 0.0187 | 0.0249 | 42% |
| Ag–Au | 2.971 | 1 | 0.0026 | 0.0051 | 0.0094 | 0.0139 | 0.0207 | 0.0275 | 37% |
| Ag–Au | 2.994 | 1 | 0.0028 | 0.0056 | 0.0103 | 0.0153 | 0.0227 | 0.0302 | 35% |
| Ag–Au | 3.015 | 1 | 0.0028 | 0.0056 | 0.0103 | 0.0152 | 0.0227 | 0.0302 | 32% |
| Ag–Au | 3.027 | 1 | 0.0027 | 0.0056 | 0.0104 | 0.0153 | 0.0228 | 0.0303 | 27% |
| Ag–Au | 3.028 | 1 | 0.0027 | 0.0057 | 0.0105 | 0.0156 | 0.0232 | 0.0308 | 28% |
| Ag–Au | 3.069 | 1 | 0.0031 | 0.0068 | 0.0128 | 0.0190 | 0.0284 | 0.0378 | 26% |
| Ag–Au | 3.094 | 1 | 0.0031 | 0.0071 | 0.0133 | 0.0197 | 0.0294 | 0.0391 | 21% |
| Ag–Au | 3.177 | 1 | 0.0036 | 0.0086 | 0.0164 | 0.0244 | 0.0364 | 0.0485 | 11% |
| Ag–Hg | 2.801 | 1 | 0.0020 | 0.0031 | 0.0053 | 0.0078 | 0.0115 | 0.0153 | 65% |
| Ag–Hg | 2.903 | 1 | 0.0023 | 0.0040 | 0.0072 | 0.0105 | 0.0156 | 0.0207 | 47% |
| Ag–Hg | 2.911 | 1 | 0.0023 | 0.0041 | 0.0074 | 0.0109 | 0.0162 | 0.0215 | 47% |
| Ag–Hg | 2.918 | 1 | 0.0023 | 0.0041 | 0.0074 | 0.0109 | 0.0162 | 0.0216 | 44% |
| Ag–Hg | 3.034 | 1 | 0.0029 | 0.0058 | 0.0109 | 0.0160 | 0.0239 | 0.0318 | 30% |
| Tl–Ag | 2.949 | 1 | 0.0023 | 0.0042 | 0.0076 | 0.0111 | 0.0165 | 0.0219 | 47% |
| Au–Au | 2.839 | 1 | 0.0017 | 0.0030 | 0.0054 | 0.0080 | 0.0119 | 0.0158 | 55% |
| Au–Au | 2.840 | 1 | 0.0017 | 0.0030 | 0.0054 | 0.0080 | 0.0119 | 0.0158 | 56% |
| Au–Au | 2.840 | 1 | 0.0017 | 0.0030 | 0.0054 | 0.0079 | 0.0117 | 0.0155 | 55% |
| Au–Au | 2.845 | 1 | 0.0017 | 0.0030 | 0.0054 | 0.0080 | 0.0118 | 0.0157 | 61% |
| Au–Au | 2.847 | 1 | 0.0017 | 0.0031 | 0.0055 | 0.0081 | 0.0121 | 0.0160 | 54% |
| Au–Au | 2.852 | 1 | 0.0018 | 0.0031 | 0.0057 | 0.0084 | 0.0125 | 0.0166 | 58% |
| Au–Au | 2.855 | 1 | 0.0018 | 0.0033 | 0.0060 | 0.0088 | 0.0130 | 0.0173 | 53% |
| Au–Au | 2.856 | 1 | 0.0018 | 0.0032 | 0.0058 | 0.0085 | 0.0127 | 0.0169 | 58% |
| Au–Au | 2.858 | 1 | 0.0018 | 0.0032 | 0.0058 | 0.0085 | 0.0126 | 0.0168 | 52% |
| Au–Au | 2.858 | 1 | 0.0018 | 0.0032 | 0.0057 | 0.0084 | 0.0125 | 0.0166 | 58% |
| Au–Au | 2.861 | 1 | 0.0018 | 0.0032 | 0.0058 | 0.0086 | 0.0127 | 0.0169 | 57% |
| Au–Au | 2.861 | 1 | 0.0018 | 0.0033 | 0.0060 | 0.0089 | 0.0132 | 0.0175 | 56% |
| Au–Au | 2.861 | 1 | 0.0018 | 0.0032 | 0.0058 | 0.0086 | 0.0128 | 0.0169 | 57% |
| Au–Au | 2.865 | 1 | 0.0019 | 0.0035 | 0.0064 | 0.0094 | 0.0140 | 0.0186 | 54% |
| Au–Au | 2.868 | 1 | 0.0019 | 0.0035 | 0.0064 | 0.0095 | 0.0141 | 0.0188 | 51% |
| Au–Au | 2.868 | 1 | 0.0018 | 0.0033 | 0.0060 | 0.0088 | 0.0131 | 0.0174 | 50% |
| Au–Au | 2.868 | 1 | 0.0018 | 0.0033 | 0.0060 | 0.0088 | 0.0131 | 0.0175 | 55% |
| Au–Au | 2.869 | 1 | 0.0018 | 0.0034 | 0.0062 | 0.0091 | 0.0136 | 0.0180 | 55% |
| Au–Au | 2.870 | 1 | 0.0019 | 0.0034 | 0.0063 | 0.0092 | 0.0137 | 0.0182 | 55% |
| Au–Au | 2.870 | 1 | 0.0018 | 0.0033 | 0.0060 | 0.0089 | 0.0132 | 0.0176 | 50% |
| Au–Au | 2.870 | 1 | 0.0018 | 0.0033 | 0.0060 | 0.0088 | 0.0131 | 0.0174 | 57% |
| Au–Au | 2.871 | 1 | 0.0018 | 0.0034 | 0.0062 | 0.0091 | 0.0135 | 0.0179 | 55% |
| Au–Au | 2.871 | 1 | 0.0019 | 0.0034 | 0.0063 | 0.0093 | 0.0138 | 0.0184 | 53% |
| Au–Au | 2.873 | 1 | 0.0018 | 0.0034 | 0.0061 | 0.0090 | 0.0134 | 0.0179 | 56% |
| Au–Au | 2.875 | 1 | 0.0019 | 0.0035 | 0.0064 | 0.0095 | 0.0141 | 0.0187 | 53% |
| Au–Au | 2.875 | 1 | 0.0018 | 0.0034 | 0.0061 | 0.0090 | 0.0134 | 0.0179 | 55% |
| Au–Au | 2.877 | 1 | 0.0019 | 0.0036 | 0.0067 | 0.0098 | 0.0146 | 0.0195 | 51% |
| Au–Au | 2.878 | 1 | 0.0018 | 0.0033 | 0.0061 | 0.0089 | 0.0133 | 0.0176 | 54% |
| Au–Au | 2.879 | 1 | 0.0020 | 0.0037 | 0.0069 | 0.0101 | 0.0151 | 0.0200 | 49% |
| Au–Au | 2.880 | 1 | 0.0019 | 0.0036 | 0.0066 | 0.0097 | 0.0145 | 0.0192 | 52% |
| Au–Au | 2.881 | 1 | 0.0019 | 0.0036 | 0.0065 | 0.0096 | 0.0143 | 0.0190 | 50% |
| Au–Au | 2.884 | 1 | 0.0019 | 0.0038 | 0.0069 | 0.0102 | 0.0152 | 0.0202 | 50% |
| Au–Au | 2.884 | 1 | 0.0019 | 0.0037 | 0.0068 | 0.0101 | 0.0150 | 0.0200 | 49% |
| Au–Au | 2.884 | 1 | 0.0018 | 0.0034 | 0.0061 | 0.0090 | 0.0134 | 0.0179 | 52% |
| Au–Au | 2.884 | 1 | 0.0019 | 0.0034 | 0.0062 | 0.0091 | 0.0136 | 0.0181 | 51% |
| Au–Au | 2.885 | 1 | 0.0019 | 0.0034 | 0.0063 | 0.0093 | 0.0138 | 0.0184 | 53% |
| Au–Au | 2.887 | 1 | 0.0019 | 0.0036 | 0.0065 | 0.0096 | 0.0144 | 0.0191 | 50% |
| Au–Au | 2.887 | 1 | 0.0019 | 0.0035 | 0.0064 | 0.0094 | 0.0140 | 0.0186 | 53% |
| Au–Au | 2.889 | 1 | 0.0018 | 0.0034 | 0.0062 | 0.0091 | 0.0136 | 0.0181 | 53% |
| Au–Au | 2.889 | 1 | 0.0018 | 0.0033 | 0.0060 | 0.0088 | 0.0131 | 0.0174 | 52% |
| Au–Au | 2.890 | 1 | 0.0018 | 0.0034 | 0.0062 | 0.0092 | 0.0137 | 0.0182 | 52% |
| Au–Au | 2.890 | 1 | 0.0019 | 0.0037 | 0.0069 | 0.0102 | 0.0152 | 0.0201 | 48% |
| Au–Au | 2.891 | 1 | 0.0020 | 0.0037 | 0.0068 | 0.0101 | 0.0150 | 0.0200 | 54% |
| Au–Au | 2.891 | 1 | 0.0019 | 0.0036 | 0.0066 | 0.0097 | 0.0145 | 0.0193 | 50% |
| Au–Au | 2.893 | 1 | 0.0019 | 0.0038 | 0.0070 | 0.0104 | 0.0155 | 0.0206 | 48% |
| Au–Au | 2.895 | 1 | 0.0019 | 0.0037 | 0.0067 | 0.0099 | 0.0148 | 0.0196 | 47% |
| Au–Au | 2.896 | 1 | 0.0019 | 0.0037 | 0.0069 | 0.0101 | 0.0151 | 0.0200 | 51% |
| Au–Au | 2.898 | 1 | 0.0020 | 0.0037 | 0.0069 | 0.0102 | 0.0151 | 0.0201 | 47% |
| Au–Au | 2.899 | 1 | 0.0019 | 0.0039 | 0.0071 | 0.0105 | 0.0157 | 0.0208 | 45% |
| Au–Au | 2.899 | 1 | 0.0020 | 0.0039 | 0.0071 | 0.0106 | 0.0157 | 0.0209 | 52% |
| Au–Au | 2.900 | 1 | 0.0020 | 0.0040 | 0.0075 | 0.0110 | 0.0164 | 0.0218 | 47% |
| Au–Au | 2.901 | 1 | 0.0020 | 0.0039 | 0.0072 | 0.0106 | 0.0159 | 0.0211 | 47% |
| Au–Au | 2.902 | 1 | 0.0020 | 0.0040 | 0.0075 | 0.0110 | 0.0164 | 0.0219 | 46% |
| Au–Au | 2.903 | 1 | 0.0020 | 0.0039 | 0.0071 | 0.0105 | 0.0157 | 0.0208 | 45% |
| Au–Au | 2.907 | 1 | 0.0020 | 0.0039 | 0.0072 | 0.0106 | 0.0159 | 0.0211 | 47% |
| Au–Au | 2.908 | 1 | 0.0020 | 0.0038 | 0.0070 | 0.0103 | 0.0153 | 0.0203 | 46% |
| Au–Au | 2.908 | 1 | 0.0020 | 0.0040 | 0.0074 | 0.0109 | 0.0163 | 0.0216 | 46% |
| Au–Au | 2.908 | 1 | 0.0020 | 0.0038 | 0.0070 | 0.0104 | 0.0155 | 0.0206 | 42% |
| Au–Au | 2.909 | 1 | 0.0020 | 0.0040 | 0.0075 | 0.0111 | 0.0165 | 0.0220 | 44% |
| Au–Au | 2.909 | 1 | 0.0020 | 0.0041 | 0.0075 | 0.0111 | 0.0166 | 0.0221 | 44% |
| Au–Au | 2.911 | 1 | 0.0020 | 0.0039 | 0.0073 | 0.0107 | 0.0160 | 0.0212 | 43% |
| Au–Au | 2.911 | 1 | 0.0020 | 0.0040 | 0.0075 | 0.0110 | 0.0164 | 0.0218 | 47% |
| Au–Au | 2.912 | 1 | 0.0020 | 0.0039 | 0.0072 | 0.0106 | 0.0158 | 0.0210 | 46% |
| Au–Au | 2.912 | 1 | 0.0020 | 0.0039 | 0.0072 | 0.0106 | 0.0158 | 0.0210 | 48% |
| Au–Au | 2.912 | 1 | 0.0020 | 0.0039 | 0.0071 | 0.0105 | 0.0157 | 0.0209 | 48% |
| Au–Au | 2.913 | 1 | 0.0020 | 0.0039 | 0.0073 | 0.0107 | 0.0160 | 0.0213 | 44% |
| Au–Au | 2.914 | 1 | 0.0020 | 0.0039 | 0.0072 | 0.0106 | 0.0158 | 0.0210 | 47% |
| Au–Au | 2.914 | 1 | 0.0021 | 0.0042 | 0.0078 | 0.0116 | 0.0172 | 0.0229 | 43% |
| Au–Au | 2.916 | 1 | 0.0020 | 0.0041 | 0.0077 | 0.0113 | 0.0169 | 0.0224 | 42% |
| Au–Au | 2.918 | 1 | 0.0020 | 0.0041 | 0.0077 | 0.0114 | 0.0170 | 0.0226 | 41% |
| Au–Au | 2.918 | 1 | 0.0021 | 0.0041 | 0.0077 | 0.0114 | 0.0170 | 0.0226 | 43% |
| Au–Au | 2.918 | 1 | 0.0020 | 0.0040 | 0.0075 | 0.0111 | 0.0165 | 0.0220 | 44% |
| Au–Au | 2.919 | 1 | 0.0021 | 0.0041 | 0.0076 | 0.0113 | 0.0168 | 0.0223 | 46% |
| Au–Au | 2.920 | 1 | 0.0020 | 0.0042 | 0.0078 | 0.0115 | 0.0171 | 0.0228 | 42% |
| Au–Au | 2.920 | 1 | 0.0021 | 0.0041 | 0.0077 | 0.0113 | 0.0169 | 0.0225 | 42% |
| Au–Au | 2.921 | 1 | 0.0020 | 0.0040 | 0.0073 | 0.0108 | 0.0161 | 0.0214 | 47% |
| Au–Au | 2.921 | 1 | 0.0020 | 0.0042 | 0.0078 | 0.0115 | 0.0172 | 0.0229 | 40% |
| Au–Au | 2.925 | 1 | 0.0020 | 0.0040 | 0.0074 | 0.0110 | 0.0164 | 0.0218 | 38% |
| Au–Au | 2.926 | 1 | 0.0020 | 0.0042 | 0.0078 | 0.0115 | 0.0171 | 0.0228 | 40% |
| Au–Au | 2.926 | 1 | 0.0020 | 0.0041 | 0.0075 | 0.0112 | 0.0166 | 0.0221 | 46% |
| Au–Au | 2.930 | 1 | 0.0021 | 0.0044 | 0.0083 | 0.0122 | 0.0183 | 0.0243 | 40% |
| Au–Au | 2.931 | 1 | 0.0020 | 0.0041 | 0.0076 | 0.0112 | 0.0167 | 0.0222 | 46% |
| Au–Au | 2.933 | 1 | 0.0021 | 0.0042 | 0.0079 | 0.0117 | 0.0174 | 0.0231 | 42% |
| Au–Au | 2.935 | 1 | 0.0021 | 0.0044 | 0.0082 | 0.0122 | 0.0181 | 0.0241 | 42% |
| Au–Au | 2.939 | 1 | 0.0021 | 0.0044 | 0.0082 | 0.0121 | 0.0180 | 0.0240 | 38% |
| Au–Au | 2.939 | 1 | 0.0021 | 0.0044 | 0.0083 | 0.0123 | 0.0183 | 0.0243 | 38% |
| Au–Au | 2.942 | 1 | 0.0020 | 0.0040 | 0.0074 | 0.0109 | 0.0163 | 0.0217 | 44% |
| Au–Au | 2.943 | 1 | 0.0021 | 0.0044 | 0.0082 | 0.0121 | 0.0180 | 0.0239 | 40% |
| Au–Au | 2.945 | 1 | 0.0021 | 0.0042 | 0.0078 | 0.0115 | 0.0172 | 0.0229 | 37% |
| Au–Au | 2.947 | 1 | 0.0022 | 0.0046 | 0.0086 | 0.0127 | 0.0190 | 0.0253 | 40% |
| Au–Au | 2.948 | 1 | 0.0021 | 0.0043 | 0.0081 | 0.0119 | 0.0178 | 0.0237 | 34% |
| Au–Au | 2.948 | 1 | 0.0021 | 0.0042 | 0.0078 | 0.0116 | 0.0172 | 0.0229 | 35% |
| Au–Au | 2.948 | 1 | 0.0021 | 0.0045 | 0.0083 | 0.0123 | 0.0184 | 0.0245 | 40% |
| Au–Au | 2.949 | 1 | 0.0021 | 0.0046 | 0.0085 | 0.0126 | 0.0188 | 0.0251 | 36% |
| Au–Au | 2.959 | 1 | 0.0021 | 0.0043 | 0.0080 | 0.0119 | 0.0177 | 0.0236 | 35% |
| Au–Au | 2.959 | 1 | 0.0023 | 0.0049 | 0.0091 | 0.0135 | 0.0202 | 0.0269 | 39% |
| Au–Au | 2.966 | 1 | 0.0021 | 0.0044 | 0.0082 | 0.0121 | 0.0180 | 0.0239 | 33% |
| Au–Au | 2.966 | 1 | 0.0022 | 0.0047 | 0.0089 | 0.0132 | 0.0197 | 0.0262 | 33% |
| Au–Au | 2.969 | 1 | 0.0023 | 0.0050 | 0.0094 | 0.0139 | 0.0207 | 0.0276 | 37% |
| Au–Au | 2.969 | 1 | 0.0022 | 0.0048 | 0.0091 | 0.0135 | 0.0201 | 0.0268 | 33% |
| Au–Au | 2.974 | 1 | 0.0023 | 0.0051 | 0.0097 | 0.0143 | 0.0214 | 0.0284 | 32% |
| Au–Au | 2.976 | 1 | 0.0023 | 0.0051 | 0.0097 | 0.0144 | 0.0215 | 0.0286 | 37% |
| Au–Au | 2.981 | 1 | 0.0023 | 0.0050 | 0.0093 | 0.0138 | 0.0206 | 0.0274 | 30% |
| Au–Au | 2.981 | 1 | 0.0023 | 0.0051 | 0.0097 | 0.0144 | 0.0214 | 0.0285 | 30% |
| Au–Au | 2.984 | 1 | 0.0024 | 0.0053 | 0.0099 | 0.0147 | 0.0220 | 0.0292 | 36% |
| Au–Au | 2.990 | 1 | 0.0023 | 0.0051 | 0.0097 | 0.0143 | 0.0214 | 0.0285 | 28% |
| Au–Au | 2.993 | 1 | 0.0023 | 0.0050 | 0.0094 | 0.0140 | 0.0209 | 0.0278 | 29% |
| Au–Au | 2.993 | 1 | 0.0023 | 0.0053 | 0.0100 | 0.0149 | 0.0222 | 0.0296 | 29% |
| Au–Au | 3.008 | 1 | 0.0024 | 0.0056 | 0.0107 | 0.0159 | 0.0237 | 0.0315 | 26% |
| Au–Au | 3.031 | 1 | 0.0025 | 0.0059 | 0.0111 | 0.0165 | 0.0247 | 0.0329 | 26% |
| Au–Au | 3.033 | 1 | 0.0026 | 0.0061 | 0.0116 | 0.0172 | 0.0258 | 0.0343 | 25% |
| Au–Au | 3.033 | 1 | 0.0024 | 0.0054 | 0.0103 | 0.0152 | 0.0227 | 0.0303 | 22% |
| Au–Au | 3.164 | 1 | 0.0031 | 0.0081 | 0.0156 | 0.0232 | 0.0347 | 0.0462 | 17% |
| Au–Au | 3.182 | 1 | 0.0031 | 0.0081 | 0.0156 | 0.0232 | 0.0347 | 0.0462 | 15% |
| Au–Au | 3.237 | 1 | 0.0031 | 0.0082 | 0.0158 | 0.0236 | 0.0352 | 0.0469 | 13% |
| Au–Au | 3.254 | 1 | 0.0032 | 0.0087 | 0.0168 | 0.0251 | 0.0375 | 0.0499 | 10% |
| Au–Au | 3.284 | 1 | 0.0034 | 0.0093 | 0.0180 | 0.0268 | 0.0400 | 0.0533 | 8% |
| Hg–Au | 2.857 | 1 | 0.0018 | 0.0032 | 0.0058 | 0.0085 | 0.0127 | 0.0168 | 56% |
| Hg–Au | 2.860 | 1 | 0.0018 | 0.0032 | 0.0057 | 0.0084 | 0.0125 | 0.0167 | 56% |
| Hg–Au | 2.865 | 1 | 0.0018 | 0.0033 | 0.0060 | 0.0088 | 0.0131 | 0.0174 | 57% |
| Hg–Au | 2.871 | 1 | 0.0018 | 0.0033 | 0.0060 | 0.0089 | 0.0132 | 0.0176 | 59% |
| Hg–Au | 2.874 | 1 | 0.0018 | 0.0034 | 0.0062 | 0.0092 | 0.0136 | 0.0181 | 53% |
| Hg–Au | 2.877 | 1 | 0.0018 | 0.0034 | 0.0062 | 0.0091 | 0.0136 | 0.0181 | 57% |
| Hg–Au | 2.883 | 1 | 0.0019 | 0.0036 | 0.0066 | 0.0097 | 0.0144 | 0.0191 | 54% |
| Hg–Au | 2.884 | 1 | 0.0019 | 0.0034 | 0.0063 | 0.0093 | 0.0139 | 0.0184 | 55% |
| Hg–Au | 2.903 | 1 | 0.0020 | 0.0038 | 0.0070 | 0.0103 | 0.0154 | 0.0205 | 51% |
| Hg–Au | 2.904 | 1 | 0.0020 | 0.0038 | 0.0071 | 0.0104 | 0.0155 | 0.0207 | 51% |
| Hg–Au | 2.921 | 1 | 0.0020 | 0.0040 | 0.0075 | 0.0111 | 0.0165 | 0.0220 | 48% |
| Hg–Au | 2.922 | 1 | 0.0020 | 0.0042 | 0.0077 | 0.0114 | 0.0170 | 0.0226 | 46% |
| Hg–Au | 2.970 | 1 | 0.0022 | 0.0047 | 0.0087 | 0.0129 | 0.0193 | 0.0256 | 37% |
| Hg–Au | 2.971 | 1 | 0.0022 | 0.0047 | 0.0089 | 0.0131 | 0.0196 | 0.0261 | 38% |
| Hg–Au | 2.983 | 1 | 0.0022 | 0.0048 | 0.0091 | 0.0134 | 0.0201 | 0.0267 | 37% |
| Hg–Au | 2.984 | 1 | 0.0022 | 0.0048 | 0.0090 | 0.0133 | 0.0198 | 0.0263 | 38% |
| Hg–Au | 3.004 | 1 | 0.0024 | 0.0054 | 0.0103 | 0.0153 | 0.0228 | 0.0304 | 36% |
| Hg–Au | 3.010 | 1 | 0.0024 | 0.0055 | 0.0104 | 0.0154 | 0.0229 | 0.0305 | 31% |
| Hg–Au | 3.017 | 1 | 0.0022 | 0.0048 | 0.0090 | 0.0134 | 0.0199 | 0.0265 | 34% |
| Hg–Au | 3.018 | 1 | 0.0024 | 0.0056 | 0.0105 | 0.0156 | 0.0233 | 0.0310 | 33% |
| Hg–Au | 3.027 | 1 | 0.0022 | 0.0049 | 0.0092 | 0.0136 | 0.0203 | 0.0270 | 33% |
| Hg–Au | 3.049 | 1 | 0.0025 | 0.0058 | 0.0110 | 0.0163 | 0.0243 | 0.0323 | 28% |
| Hg–Au | 3.067 | 1 | 0.0026 | 0.0061 | 0.0117 | 0.0174 | 0.0260 | 0.0346 | 27% |
| Hg–Au | 3.072 | 1 | 0.0026 | 0.0063 | 0.0121 | 0.0179 | 0.0268 | 0.0357 | 24% |
| Hg–Au | 3.080 | 1 | 0.0026 | 0.0062 | 0.0117 | 0.0174 | 0.0261 | 0.0347 | 24% |
| Hg–Au | 3.104 | 1 | 0.0028 | 0.0071 | 0.0136 | 0.0202 | 0.0302 | 0.0403 | 17% |
| Tl–Au | 2.903 | 1 | 0.0018 | 0.0035 | 0.0064 | 0.0094 | 0.0140 | 0.0186 | 56% |
| Tl–Au | 2.912 | 1 | 0.0019 | 0.0036 | 0.0067 | 0.0098 | 0.0147 | 0.0195 | 55% |
| Tl–Au | 2.912 | 1 | 0.0019 | 0.0037 | 0.0067 | 0.0099 | 0.0148 | 0.0197 | 52% |
| Tl–Au | 2.913 | 1 | 0.0019 | 0.0037 | 0.0068 | 0.0100 | 0.0150 | 0.0199 | 55% |
| Tl–Au | 2.919 | 1 | 0.0019 | 0.0036 | 0.0066 | 0.0098 | 0.0146 | 0.0194 | 55% |
| Tl–Au | 2.921 | 1 | 0.0019 | 0.0038 | 0.0070 | 0.0103 | 0.0153 | 0.0204 | 52% |
| Tl–Au | 2.921 | 1 | 0.0019 | 0.0037 | 0.0069 | 0.0102 | 0.0152 | 0.0202 | 52% |
| Tl–Au | 2.951 | 1 | 0.0020 | 0.0041 | 0.0076 | 0.0112 | 0.0168 | 0.0223 | 50% |
| Tl–Au | 2.999 | 1 | 0.0021 | 0.0044 | 0.0082 | 0.0121 | 0.0181 | 0.0240 | 41% |
| Tl–Au | 3.020 | 1 | 0.0022 | 0.0049 | 0.0092 | 0.0136 | 0.0203 | 0.0270 | 39% |
| Tl–Au | 3.041 | 1 | 0.0022 | 0.0047 | 0.0089 | 0.0132 | 0.0196 | 0.0261 | 35% |
| Tl–Au | 3.053 | 1 | 0.0024 | 0.0055 | 0.0104 | 0.0154 | 0.0230 | 0.0306 | 34% |
| Tl–Au | 3.055 | 1 | 0.0024 | 0.0055 | 0.0105 | 0.0156 | 0.0233 | 0.0310 | 35% |
| Tl–Au | 3.084 | 1 | 0.0025 | 0.0059 | 0.0112 | 0.0166 | 0.0248 | 0.0330 | 30% |
| Tl–Au | 3.125 | 1 | 0.0027 | 0.0065 | 0.0125 | 0.0185 | 0.0277 | 0.0369 | 25% |
| Tl–Au | 3.138 | 1 | 0.0027 | 0.0065 | 0.0125 | 0.0186 | 0.0278 | 0.0370 | 24% |
| Tl–Au | 3.146 | 1 | 0.0026 | 0.0063 | 0.0121 | 0.0180 | 0.0268 | 0.0357 | 26% |
| Tl–Au | 3.183 | 1 | 0.0028 | 0.0070 | 0.0134 | 0.0199 | 0.0298 | 0.0397 | 21% |

Where a shell is narrow, a measurement sees its thermal σ² and the static variance of its lengths added together. By kind, and split at any gap of over 0.2 Å, these are:

| Pair | Contacts in the primitive cell | Mean length (Å) | Static variance (Å²) | Thermal σ² at 20 K (Å²) | At 300 K | Range of lengths (Å) | Range of σ² at 300 K |
| --- | --- | --- | --- | --- | --- | --- | --- |
| Na–Ag | 1 | 2.948 | 0.0000 | 0.0047 | 0.0140 | 2.948 to 2.948 | 0.0140 to 0.0140 |
| Na–Au | 37 | 2.972 | 0.0105 | 0.0043 | 0.0138 | 2.838 to 3.205 | 0.0104 to 0.0197 |
| Na–Hg | 5 | 2.893 | 0.0021 | 0.0039 | 0.0108 | 2.831 to 2.948 | 0.0095 to 0.0121 |
| Na–Tl | 5 | 2.926 | 0.0029 | 0.0039 | 0.0104 | 2.858 to 2.988 | 0.0091 to 0.0116 |
| Zn–Zn from 2.90 Å | 12 | 2.927 | 0.0004 | 0.0039 | 0.0156 | 2.897 to 2.959 | 0.0148 to 0.0167 |
| Zn–Zn from 3.27 Å | 6 | 3.311 | 0.0013 | 0.0045 | 0.0209 | 3.265 to 3.353 | 0.0203 to 0.0212 |
| Zn–Ag | 4 | 2.818 | 0.0012 | 0.0033 | 0.0134 | 2.778 to 2.866 | 0.0123 to 0.0149 |
| Zn–Au | 104 | 2.725 | 0.0038 | 0.0027 | 0.0109 | 2.646 to 2.931 | 0.0082 to 0.0178 |
| Ag–Ag | 1 | 2.973 | 0.0000 | 0.0030 | 0.0141 | 2.973 to 2.973 | 0.0141 to 0.0141 |
| Ag–Au | 24 | 2.942 | 0.0079 | 0.0025 | 0.0129 | 2.798 to 3.177 | 0.0076 to 0.0244 |
| Ag–Hg | 5 | 2.913 | 0.0055 | 0.0024 | 0.0112 | 2.801 to 3.034 | 0.0078 to 0.0160 |
| Tl–Ag | 1 | 2.949 | 0.0000 | 0.0023 | 0.0111 | 2.949 to 2.949 | 0.0111 to 0.0111 |
| Au–Au | 117 | 2.924 | 0.0059 | 0.0020 | 0.0114 | 2.839 to 3.284 | 0.0079 to 0.0268 |
| Hg–Au | 26 | 2.961 | 0.0060 | 0.0022 | 0.0127 | 2.857 to 3.104 | 0.0084 to 0.0202 |
| Tl–Au | 18 | 3.011 | 0.0087 | 0.0022 | 0.0135 | 2.903 to 3.183 | 0.0094 to 0.0199 |

#### Pair distribution

Every pair within 13.5 Å adds a Gaussian of variance σ² at its distance. With ρᵢⱼ(r) the pairs of two elements per Å and per atom, each counted from both of its atoms, ρ the atoms per Å³ and w an element's weight, G(r) = Σ wᵢ·wⱼ·ρᵢⱼ(r)/(⟨w⟩²·r) − 4πr·ρ. Here ρ = 1/16.711. For X-rays w is taken as the atomic number, and for neutrons it is the natural element's scattering length in pymatgen's table. At 300 K, in 1/Å²:

| r (Å) | X-rays | neutrons |
| --- | --- | --- |
| 1.20 | −0.90 | −0.90 |
| 1.30 | −0.98 | −0.98 |
| 1.40 | −1.05 | −1.05 |
| 1.50 | −1.13 | −1.13 |
| 1.60 | −1.20 | −1.20 |
| 1.70 | −1.28 | −1.28 |
| 1.80 | −1.35 | −1.35 |
| 1.90 | −1.43 | −1.43 |
| 2.00 | −1.50 | −1.50 |
| 2.10 | −1.58 | −1.58 |
| 2.20 | −1.65 | −1.65 |
| 2.30 | −1.73 | −1.73 |
| 2.40 | −1.77 | −1.76 |
| 2.50 | −1.47 | −1.30 |
| 2.60 | −0.08 | 0.63 |
| 2.70 | 2.49 | 3.50 |
| 2.80 | 6.74 | 6.83 |
| 2.90 | 9.41 | 8.61 |
| 3.00 | 5.91 | 5.38 |
| 3.10 | 1.31 | 1.23 |
| 3.20 | −1.01 | −0.98 |
| 3.30 | −1.93 | −1.89 |
| 3.40 | −2.32 | −2.30 |
| 3.50 | −2.46 | −2.46 |
| 3.60 | −2.38 | −2.40 |
| 3.70 | −2.15 | −2.17 |
| 3.80 | −1.88 | −1.84 |
| 3.90 | −1.37 | −1.31 |
| 4.00 | −0.42 | −0.48 |
| 4.10 | 0.25 | 0.04 |
| 4.20 | −0.19 | −0.44 |
| 4.30 | −1.25 | −1.43 |
| 4.40 | −1.88 | −2.04 |
| 4.50 | −1.99 | −2.16 |
| 4.60 | −1.78 | −1.85 |
| 4.70 | −0.98 | −0.71 |
| 4.80 | 0.91 | 1.58 |
| 4.90 | 3.85 | 4.56 |
| 5.00 | 6.05 | 6.27 |
| 5.10 | 5.33 | 5.02 |
| 5.20 | 2.49 | 1.99 |
| 5.30 | −0.04 | −0.55 |
| 5.40 | −1.41 | −1.78 |
| 5.50 | −1.98 | −2.02 |
| 5.60 | −1.75 | −1.44 |
| 5.70 | −0.68 | −0.28 |
| 5.80 | 0.28 | 0.47 |
| 5.90 | 0.15 | 0.07 |
| 6.00 | −0.65 | −0.81 |
| 6.10 | −1.32 | −1.38 |
| 6.20 | −1.64 | −1.57 |
| 6.30 | −1.21 | −1.09 |
| 6.40 | 0.34 | 0.39 |
| 6.50 | 1.83 | 1.77 |
| 6.60 | 1.44 | 1.34 |
| 6.70 | −0.59 | −0.61 |
| 6.80 | −2.26 | −2.21 |
| 6.90 | −2.54 | −2.51 |
| 7.00 | −2.02 | −2.00 |
| 7.10 | −1.43 | −1.44 |
| 7.20 | −0.82 | −0.84 |
| 7.30 | 0.06 | 0.09 |
| 7.40 | 1.09 | 1.28 |
| 7.50 | 2.38 | 2.77 |
| 7.60 | 4.29 | 4.68 |
| 7.70 | 5.60 | 5.64 |
| 7.80 | 4.16 | 3.86 |
| 7.90 | 0.55 | 0.22 |
| 8.00 | −2.37 | −2.55 |

#### Kinetic energies and isotopes

An atom's kinetic energy K is half of its share of every mode's energy, and its mean force constant is its mass times its mean square angular frequency. K exceeds the classical 3kT/2 by an amount that, when hot, goes as the force constant over the mass, so among one element's sites the stiffest draws the heavy isotopes most. Modes too soft to count elsewhere are given their classical energy here. For a nominal isotope one unit heavier than the element's mean mass m, whether or not it has one, ln β = (K/kT − 3/2)/(m + 1), to first order in the mass. For the first site below at 300 K that is (42.666/25.852 − 1.5)/(22.99 + 1) = 6.27×10⁻³. Between two phases at equilibrium the difference of their 1000 ln β is the vibrational part of the fractionation, per thousand. In the heaviest elements the nucleus's size matters more.

| Element | Atoms | Nearest neighbour (Å) | K at 20 K (meV) | K at 300 K | K at 600 K | Force constant (N/m) | 1000 ln β at 300 K | At 600 K |
| --- | --- | --- | --- | --- | --- | --- | --- | --- |
| Na | 1 | 2.849 | 21.198 | 42.666 | 79.531 | 72 | 6.27 | 1.59 |
| Na | 1 | 2.831 | 21.537 | 42.774 | 79.587 | 74 | 6.44 | 1.64 |
| Na | 1 | 2.863 | 21.027 | 42.606 | 79.500 | 71 | 6.17 | 1.57 |
| Na | 1 | 2.838 | 21.369 | 42.717 | 79.557 | 73 | 6.35 | 1.61 |
| Zn | 1 | 2.664 | 13.502 | 40.431 | 78.389 | 87 | 0.96 | 0.24 |
| Zn | 1 | 2.659 | 13.471 | 40.432 | 78.390 | 87 | 0.96 | 0.24 |
| Zn | 1 | 2.662 | 13.282 | 40.386 | 78.366 | 84 | 0.94 | 0.24 |
| Zn | 1 | 2.670 | 13.542 | 40.444 | 78.395 | 87 | 0.97 | 0.24 |
| Zn | 1 | 2.660 | 13.492 | 40.434 | 78.390 | 87 | 0.96 | 0.24 |
| Zn | 1 | 2.676 | 13.344 | 40.398 | 78.372 | 85 | 0.94 | 0.24 |
| Zn | 1 | 2.688 | 12.956 | 40.302 | 78.323 | 80 | 0.89 | 0.22 |
| Zn | 1 | 2.646 | 13.748 | 40.503 | 78.425 | 90 | 1.01 | 0.25 |
| Zn | 1 | 2.679 | 13.400 | 40.404 | 78.375 | 85 | 0.95 | 0.24 |
| Zn | 1 | 2.667 | 13.366 | 40.406 | 78.376 | 85 | 0.95 | 0.24 |
| Zn | 1 | 2.688 | 13.061 | 40.324 | 78.334 | 81 | 0.90 | 0.23 |
| Zn | 1 | 2.685 | 13.374 | 40.399 | 78.373 | 85 | 0.94 | 0.24 |
| Ag | 1 | 2.778 | 9.600 | 39.642 | 77.990 | 74 | 0.31 | 0.08 |
| Ag | 1 | 2.798 | 10.384 | 39.775 | 78.057 | 86 | 0.35 | 0.09 |
| Ag | 1 | 2.801 | 9.978 | 39.704 | 78.021 | 80 | 0.33 | 0.08 |
| Au | 1 | 2.721 | 7.395 | 39.310 | 77.823 | 83 | 0.10 | 0.03 |
| Au | 1 | 2.684 | 7.091 | 39.269 | 77.803 | 77 | 0.10 | 0.02 |
| Au | 1 | 2.659 | 8.320 | 39.459 | 77.898 | 107 | 0.13 | 0.03 |
| Au | 1 | 2.681 | 8.219 | 39.438 | 77.887 | 104 | 0.13 | 0.03 |
| Au | 1 | 2.685 | 7.848 | 39.373 | 77.855 | 93 | 0.12 | 0.03 |
| Au | 1 | 2.686 | 7.921 | 39.388 | 77.862 | 96 | 0.12 | 0.03 |
| Au | 1 | 2.798 | 7.798 | 39.365 | 77.851 | 92 | 0.11 | 0.03 |
| Au | 1 | 2.672 | 8.264 | 39.447 | 77.892 | 105 | 0.13 | 0.03 |
| Au | 1 | 2.670 | 8.294 | 39.449 | 77.893 | 105 | 0.13 | 0.03 |
| Au | 1 | 2.688 | 7.708 | 39.355 | 77.846 | 91 | 0.11 | 0.03 |
| Au | 1 | 2.683 | 7.808 | 39.370 | 77.853 | 93 | 0.12 | 0.03 |
| Au | 1 | 2.679 | 7.689 | 39.355 | 77.846 | 91 | 0.11 | 0.03 |
| Au | 1 | 2.716 | 7.301 | 39.292 | 77.814 | 81 | 0.10 | 0.03 |
| Au | 1 | 2.720 | 7.348 | 39.303 | 77.820 | 82 | 0.10 | 0.03 |
| Au | 1 | 2.676 | 8.126 | 39.425 | 77.881 | 102 | 0.13 | 0.03 |
| Au | 1 | 2.672 | 8.301 | 39.450 | 77.894 | 106 | 0.13 | 0.03 |
| Au | 1 | 2.689 | 7.846 | 39.374 | 77.855 | 94 | 0.12 | 0.03 |
| Au | 1 | 2.672 | 7.749 | 39.363 | 77.850 | 92 | 0.11 | 0.03 |
| Au | 1 | 2.707 | 7.049 | 39.259 | 77.798 | 76 | 0.09 | 0.02 |
| Au | 1 | 2.699 | 7.275 | 39.298 | 77.817 | 82 | 0.10 | 0.03 |
| Au | 1 | 2.674 | 8.043 | 39.412 | 77.874 | 99 | 0.12 | 0.03 |
| Au | 1 | 2.695 | 8.349 | 39.462 | 77.900 | 107 | 0.13 | 0.03 |
| Au | 1 | 2.646 | 7.714 | 39.359 | 77.848 | 91 | 0.11 | 0.03 |
| Au | 1 | 2.679 | 7.946 | 39.389 | 77.863 | 96 | 0.12 | 0.03 |
| Au | 1 | 2.660 | 7.142 | 39.288 | 77.812 | 80 | 0.10 | 0.03 |
| Au | 1 | 2.691 | 7.263 | 39.297 | 77.817 | 81 | 0.10 | 0.03 |
| Au | 1 | 2.668 | 7.974 | 39.402 | 77.870 | 98 | 0.12 | 0.03 |
| Au | 1 | 2.681 | 8.209 | 39.434 | 77.885 | 103 | 0.13 | 0.03 |
| Au | 1 | 2.688 | 8.002 | 39.397 | 77.867 | 97 | 0.12 | 0.03 |
| Au | 1 | 2.731 | 7.432 | 39.314 | 77.825 | 84 | 0.10 | 0.03 |
| Au | 1 | 2.688 | 7.086 | 39.268 | 77.802 | 77 | 0.10 | 0.02 |
| Au | 1 | 2.690 | 7.014 | 39.260 | 77.798 | 76 | 0.09 | 0.02 |
| Au | 1 | 2.674 | 7.940 | 39.394 | 77.866 | 97 | 0.12 | 0.03 |
| Au | 1 | 2.664 | 7.973 | 39.402 | 77.869 | 98 | 0.12 | 0.03 |
| Au | 1 | 2.667 | 7.902 | 39.385 | 77.861 | 95 | 0.12 | 0.03 |
| Au | 1 | 2.697 | 7.949 | 39.389 | 77.863 | 96 | 0.12 | 0.03 |
| Hg | 1 | 2.848 | 7.473 | 39.322 | 77.829 | 87 | 0.10 | 0.03 |
| Hg | 1 | 2.801 | 7.376 | 39.307 | 77.821 | 85 | 0.10 | 0.03 |
| Hg | 1 | 2.831 | 7.696 | 39.354 | 77.845 | 92 | 0.11 | 0.03 |
| Tl | 1 | 2.858 | 7.096 | 39.275 | 77.806 | 81 | 0.09 | 0.02 |
| Tl | 1 | 2.863 | 7.326 | 39.305 | 77.821 | 86 | 0.10 | 0.02 |

### Ordering F3-298

The phonons are the learned potential's, from a supercell of 2700 atoms and a mesh of 6×6×6 wave vectors. Distances are those of its static structure, with no thermal expansion.

#### Near contacts

Each row is a set of contacts that symmetry makes equal, in the first shell of its two elements. Two elements are listed if their shortest distance is within 1.25 times the larger of their nearest-neighbour distances. A shell ends at the widest gap in their distances that begins within 1.35 times the shortest. σ² is in Å². The last column is the share of the two atoms' separate motion at 300 K that their moving together removes.

| Pair | Length (Å) | In the primitive cell | σ² at 20 K | σ² at 100 K | σ² at 200 K | σ² at 300 K | σ² at 450 K | σ² at 600 K | Correlation |
| --- | --- | --- | --- | --- | --- | --- | --- | --- | --- |
| Na–Na | 2.787 | 1 | 0.0065 | 0.0075 | 0.0107 | 0.0147 | 0.0211 | 0.0277 | 44% |
| Na–Na | 2.860 | 1 | 0.0065 | 0.0078 | 0.0113 | 0.0156 | 0.0225 | 0.0295 | 39% |
| Na–Ag | 2.925 | 1 | 0.0047 | 0.0062 | 0.0097 | 0.0137 | 0.0200 | 0.0264 | 40% |
| Na–Ag | 3.011 | 1 | 0.0049 | 0.0068 | 0.0110 | 0.0156 | 0.0228 | 0.0301 | 35% |
| Na–Au | 2.811 | 1 | 0.0039 | 0.0048 | 0.0072 | 0.0100 | 0.0145 | 0.0191 | 58% |
| Na–Au | 2.876 | 1 | 0.0041 | 0.0053 | 0.0081 | 0.0114 | 0.0166 | 0.0219 | 47% |
| Na–Au | 2.876 | 1 | 0.0041 | 0.0053 | 0.0082 | 0.0116 | 0.0169 | 0.0222 | 48% |
| Na–Au | 2.880 | 1 | 0.0042 | 0.0054 | 0.0083 | 0.0117 | 0.0171 | 0.0225 | 49% |
| Na–Au | 2.880 | 1 | 0.0042 | 0.0054 | 0.0083 | 0.0116 | 0.0169 | 0.0223 | 47% |
| Na–Au | 2.890 | 1 | 0.0040 | 0.0054 | 0.0084 | 0.0118 | 0.0171 | 0.0226 | 45% |
| Na–Au | 2.897 | 1 | 0.0041 | 0.0054 | 0.0083 | 0.0117 | 0.0171 | 0.0225 | 46% |
| Na–Au | 2.897 | 1 | 0.0042 | 0.0055 | 0.0085 | 0.0120 | 0.0175 | 0.0230 | 46% |
| Na–Au | 2.898 | 1 | 0.0043 | 0.0056 | 0.0087 | 0.0123 | 0.0179 | 0.0236 | 46% |
| Na–Au | 2.906 | 1 | 0.0043 | 0.0056 | 0.0087 | 0.0123 | 0.0180 | 0.0237 | 45% |
| Na–Au | 2.907 | 1 | 0.0042 | 0.0056 | 0.0087 | 0.0122 | 0.0178 | 0.0235 | 46% |
| Na–Au | 2.908 | 1 | 0.0044 | 0.0058 | 0.0090 | 0.0128 | 0.0186 | 0.0246 | 47% |
| Na–Au | 2.912 | 1 | 0.0043 | 0.0057 | 0.0089 | 0.0126 | 0.0184 | 0.0243 | 44% |
| Na–Au | 2.916 | 1 | 0.0041 | 0.0056 | 0.0089 | 0.0126 | 0.0184 | 0.0242 | 43% |
| Na–Au | 2.920 | 1 | 0.0045 | 0.0058 | 0.0091 | 0.0129 | 0.0189 | 0.0249 | 45% |
| Na–Au | 2.938 | 1 | 0.0045 | 0.0060 | 0.0095 | 0.0135 | 0.0197 | 0.0260 | 41% |
| Na–Au | 2.939 | 1 | 0.0045 | 0.0060 | 0.0095 | 0.0135 | 0.0197 | 0.0260 | 43% |
| Na–Au | 2.947 | 1 | 0.0043 | 0.0058 | 0.0092 | 0.0130 | 0.0190 | 0.0250 | 40% |
| Na–Au | 2.948 | 1 | 0.0042 | 0.0059 | 0.0094 | 0.0133 | 0.0194 | 0.0256 | 43% |
| Na–Au | 2.977 | 1 | 0.0046 | 0.0063 | 0.0101 | 0.0144 | 0.0211 | 0.0278 | 38% |
| Na–Au | 2.990 | 1 | 0.0047 | 0.0064 | 0.0103 | 0.0147 | 0.0215 | 0.0284 | 35% |
| Na–Au | 3.006 | 1 | 0.0044 | 0.0064 | 0.0103 | 0.0146 | 0.0214 | 0.0283 | 41% |
| Na–Au | 3.013 | 1 | 0.0044 | 0.0064 | 0.0104 | 0.0148 | 0.0217 | 0.0287 | 34% |
| Na–Au | 3.039 | 1 | 0.0046 | 0.0067 | 0.0110 | 0.0157 | 0.0230 | 0.0304 | 34% |
| Na–Au | 3.039 | 1 | 0.0047 | 0.0067 | 0.0110 | 0.0157 | 0.0230 | 0.0304 | 35% |
| Na–Au | 3.056 | 1 | 0.0046 | 0.0068 | 0.0110 | 0.0158 | 0.0232 | 0.0306 | 31% |
| Na–Au | 3.077 | 1 | 0.0048 | 0.0071 | 0.0118 | 0.0169 | 0.0248 | 0.0328 | 32% |
| Na–Au | 3.087 | 1 | 0.0049 | 0.0071 | 0.0116 | 0.0167 | 0.0245 | 0.0324 | 30% |
| Na–Au | 3.091 | 1 | 0.0047 | 0.0071 | 0.0118 | 0.0169 | 0.0248 | 0.0328 | 30% |
| Na–Au | 3.102 | 1 | 0.0047 | 0.0073 | 0.0120 | 0.0173 | 0.0254 | 0.0336 | 33% |
| Na–Au | 3.118 | 1 | 0.0048 | 0.0073 | 0.0122 | 0.0175 | 0.0257 | 0.0340 | 27% |
| Na–Au | 3.128 | 1 | 0.0049 | 0.0076 | 0.0128 | 0.0184 | 0.0270 | 0.0358 | 29% |
| Na–Au | 3.132 | 1 | 0.0051 | 0.0078 | 0.0130 | 0.0188 | 0.0277 | 0.0366 | 26% |
| Na–Au | 3.161 | 1 | 0.0049 | 0.0074 | 0.0124 | 0.0178 | 0.0262 | 0.0347 | 25% |
| Na–Au | 3.167 | 1 | 0.0051 | 0.0079 | 0.0133 | 0.0192 | 0.0283 | 0.0375 | 26% |
| Na–Au | 3.183 | 1 | 0.0051 | 0.0081 | 0.0137 | 0.0198 | 0.0291 | 0.0386 | 23% |
| Na–Hg | 2.911 | 1 | 0.0042 | 0.0054 | 0.0082 | 0.0116 | 0.0169 | 0.0222 | 50% |
| Na–Hg | 2.922 | 1 | 0.0043 | 0.0056 | 0.0087 | 0.0123 | 0.0179 | 0.0236 | 52% |
| Na–Hg | 2.964 | 1 | 0.0043 | 0.0058 | 0.0092 | 0.0130 | 0.0190 | 0.0251 | 47% |
| Na–Tl | 2.847 | 1 | 0.0036 | 0.0044 | 0.0064 | 0.0089 | 0.0128 | 0.0168 | 60% |
| Na–Tl | 2.927 | 1 | 0.0038 | 0.0049 | 0.0074 | 0.0104 | 0.0150 | 0.0197 | 52% |
| Na–Tl | 2.943 | 1 | 0.0038 | 0.0050 | 0.0077 | 0.0108 | 0.0157 | 0.0207 | 53% |
| Zn–Zn | 2.891 | 1 | 0.0038 | 0.0059 | 0.0101 | 0.0146 | 0.0215 | 0.0286 | 29% |
| Zn–Zn | 2.893 | 1 | 0.0039 | 0.0061 | 0.0106 | 0.0153 | 0.0227 | 0.0301 | 28% |
| Zn–Zn | 2.895 | 1 | 0.0038 | 0.0059 | 0.0102 | 0.0148 | 0.0219 | 0.0290 | 28% |
| Zn–Zn | 2.896 | 1 | 0.0038 | 0.0059 | 0.0102 | 0.0148 | 0.0219 | 0.0290 | 28% |
| Zn–Zn | 2.897 | 1 | 0.0038 | 0.0059 | 0.0100 | 0.0146 | 0.0215 | 0.0285 | 29% |
| Zn–Zn | 2.899 | 1 | 0.0039 | 0.0061 | 0.0105 | 0.0152 | 0.0224 | 0.0297 | 28% |
| Zn–Zn | 2.918 | 1 | 0.0039 | 0.0060 | 0.0104 | 0.0150 | 0.0222 | 0.0295 | 28% |
| Zn–Zn | 2.919 | 1 | 0.0038 | 0.0059 | 0.0102 | 0.0148 | 0.0218 | 0.0289 | 28% |
| Zn–Zn | 2.921 | 1 | 0.0039 | 0.0062 | 0.0107 | 0.0156 | 0.0230 | 0.0305 | 27% |
| Zn–Zn | 2.924 | 1 | 0.0038 | 0.0060 | 0.0103 | 0.0150 | 0.0221 | 0.0294 | 27% |
| Zn–Zn | 2.954 | 1 | 0.0038 | 0.0061 | 0.0105 | 0.0152 | 0.0225 | 0.0298 | 25% |
| Zn–Zn | 2.956 | 1 | 0.0039 | 0.0063 | 0.0109 | 0.0159 | 0.0235 | 0.0312 | 25% |
| Zn–Zn | 3.304 | 1 | 0.0043 | 0.0076 | 0.0135 | 0.0198 | 0.0293 | 0.0389 | 14% |
| Zn–Zn | 3.305 | 1 | 0.0045 | 0.0079 | 0.0141 | 0.0206 | 0.0305 | 0.0406 | 12% |
| Zn–Zn | 3.319 | 1 | 0.0044 | 0.0076 | 0.0135 | 0.0198 | 0.0294 | 0.0390 | 13% |
| Zn–Zn | 3.326 | 1 | 0.0044 | 0.0077 | 0.0136 | 0.0199 | 0.0296 | 0.0393 | 13% |
| Zn–Zn | 3.348 | 1 | 0.0045 | 0.0078 | 0.0140 | 0.0205 | 0.0304 | 0.0403 | 12% |
| Zn–Zn | 3.387 | 1 | 0.0044 | 0.0077 | 0.0137 | 0.0200 | 0.0297 | 0.0394 | 11% |
| Zn–Ag | 2.781 | 1 | 0.0032 | 0.0049 | 0.0084 | 0.0122 | 0.0181 | 0.0240 | 43% |
| Zn–Ag | 2.803 | 1 | 0.0033 | 0.0051 | 0.0088 | 0.0128 | 0.0189 | 0.0250 | 43% |
| Zn–Ag | 2.811 | 1 | 0.0033 | 0.0053 | 0.0092 | 0.0133 | 0.0197 | 0.0262 | 40% |
| Zn–Ag | 2.826 | 1 | 0.0033 | 0.0053 | 0.0092 | 0.0135 | 0.0199 | 0.0264 | 36% |
| Zn–Au | 2.653 | 1 | 0.0023 | 0.0034 | 0.0057 | 0.0081 | 0.0120 | 0.0159 | 58% |
| Zn–Au | 2.663 | 1 | 0.0024 | 0.0036 | 0.0060 | 0.0087 | 0.0128 | 0.0169 | 58% |
| Zn–Au | 2.665 | 1 | 0.0024 | 0.0036 | 0.0062 | 0.0089 | 0.0132 | 0.0174 | 58% |
| Zn–Au | 2.666 | 1 | 0.0024 | 0.0035 | 0.0059 | 0.0086 | 0.0127 | 0.0168 | 58% |
| Zn–Au | 2.667 | 1 | 0.0025 | 0.0036 | 0.0060 | 0.0087 | 0.0128 | 0.0170 | 56% |
| Zn–Au | 2.670 | 1 | 0.0025 | 0.0036 | 0.0061 | 0.0089 | 0.0131 | 0.0174 | 57% |
| Zn–Au | 2.671 | 1 | 0.0025 | 0.0038 | 0.0064 | 0.0093 | 0.0137 | 0.0182 | 59% |
| Zn–Au | 2.672 | 1 | 0.0024 | 0.0037 | 0.0062 | 0.0090 | 0.0133 | 0.0176 | 56% |
| Zn–Au | 2.672 | 1 | 0.0024 | 0.0036 | 0.0061 | 0.0089 | 0.0131 | 0.0173 | 56% |
| Zn–Au | 2.673 | 1 | 0.0025 | 0.0037 | 0.0062 | 0.0090 | 0.0133 | 0.0176 | 56% |
| Zn–Au | 2.673 | 1 | 0.0025 | 0.0038 | 0.0064 | 0.0093 | 0.0138 | 0.0182 | 57% |
| Zn–Au | 2.675 | 1 | 0.0025 | 0.0037 | 0.0063 | 0.0092 | 0.0135 | 0.0179 | 55% |
| Zn–Au | 2.677 | 1 | 0.0025 | 0.0038 | 0.0065 | 0.0095 | 0.0140 | 0.0185 | 60% |
| Zn–Au | 2.677 | 1 | 0.0025 | 0.0037 | 0.0063 | 0.0091 | 0.0134 | 0.0178 | 57% |
| Zn–Au | 2.679 | 1 | 0.0025 | 0.0037 | 0.0063 | 0.0091 | 0.0135 | 0.0178 | 55% |
| Zn–Au | 2.679 | 1 | 0.0025 | 0.0038 | 0.0066 | 0.0095 | 0.0140 | 0.0186 | 55% |
| Zn–Au | 2.679 | 1 | 0.0025 | 0.0037 | 0.0063 | 0.0091 | 0.0135 | 0.0179 | 54% |
| Zn–Au | 2.680 | 1 | 0.0025 | 0.0037 | 0.0063 | 0.0091 | 0.0134 | 0.0177 | 53% |
| Zn–Au | 2.682 | 1 | 0.0025 | 0.0037 | 0.0062 | 0.0090 | 0.0133 | 0.0177 | 53% |
| Zn–Au | 2.682 | 1 | 0.0025 | 0.0039 | 0.0066 | 0.0095 | 0.0141 | 0.0187 | 56% |
| Zn–Au | 2.682 | 1 | 0.0025 | 0.0038 | 0.0064 | 0.0093 | 0.0137 | 0.0181 | 53% |
| Zn–Au | 2.682 | 1 | 0.0025 | 0.0038 | 0.0064 | 0.0092 | 0.0136 | 0.0181 | 55% |
| Zn–Au | 2.683 | 1 | 0.0025 | 0.0037 | 0.0063 | 0.0092 | 0.0136 | 0.0180 | 53% |
| Zn–Au | 2.683 | 1 | 0.0025 | 0.0038 | 0.0065 | 0.0095 | 0.0140 | 0.0185 | 55% |
| Zn–Au | 2.683 | 1 | 0.0025 | 0.0038 | 0.0064 | 0.0093 | 0.0137 | 0.0182 | 54% |
| Zn–Au | 2.684 | 1 | 0.0026 | 0.0038 | 0.0065 | 0.0095 | 0.0140 | 0.0185 | 56% |
| Zn–Au | 2.684 | 1 | 0.0025 | 0.0038 | 0.0065 | 0.0094 | 0.0138 | 0.0183 | 54% |
| Zn–Au | 2.684 | 1 | 0.0025 | 0.0038 | 0.0065 | 0.0094 | 0.0138 | 0.0183 | 54% |
| Zn–Au | 2.685 | 1 | 0.0025 | 0.0038 | 0.0065 | 0.0094 | 0.0139 | 0.0185 | 57% |
| Zn–Au | 2.685 | 1 | 0.0025 | 0.0039 | 0.0067 | 0.0098 | 0.0144 | 0.0191 | 54% |
| Zn–Au | 2.686 | 1 | 0.0025 | 0.0038 | 0.0065 | 0.0094 | 0.0139 | 0.0185 | 53% |
| Zn–Au | 2.688 | 1 | 0.0025 | 0.0038 | 0.0064 | 0.0093 | 0.0137 | 0.0182 | 53% |
| Zn–Au | 2.689 | 1 | 0.0026 | 0.0039 | 0.0066 | 0.0096 | 0.0142 | 0.0188 | 54% |
| Zn–Au | 2.689 | 1 | 0.0025 | 0.0037 | 0.0063 | 0.0091 | 0.0135 | 0.0179 | 52% |
| Zn–Au | 2.689 | 1 | 0.0025 | 0.0039 | 0.0066 | 0.0095 | 0.0141 | 0.0187 | 53% |
| Zn–Au | 2.689 | 1 | 0.0025 | 0.0038 | 0.0064 | 0.0093 | 0.0137 | 0.0181 | 53% |
| Zn–Au | 2.690 | 1 | 0.0026 | 0.0039 | 0.0067 | 0.0097 | 0.0143 | 0.0190 | 56% |
| Zn–Au | 2.690 | 1 | 0.0025 | 0.0039 | 0.0067 | 0.0097 | 0.0143 | 0.0190 | 54% |
| Zn–Au | 2.691 | 1 | 0.0025 | 0.0038 | 0.0065 | 0.0095 | 0.0140 | 0.0185 | 53% |
| Zn–Au | 2.692 | 1 | 0.0026 | 0.0038 | 0.0065 | 0.0094 | 0.0138 | 0.0183 | 54% |
| Zn–Au | 2.694 | 1 | 0.0026 | 0.0041 | 0.0071 | 0.0103 | 0.0152 | 0.0202 | 57% |
| Zn–Au | 2.694 | 1 | 0.0025 | 0.0039 | 0.0066 | 0.0096 | 0.0141 | 0.0187 | 54% |
| Zn–Au | 2.696 | 1 | 0.0026 | 0.0040 | 0.0069 | 0.0100 | 0.0147 | 0.0195 | 56% |
| Zn–Au | 2.697 | 1 | 0.0026 | 0.0038 | 0.0065 | 0.0095 | 0.0140 | 0.0185 | 51% |
| Zn–Au | 2.698 | 1 | 0.0026 | 0.0040 | 0.0068 | 0.0099 | 0.0146 | 0.0193 | 52% |
| Zn–Au | 2.698 | 1 | 0.0026 | 0.0039 | 0.0067 | 0.0097 | 0.0143 | 0.0190 | 51% |
| Zn–Au | 2.699 | 1 | 0.0026 | 0.0039 | 0.0067 | 0.0097 | 0.0143 | 0.0190 | 52% |
| Zn–Au | 2.700 | 1 | 0.0026 | 0.0040 | 0.0068 | 0.0098 | 0.0145 | 0.0193 | 52% |
| Zn–Au | 2.701 | 1 | 0.0026 | 0.0040 | 0.0068 | 0.0098 | 0.0145 | 0.0193 | 53% |
| Zn–Au | 2.702 | 1 | 0.0026 | 0.0040 | 0.0068 | 0.0099 | 0.0146 | 0.0193 | 53% |
| Zn–Au | 2.702 | 1 | 0.0026 | 0.0039 | 0.0067 | 0.0097 | 0.0144 | 0.0191 | 51% |
| Zn–Au | 2.705 | 1 | 0.0026 | 0.0040 | 0.0069 | 0.0100 | 0.0148 | 0.0196 | 51% |
| Zn–Au | 2.705 | 1 | 0.0026 | 0.0040 | 0.0068 | 0.0098 | 0.0145 | 0.0193 | 52% |
| Zn–Au | 2.705 | 1 | 0.0026 | 0.0040 | 0.0068 | 0.0099 | 0.0147 | 0.0195 | 51% |
| Zn–Au | 2.707 | 1 | 0.0026 | 0.0041 | 0.0070 | 0.0102 | 0.0150 | 0.0199 | 53% |
| Zn–Au | 2.708 | 1 | 0.0026 | 0.0040 | 0.0069 | 0.0101 | 0.0149 | 0.0197 | 52% |
| Zn–Au | 2.710 | 1 | 0.0026 | 0.0041 | 0.0070 | 0.0102 | 0.0151 | 0.0200 | 51% |
| Zn–Au | 2.714 | 1 | 0.0026 | 0.0040 | 0.0069 | 0.0099 | 0.0147 | 0.0195 | 51% |
| Zn–Au | 2.714 | 1 | 0.0027 | 0.0042 | 0.0073 | 0.0106 | 0.0157 | 0.0208 | 51% |
| Zn–Au | 2.714 | 1 | 0.0027 | 0.0041 | 0.0071 | 0.0103 | 0.0153 | 0.0202 | 51% |
| Zn–Au | 2.715 | 1 | 0.0027 | 0.0042 | 0.0072 | 0.0105 | 0.0156 | 0.0207 | 48% |
| Zn–Au | 2.716 | 1 | 0.0027 | 0.0041 | 0.0072 | 0.0104 | 0.0154 | 0.0204 | 51% |
| Zn–Au | 2.717 | 1 | 0.0027 | 0.0042 | 0.0073 | 0.0106 | 0.0157 | 0.0209 | 50% |
| Zn–Au | 2.718 | 1 | 0.0027 | 0.0043 | 0.0075 | 0.0109 | 0.0161 | 0.0213 | 54% |
| Zn–Au | 2.719 | 1 | 0.0027 | 0.0041 | 0.0072 | 0.0104 | 0.0154 | 0.0204 | 50% |
| Zn–Au | 2.720 | 1 | 0.0027 | 0.0044 | 0.0076 | 0.0111 | 0.0164 | 0.0217 | 51% |
| Zn–Au | 2.721 | 1 | 0.0027 | 0.0041 | 0.0072 | 0.0104 | 0.0154 | 0.0204 | 50% |
| Zn–Au | 2.721 | 1 | 0.0027 | 0.0042 | 0.0073 | 0.0106 | 0.0157 | 0.0208 | 50% |
| Zn–Au | 2.723 | 1 | 0.0028 | 0.0044 | 0.0077 | 0.0111 | 0.0165 | 0.0219 | 52% |
| Zn–Au | 2.723 | 1 | 0.0027 | 0.0042 | 0.0072 | 0.0105 | 0.0155 | 0.0206 | 48% |
| Zn–Au | 2.728 | 1 | 0.0028 | 0.0045 | 0.0078 | 0.0114 | 0.0168 | 0.0223 | 52% |
| Zn–Au | 2.730 | 1 | 0.0027 | 0.0043 | 0.0075 | 0.0110 | 0.0162 | 0.0215 | 49% |
| Zn–Au | 2.730 | 1 | 0.0028 | 0.0045 | 0.0079 | 0.0115 | 0.0170 | 0.0226 | 48% |
| Zn–Au | 2.731 | 1 | 0.0027 | 0.0043 | 0.0075 | 0.0109 | 0.0162 | 0.0215 | 48% |
| Zn–Au | 2.734 | 1 | 0.0027 | 0.0043 | 0.0074 | 0.0108 | 0.0160 | 0.0212 | 47% |
| Zn–Au | 2.734 | 1 | 0.0027 | 0.0044 | 0.0076 | 0.0111 | 0.0164 | 0.0218 | 47% |
| Zn–Au | 2.735 | 1 | 0.0027 | 0.0044 | 0.0077 | 0.0111 | 0.0165 | 0.0219 | 47% |
| Zn–Au | 2.736 | 1 | 0.0028 | 0.0045 | 0.0078 | 0.0114 | 0.0168 | 0.0223 | 46% |
| Zn–Au | 2.742 | 1 | 0.0028 | 0.0046 | 0.0081 | 0.0119 | 0.0176 | 0.0234 | 48% |
| Zn–Au | 2.743 | 1 | 0.0028 | 0.0046 | 0.0081 | 0.0118 | 0.0175 | 0.0232 | 46% |
| Zn–Au | 2.743 | 1 | 0.0028 | 0.0046 | 0.0081 | 0.0118 | 0.0175 | 0.0232 | 48% |
| Zn–Au | 2.744 | 1 | 0.0028 | 0.0045 | 0.0079 | 0.0115 | 0.0170 | 0.0225 | 47% |
| Zn–Au | 2.744 | 1 | 0.0028 | 0.0046 | 0.0081 | 0.0118 | 0.0174 | 0.0231 | 47% |
| Zn–Au | 2.750 | 1 | 0.0028 | 0.0046 | 0.0080 | 0.0117 | 0.0174 | 0.0230 | 47% |
| Zn–Au | 2.755 | 1 | 0.0029 | 0.0048 | 0.0084 | 0.0123 | 0.0182 | 0.0241 | 42% |
| Zn–Au | 2.756 | 1 | 0.0029 | 0.0048 | 0.0084 | 0.0123 | 0.0182 | 0.0242 | 45% |
| Zn–Au | 2.769 | 1 | 0.0028 | 0.0047 | 0.0083 | 0.0121 | 0.0179 | 0.0238 | 41% |
| Zn–Au | 2.772 | 1 | 0.0029 | 0.0049 | 0.0086 | 0.0126 | 0.0186 | 0.0247 | 42% |
| Zn–Au | 2.779 | 1 | 0.0030 | 0.0051 | 0.0090 | 0.0132 | 0.0195 | 0.0259 | 40% |
| Zn–Au | 2.783 | 1 | 0.0030 | 0.0051 | 0.0091 | 0.0133 | 0.0198 | 0.0263 | 40% |
| Zn–Au | 2.792 | 1 | 0.0030 | 0.0052 | 0.0092 | 0.0135 | 0.0200 | 0.0265 | 38% |
| Zn–Au | 2.797 | 1 | 0.0030 | 0.0053 | 0.0094 | 0.0138 | 0.0205 | 0.0272 | 37% |
| Zn–Au | 2.801 | 1 | 0.0029 | 0.0051 | 0.0090 | 0.0131 | 0.0195 | 0.0258 | 36% |
| Zn–Au | 2.809 | 1 | 0.0030 | 0.0053 | 0.0094 | 0.0138 | 0.0204 | 0.0271 | 35% |
| Zn–Au | 2.810 | 1 | 0.0030 | 0.0053 | 0.0095 | 0.0139 | 0.0206 | 0.0273 | 33% |
| Zn–Au | 2.817 | 1 | 0.0030 | 0.0053 | 0.0096 | 0.0140 | 0.0208 | 0.0276 | 32% |
| Zn–Au | 2.845 | 1 | 0.0031 | 0.0054 | 0.0098 | 0.0143 | 0.0212 | 0.0282 | 29% |
| Zn–Au | 2.858 | 1 | 0.0032 | 0.0059 | 0.0107 | 0.0157 | 0.0233 | 0.0309 | 29% |
| Zn–Au | 2.861 | 1 | 0.0031 | 0.0058 | 0.0104 | 0.0153 | 0.0227 | 0.0302 | 27% |
| Zn–Au | 2.862 | 1 | 0.0031 | 0.0058 | 0.0106 | 0.0155 | 0.0230 | 0.0306 | 27% |
| Zn–Au | 2.874 | 1 | 0.0032 | 0.0060 | 0.0109 | 0.0160 | 0.0238 | 0.0316 | 25% |
| Zn–Au | 2.874 | 1 | 0.0032 | 0.0060 | 0.0108 | 0.0159 | 0.0236 | 0.0314 | 24% |
| Zn–Au | 2.875 | 1 | 0.0032 | 0.0060 | 0.0109 | 0.0161 | 0.0239 | 0.0317 | 25% |
| Zn–Au | 2.884 | 1 | 0.0033 | 0.0062 | 0.0113 | 0.0166 | 0.0247 | 0.0329 | 24% |
| Ag–Ag | 3.050 | 1 | 0.0034 | 0.0065 | 0.0119 | 0.0175 | 0.0260 | 0.0346 | 25% |
| Ag–Au | 2.842 | 1 | 0.0021 | 0.0035 | 0.0062 | 0.0091 | 0.0135 | 0.0179 | 57% |
| Ag–Au | 2.844 | 1 | 0.0022 | 0.0035 | 0.0063 | 0.0092 | 0.0136 | 0.0181 | 58% |
| Ag–Au | 2.851 | 1 | 0.0022 | 0.0037 | 0.0065 | 0.0096 | 0.0142 | 0.0188 | 55% |
| Ag–Au | 2.852 | 1 | 0.0022 | 0.0036 | 0.0063 | 0.0093 | 0.0138 | 0.0183 | 55% |
| Ag–Au | 2.855 | 1 | 0.0022 | 0.0035 | 0.0062 | 0.0091 | 0.0134 | 0.0179 | 50% |
| Ag–Au | 2.864 | 1 | 0.0022 | 0.0038 | 0.0068 | 0.0099 | 0.0147 | 0.0195 | 50% |
| Ag–Au | 2.864 | 1 | 0.0023 | 0.0039 | 0.0069 | 0.0102 | 0.0151 | 0.0200 | 56% |
| Ag–Au | 2.865 | 1 | 0.0022 | 0.0038 | 0.0068 | 0.0099 | 0.0147 | 0.0196 | 53% |
| Ag–Au | 2.877 | 1 | 0.0023 | 0.0039 | 0.0069 | 0.0101 | 0.0151 | 0.0200 | 50% |
| Ag–Au | 2.883 | 1 | 0.0023 | 0.0040 | 0.0071 | 0.0104 | 0.0155 | 0.0206 | 51% |
| Ag–Au | 2.907 | 1 | 0.0024 | 0.0044 | 0.0080 | 0.0118 | 0.0175 | 0.0233 | 48% |
| Ag–Au | 2.925 | 1 | 0.0024 | 0.0045 | 0.0081 | 0.0119 | 0.0177 | 0.0236 | 43% |
| Ag–Au | 2.938 | 1 | 0.0026 | 0.0049 | 0.0089 | 0.0131 | 0.0196 | 0.0260 | 40% |
| Ag–Au | 2.963 | 1 | 0.0025 | 0.0047 | 0.0085 | 0.0125 | 0.0186 | 0.0247 | 35% |
| Ag–Au | 2.979 | 1 | 0.0027 | 0.0053 | 0.0098 | 0.0145 | 0.0216 | 0.0287 | 34% |
| Ag–Au | 2.992 | 1 | 0.0027 | 0.0054 | 0.0099 | 0.0147 | 0.0218 | 0.0290 | 32% |
| Ag–Au | 2.993 | 1 | 0.0027 | 0.0055 | 0.0103 | 0.0152 | 0.0226 | 0.0300 | 34% |
| Ag–Au | 2.994 | 1 | 0.0027 | 0.0054 | 0.0100 | 0.0148 | 0.0221 | 0.0293 | 34% |
| Ag–Au | 2.998 | 1 | 0.0028 | 0.0056 | 0.0103 | 0.0152 | 0.0227 | 0.0302 | 34% |
| Ag–Au | 3.072 | 1 | 0.0031 | 0.0070 | 0.0131 | 0.0194 | 0.0290 | 0.0386 | 24% |
| Ag–Au | 3.082 | 1 | 0.0030 | 0.0065 | 0.0121 | 0.0180 | 0.0268 | 0.0357 | 23% |
| Ag–Au | 3.172 | 1 | 0.0034 | 0.0081 | 0.0153 | 0.0227 | 0.0339 | 0.0451 | 15% |
| Ag–Au | 3.239 | 1 | 0.0038 | 0.0094 | 0.0180 | 0.0268 | 0.0400 | 0.0533 | 8% |
| Ag–Hg | 2.793 | 1 | 0.0020 | 0.0030 | 0.0052 | 0.0076 | 0.0112 | 0.0149 | 67% |
| Ag–Hg | 2.794 | 1 | 0.0020 | 0.0030 | 0.0052 | 0.0075 | 0.0111 | 0.0147 | 65% |
| Ag–Hg | 2.911 | 1 | 0.0024 | 0.0041 | 0.0074 | 0.0108 | 0.0161 | 0.0213 | 49% |
| Ag–Hg | 2.915 | 1 | 0.0024 | 0.0041 | 0.0075 | 0.0110 | 0.0163 | 0.0217 | 47% |
| Ag–Hg | 2.933 | 1 | 0.0024 | 0.0044 | 0.0080 | 0.0117 | 0.0174 | 0.0232 | 44% |
| Tl–Ag | 2.938 | 1 | 0.0023 | 0.0041 | 0.0075 | 0.0110 | 0.0163 | 0.0217 | 49% |
| Au–Au | 2.842 | 1 | 0.0017 | 0.0030 | 0.0054 | 0.0079 | 0.0117 | 0.0156 | 55% |
| Au–Au | 2.845 | 1 | 0.0018 | 0.0033 | 0.0060 | 0.0088 | 0.0130 | 0.0173 | 59% |
| Au–Au | 2.850 | 1 | 0.0017 | 0.0031 | 0.0056 | 0.0082 | 0.0122 | 0.0162 | 55% |
| Au–Au | 2.853 | 1 | 0.0018 | 0.0032 | 0.0057 | 0.0085 | 0.0126 | 0.0167 | 55% |
| Au–Au | 2.853 | 1 | 0.0018 | 0.0032 | 0.0058 | 0.0086 | 0.0128 | 0.0169 | 58% |
| Au–Au | 2.854 | 1 | 0.0018 | 0.0032 | 0.0057 | 0.0084 | 0.0125 | 0.0167 | 54% |
| Au–Au | 2.854 | 1 | 0.0018 | 0.0034 | 0.0061 | 0.0090 | 0.0134 | 0.0178 | 54% |
| Au–Au | 2.855 | 1 | 0.0018 | 0.0032 | 0.0058 | 0.0086 | 0.0128 | 0.0170 | 54% |
| Au–Au | 2.862 | 1 | 0.0018 | 0.0033 | 0.0061 | 0.0089 | 0.0133 | 0.0176 | 50% |
| Au–Au | 2.864 | 1 | 0.0019 | 0.0037 | 0.0067 | 0.0099 | 0.0148 | 0.0197 | 58% |
| Au–Au | 2.864 | 1 | 0.0018 | 0.0034 | 0.0063 | 0.0092 | 0.0137 | 0.0182 | 51% |
| Au–Au | 2.866 | 1 | 0.0018 | 0.0033 | 0.0059 | 0.0087 | 0.0130 | 0.0173 | 51% |
| Au–Au | 2.866 | 1 | 0.0018 | 0.0033 | 0.0060 | 0.0089 | 0.0132 | 0.0176 | 53% |
| Au–Au | 2.870 | 1 | 0.0018 | 0.0033 | 0.0061 | 0.0090 | 0.0133 | 0.0177 | 55% |
| Au–Au | 2.870 | 1 | 0.0018 | 0.0033 | 0.0060 | 0.0089 | 0.0132 | 0.0176 | 51% |
| Au–Au | 2.871 | 1 | 0.0019 | 0.0038 | 0.0070 | 0.0103 | 0.0153 | 0.0204 | 56% |
| Au–Au | 2.871 | 1 | 0.0018 | 0.0033 | 0.0061 | 0.0090 | 0.0134 | 0.0178 | 53% |
| Au–Au | 2.871 | 1 | 0.0018 | 0.0034 | 0.0062 | 0.0092 | 0.0137 | 0.0182 | 55% |
| Au–Au | 2.874 | 1 | 0.0018 | 0.0033 | 0.0061 | 0.0089 | 0.0133 | 0.0177 | 55% |
| Au–Au | 2.874 | 1 | 0.0018 | 0.0032 | 0.0058 | 0.0086 | 0.0128 | 0.0170 | 56% |
| Au–Au | 2.876 | 1 | 0.0018 | 0.0034 | 0.0061 | 0.0090 | 0.0134 | 0.0178 | 54% |
| Au–Au | 2.879 | 1 | 0.0019 | 0.0035 | 0.0064 | 0.0094 | 0.0139 | 0.0185 | 49% |
| Au–Au | 2.880 | 1 | 0.0019 | 0.0036 | 0.0066 | 0.0097 | 0.0144 | 0.0192 | 50% |
| Au–Au | 2.880 | 1 | 0.0018 | 0.0034 | 0.0062 | 0.0092 | 0.0136 | 0.0181 | 54% |
| Au–Au | 2.882 | 1 | 0.0019 | 0.0037 | 0.0068 | 0.0101 | 0.0150 | 0.0199 | 51% |
| Au–Au | 2.882 | 1 | 0.0018 | 0.0034 | 0.0062 | 0.0091 | 0.0135 | 0.0180 | 54% |
| Au–Au | 2.882 | 1 | 0.0019 | 0.0034 | 0.0063 | 0.0092 | 0.0137 | 0.0183 | 53% |
| Au–Au | 2.883 | 1 | 0.0018 | 0.0034 | 0.0063 | 0.0093 | 0.0138 | 0.0184 | 53% |
| Au–Au | 2.883 | 1 | 0.0018 | 0.0035 | 0.0064 | 0.0094 | 0.0141 | 0.0187 | 56% |
| Au–Au | 2.883 | 1 | 0.0019 | 0.0035 | 0.0064 | 0.0094 | 0.0140 | 0.0186 | 50% |
| Au–Au | 2.884 | 1 | 0.0019 | 0.0037 | 0.0068 | 0.0101 | 0.0150 | 0.0200 | 48% |
| Au–Au | 2.886 | 1 | 0.0019 | 0.0037 | 0.0067 | 0.0100 | 0.0148 | 0.0197 | 55% |
| Au–Au | 2.887 | 1 | 0.0019 | 0.0037 | 0.0068 | 0.0101 | 0.0150 | 0.0199 | 49% |
| Au–Au | 2.887 | 1 | 0.0019 | 0.0035 | 0.0065 | 0.0095 | 0.0142 | 0.0188 | 54% |
| Au–Au | 2.888 | 1 | 0.0019 | 0.0037 | 0.0069 | 0.0101 | 0.0151 | 0.0201 | 47% |
| Au–Au | 2.888 | 1 | 0.0019 | 0.0037 | 0.0069 | 0.0102 | 0.0151 | 0.0201 | 47% |
| Au–Au | 2.889 | 1 | 0.0019 | 0.0036 | 0.0066 | 0.0097 | 0.0144 | 0.0192 | 53% |
| Au–Au | 2.889 | 1 | 0.0019 | 0.0037 | 0.0068 | 0.0100 | 0.0149 | 0.0198 | 47% |
| Au–Au | 2.889 | 1 | 0.0019 | 0.0037 | 0.0069 | 0.0101 | 0.0151 | 0.0201 | 50% |
| Au–Au | 2.892 | 1 | 0.0019 | 0.0036 | 0.0067 | 0.0098 | 0.0146 | 0.0195 | 50% |
| Au–Au | 2.893 | 1 | 0.0019 | 0.0036 | 0.0067 | 0.0099 | 0.0147 | 0.0195 | 44% |
| Au–Au | 2.893 | 1 | 0.0019 | 0.0036 | 0.0067 | 0.0098 | 0.0146 | 0.0194 | 45% |
| Au–Au | 2.893 | 1 | 0.0019 | 0.0034 | 0.0062 | 0.0092 | 0.0137 | 0.0182 | 51% |
| Au–Au | 2.893 | 1 | 0.0019 | 0.0037 | 0.0069 | 0.0102 | 0.0152 | 0.0202 | 47% |
| Au–Au | 2.893 | 1 | 0.0019 | 0.0037 | 0.0068 | 0.0100 | 0.0149 | 0.0198 | 51% |
| Au–Au | 2.893 | 1 | 0.0018 | 0.0034 | 0.0062 | 0.0092 | 0.0137 | 0.0182 | 52% |
| Au–Au | 2.893 | 1 | 0.0019 | 0.0038 | 0.0069 | 0.0102 | 0.0152 | 0.0202 | 50% |
| Au–Au | 2.894 | 1 | 0.0019 | 0.0036 | 0.0066 | 0.0098 | 0.0146 | 0.0194 | 52% |
| Au–Au | 2.895 | 1 | 0.0019 | 0.0037 | 0.0067 | 0.0099 | 0.0148 | 0.0197 | 54% |
| Au–Au | 2.895 | 1 | 0.0019 | 0.0034 | 0.0063 | 0.0093 | 0.0138 | 0.0183 | 53% |
| Au–Au | 2.898 | 1 | 0.0019 | 0.0035 | 0.0065 | 0.0096 | 0.0142 | 0.0189 | 51% |
| Au–Au | 2.899 | 1 | 0.0021 | 0.0041 | 0.0076 | 0.0112 | 0.0166 | 0.0221 | 48% |
| Au–Au | 2.900 | 1 | 0.0020 | 0.0038 | 0.0071 | 0.0105 | 0.0156 | 0.0207 | 48% |
| Au–Au | 2.901 | 1 | 0.0020 | 0.0038 | 0.0070 | 0.0104 | 0.0155 | 0.0206 | 47% |
| Au–Au | 2.902 | 1 | 0.0020 | 0.0040 | 0.0074 | 0.0109 | 0.0162 | 0.0215 | 46% |
| Au–Au | 2.902 | 1 | 0.0020 | 0.0040 | 0.0074 | 0.0109 | 0.0163 | 0.0217 | 43% |
| Au–Au | 2.905 | 1 | 0.0019 | 0.0036 | 0.0066 | 0.0097 | 0.0144 | 0.0192 | 48% |
| Au–Au | 2.905 | 1 | 0.0020 | 0.0040 | 0.0074 | 0.0110 | 0.0164 | 0.0218 | 44% |
| Au–Au | 2.905 | 1 | 0.0020 | 0.0039 | 0.0073 | 0.0107 | 0.0160 | 0.0212 | 47% |
| Au–Au | 2.905 | 1 | 0.0019 | 0.0037 | 0.0069 | 0.0101 | 0.0150 | 0.0200 | 46% |
| Au–Au | 2.906 | 1 | 0.0021 | 0.0041 | 0.0077 | 0.0114 | 0.0170 | 0.0226 | 51% |
| Au–Au | 2.906 | 1 | 0.0020 | 0.0039 | 0.0071 | 0.0105 | 0.0157 | 0.0209 | 46% |
| Au–Au | 2.908 | 1 | 0.0020 | 0.0041 | 0.0077 | 0.0113 | 0.0168 | 0.0224 | 50% |
| Au–Au | 2.909 | 1 | 0.0020 | 0.0040 | 0.0073 | 0.0108 | 0.0161 | 0.0214 | 45% |
| Au–Au | 2.910 | 1 | 0.0020 | 0.0039 | 0.0073 | 0.0108 | 0.0160 | 0.0213 | 45% |
| Au–Au | 2.911 | 1 | 0.0019 | 0.0037 | 0.0067 | 0.0099 | 0.0148 | 0.0196 | 49% |
| Au–Au | 2.913 | 1 | 0.0020 | 0.0039 | 0.0073 | 0.0108 | 0.0161 | 0.0214 | 50% |
| Au–Au | 2.913 | 1 | 0.0020 | 0.0041 | 0.0077 | 0.0113 | 0.0169 | 0.0224 | 43% |
| Au–Au | 2.914 | 1 | 0.0021 | 0.0042 | 0.0078 | 0.0115 | 0.0172 | 0.0229 | 44% |
| Au–Au | 2.915 | 1 | 0.0020 | 0.0041 | 0.0075 | 0.0111 | 0.0166 | 0.0220 | 44% |
| Au–Au | 2.916 | 1 | 0.0020 | 0.0040 | 0.0074 | 0.0109 | 0.0163 | 0.0217 | 42% |
| Au–Au | 2.916 | 1 | 0.0020 | 0.0040 | 0.0074 | 0.0109 | 0.0162 | 0.0216 | 43% |
| Au–Au | 2.916 | 1 | 0.0020 | 0.0039 | 0.0071 | 0.0105 | 0.0157 | 0.0209 | 47% |
| Au–Au | 2.920 | 1 | 0.0020 | 0.0041 | 0.0076 | 0.0112 | 0.0167 | 0.0222 | 35% |
| Au–Au | 2.921 | 1 | 0.0020 | 0.0040 | 0.0075 | 0.0111 | 0.0165 | 0.0220 | 49% |
| Au–Au | 2.922 | 1 | 0.0020 | 0.0039 | 0.0072 | 0.0106 | 0.0158 | 0.0209 | 48% |
| Au–Au | 2.922 | 1 | 0.0021 | 0.0043 | 0.0081 | 0.0120 | 0.0179 | 0.0238 | 43% |
| Au–Au | 2.924 | 1 | 0.0021 | 0.0042 | 0.0078 | 0.0115 | 0.0171 | 0.0228 | 44% |
| Au–Au | 2.925 | 1 | 0.0021 | 0.0042 | 0.0079 | 0.0117 | 0.0174 | 0.0231 | 42% |
| Au–Au | 2.928 | 1 | 0.0020 | 0.0041 | 0.0076 | 0.0112 | 0.0167 | 0.0222 | 46% |
| Au–Au | 2.928 | 1 | 0.0021 | 0.0043 | 0.0081 | 0.0119 | 0.0177 | 0.0236 | 41% |
| Au–Au | 2.930 | 1 | 0.0020 | 0.0042 | 0.0079 | 0.0116 | 0.0173 | 0.0231 | 40% |
| Au–Au | 2.930 | 1 | 0.0021 | 0.0043 | 0.0081 | 0.0120 | 0.0178 | 0.0237 | 43% |
| Au–Au | 2.931 | 1 | 0.0021 | 0.0043 | 0.0079 | 0.0117 | 0.0174 | 0.0232 | 39% |
| Au–Au | 2.931 | 1 | 0.0021 | 0.0043 | 0.0079 | 0.0117 | 0.0175 | 0.0233 | 40% |
| Au–Au | 2.932 | 1 | 0.0020 | 0.0042 | 0.0078 | 0.0115 | 0.0172 | 0.0228 | 40% |
| Au–Au | 2.932 | 1 | 0.0021 | 0.0042 | 0.0078 | 0.0116 | 0.0172 | 0.0229 | 39% |
| Au–Au | 2.933 | 1 | 0.0021 | 0.0043 | 0.0079 | 0.0117 | 0.0175 | 0.0232 | 41% |
| Au–Au | 2.934 | 1 | 0.0021 | 0.0042 | 0.0078 | 0.0116 | 0.0173 | 0.0230 | 38% |
| Au–Au | 2.938 | 1 | 0.0021 | 0.0043 | 0.0080 | 0.0119 | 0.0177 | 0.0236 | 38% |
| Au–Au | 2.938 | 1 | 0.0021 | 0.0043 | 0.0079 | 0.0117 | 0.0175 | 0.0233 | 40% |
| Au–Au | 2.938 | 1 | 0.0020 | 0.0041 | 0.0075 | 0.0111 | 0.0166 | 0.0221 | 44% |
| Au–Au | 2.944 | 1 | 0.0021 | 0.0045 | 0.0084 | 0.0125 | 0.0186 | 0.0248 | 39% |
| Au–Au | 2.945 | 1 | 0.0020 | 0.0041 | 0.0076 | 0.0112 | 0.0167 | 0.0222 | 38% |
| Au–Au | 2.947 | 1 | 0.0021 | 0.0045 | 0.0085 | 0.0125 | 0.0187 | 0.0249 | 38% |
| Au–Au | 2.947 | 1 | 0.0021 | 0.0044 | 0.0082 | 0.0122 | 0.0181 | 0.0241 | 38% |
| Au–Au | 2.947 | 1 | 0.0021 | 0.0043 | 0.0080 | 0.0118 | 0.0175 | 0.0233 | 41% |
| Au–Au | 2.948 | 1 | 0.0021 | 0.0044 | 0.0082 | 0.0121 | 0.0180 | 0.0239 | 42% |
| Au–Au | 2.953 | 1 | 0.0021 | 0.0045 | 0.0084 | 0.0124 | 0.0186 | 0.0247 | 39% |
| Au–Au | 2.958 | 1 | 0.0022 | 0.0047 | 0.0087 | 0.0129 | 0.0193 | 0.0257 | 34% |
| Au–Au | 2.958 | 1 | 0.0022 | 0.0048 | 0.0090 | 0.0134 | 0.0200 | 0.0266 | 42% |
| Au–Au | 2.959 | 1 | 0.0022 | 0.0048 | 0.0089 | 0.0132 | 0.0197 | 0.0263 | 38% |
| Au–Au | 2.960 | 1 | 0.0022 | 0.0048 | 0.0089 | 0.0132 | 0.0197 | 0.0262 | 35% |
| Au–Au | 2.964 | 1 | 0.0022 | 0.0045 | 0.0084 | 0.0124 | 0.0185 | 0.0246 | 39% |
| Au–Au | 2.968 | 1 | 0.0021 | 0.0044 | 0.0083 | 0.0122 | 0.0182 | 0.0242 | 35% |
| Au–Au | 2.968 | 1 | 0.0022 | 0.0048 | 0.0089 | 0.0132 | 0.0197 | 0.0262 | 40% |
| Au–Au | 2.976 | 1 | 0.0023 | 0.0051 | 0.0096 | 0.0143 | 0.0213 | 0.0283 | 31% |
| Au–Au | 2.994 | 1 | 0.0023 | 0.0049 | 0.0093 | 0.0137 | 0.0205 | 0.0272 | 27% |
| Au–Au | 3.001 | 1 | 0.0023 | 0.0049 | 0.0091 | 0.0135 | 0.0202 | 0.0268 | 30% |
| Au–Au | 3.068 | 1 | 0.0029 | 0.0074 | 0.0141 | 0.0210 | 0.0314 | 0.0418 | 15% |
| Au–Au | 3.091 | 1 | 0.0030 | 0.0080 | 0.0155 | 0.0231 | 0.0345 | 0.0459 | 12% |
| Au–Au | 3.149 | 1 | 0.0029 | 0.0073 | 0.0140 | 0.0208 | 0.0311 | 0.0414 | 22% |
| Au–Au | 3.188 | 1 | 0.0032 | 0.0089 | 0.0172 | 0.0256 | 0.0383 | 0.0511 | 4% |
| Au–Au | 3.188 | 1 | 0.0031 | 0.0080 | 0.0154 | 0.0229 | 0.0343 | 0.0456 | 17% |
| Au–Au | 3.205 | 1 | 0.0030 | 0.0077 | 0.0149 | 0.0222 | 0.0331 | 0.0441 | 17% |
| Au–Au | 3.208 | 1 | 0.0034 | 0.0094 | 0.0181 | 0.0270 | 0.0404 | 0.0538 | 14% |
| Au–Au | 3.243 | 1 | 0.0032 | 0.0085 | 0.0163 | 0.0243 | 0.0363 | 0.0484 | 15% |
| Hg–Au | 2.844 | 1 | 0.0018 | 0.0033 | 0.0060 | 0.0088 | 0.0131 | 0.0174 | 63% |
| Hg–Au | 2.857 | 1 | 0.0018 | 0.0034 | 0.0062 | 0.0092 | 0.0137 | 0.0182 | 59% |
| Hg–Au | 2.859 | 1 | 0.0019 | 0.0035 | 0.0064 | 0.0095 | 0.0141 | 0.0187 | 60% |
| Hg–Au | 2.861 | 1 | 0.0019 | 0.0035 | 0.0065 | 0.0096 | 0.0142 | 0.0189 | 60% |
| Hg–Au | 2.863 | 1 | 0.0018 | 0.0034 | 0.0062 | 0.0091 | 0.0135 | 0.0180 | 56% |
| Hg–Au | 2.868 | 1 | 0.0018 | 0.0033 | 0.0060 | 0.0088 | 0.0131 | 0.0174 | 54% |
| Hg–Au | 2.896 | 1 | 0.0019 | 0.0037 | 0.0069 | 0.0102 | 0.0151 | 0.0201 | 54% |
| Hg–Au | 2.900 | 1 | 0.0019 | 0.0037 | 0.0068 | 0.0100 | 0.0149 | 0.0198 | 50% |
| Hg–Au | 2.903 | 1 | 0.0019 | 0.0038 | 0.0069 | 0.0103 | 0.0153 | 0.0203 | 53% |
| Hg–Au | 2.911 | 1 | 0.0020 | 0.0040 | 0.0074 | 0.0109 | 0.0163 | 0.0217 | 50% |
| Hg–Au | 2.915 | 1 | 0.0020 | 0.0038 | 0.0071 | 0.0104 | 0.0156 | 0.0207 | 51% |
| Hg–Au | 2.917 | 1 | 0.0020 | 0.0041 | 0.0077 | 0.0113 | 0.0169 | 0.0224 | 48% |
| Hg–Au | 2.925 | 1 | 0.0021 | 0.0042 | 0.0078 | 0.0116 | 0.0172 | 0.0229 | 45% |
| Hg–Au | 2.939 | 1 | 0.0020 | 0.0041 | 0.0077 | 0.0113 | 0.0169 | 0.0225 | 46% |
| Hg–Au | 2.962 | 1 | 0.0021 | 0.0044 | 0.0081 | 0.0121 | 0.0180 | 0.0239 | 41% |
| Hg–Au | 2.977 | 1 | 0.0023 | 0.0049 | 0.0093 | 0.0137 | 0.0205 | 0.0273 | 43% |
| Hg–Au | 2.999 | 1 | 0.0023 | 0.0050 | 0.0094 | 0.0140 | 0.0209 | 0.0278 | 37% |
| Hg–Au | 3.023 | 1 | 0.0023 | 0.0053 | 0.0099 | 0.0148 | 0.0220 | 0.0293 | 36% |
| Hg–Au | 3.049 | 1 | 0.0023 | 0.0053 | 0.0101 | 0.0149 | 0.0223 | 0.0297 | 30% |
| Hg–Au | 3.054 | 1 | 0.0025 | 0.0060 | 0.0115 | 0.0170 | 0.0254 | 0.0338 | 28% |
| Hg–Au | 3.056 | 1 | 0.0025 | 0.0057 | 0.0109 | 0.0161 | 0.0241 | 0.0320 | 31% |
| Hg–Au | 3.070 | 1 | 0.0027 | 0.0065 | 0.0125 | 0.0186 | 0.0277 | 0.0369 | 26% |
| Hg–Au | 3.073 | 1 | 0.0027 | 0.0068 | 0.0129 | 0.0192 | 0.0287 | 0.0382 | 26% |
| Hg–Au | 3.093 | 1 | 0.0026 | 0.0061 | 0.0115 | 0.0171 | 0.0256 | 0.0341 | 27% |
| Hg–Au | 3.096 | 1 | 0.0027 | 0.0069 | 0.0132 | 0.0197 | 0.0294 | 0.0391 | 20% |
| Hg–Au | 3.197 | 1 | 0.0031 | 0.0085 | 0.0164 | 0.0244 | 0.0365 | 0.0486 | 11% |
| Hg–Au | 3.303 | 1 | 0.0032 | 0.0091 | 0.0176 | 0.0262 | 0.0393 | 0.0523 | 6% |
| Tl–Au | 2.880 | 1 | 0.0018 | 0.0032 | 0.0058 | 0.0086 | 0.0127 | 0.0169 | 57% |
| Tl–Au | 2.882 | 1 | 0.0018 | 0.0034 | 0.0063 | 0.0092 | 0.0137 | 0.0183 | 59% |
| Tl–Au | 2.894 | 1 | 0.0018 | 0.0035 | 0.0065 | 0.0095 | 0.0142 | 0.0188 | 57% |
| Tl–Au | 2.930 | 1 | 0.0019 | 0.0039 | 0.0072 | 0.0106 | 0.0158 | 0.0210 | 54% |
| Tl–Au | 2.930 | 1 | 0.0019 | 0.0038 | 0.0070 | 0.0103 | 0.0153 | 0.0204 | 49% |
| Tl–Au | 2.931 | 1 | 0.0019 | 0.0038 | 0.0070 | 0.0103 | 0.0153 | 0.0203 | 55% |
| Tl–Au | 2.937 | 1 | 0.0020 | 0.0040 | 0.0073 | 0.0108 | 0.0161 | 0.0214 | 52% |
| Tl–Au | 2.943 | 1 | 0.0021 | 0.0042 | 0.0079 | 0.0116 | 0.0174 | 0.0231 | 50% |
| Tl–Au | 2.962 | 1 | 0.0021 | 0.0046 | 0.0086 | 0.0128 | 0.0191 | 0.0254 | 46% |
| Tl–Au | 3.014 | 1 | 0.0022 | 0.0047 | 0.0088 | 0.0130 | 0.0195 | 0.0259 | 39% |
| Tl–Au | 3.019 | 1 | 0.0023 | 0.0049 | 0.0093 | 0.0137 | 0.0205 | 0.0272 | 36% |
| Tl–Au | 3.042 | 1 | 0.0023 | 0.0050 | 0.0095 | 0.0140 | 0.0209 | 0.0278 | 47% |
| Tl–Au | 3.047 | 1 | 0.0024 | 0.0055 | 0.0105 | 0.0156 | 0.0232 | 0.0309 | 35% |
| Tl–Au | 3.049 | 1 | 0.0023 | 0.0052 | 0.0098 | 0.0145 | 0.0217 | 0.0289 | 37% |
| Tl–Au | 3.049 | 1 | 0.0022 | 0.0047 | 0.0089 | 0.0132 | 0.0197 | 0.0262 | 35% |
| Tl–Au | 3.121 | 1 | 0.0024 | 0.0057 | 0.0109 | 0.0161 | 0.0241 | 0.0320 | 34% |
| Tl–Au | 3.149 | 1 | 0.0028 | 0.0069 | 0.0133 | 0.0197 | 0.0295 | 0.0393 | 21% |
| Tl–Au | 3.194 | 1 | 0.0028 | 0.0071 | 0.0135 | 0.0201 | 0.0301 | 0.0401 | 22% |
| Tl–Au | 3.215 | 1 | 0.0028 | 0.0070 | 0.0134 | 0.0199 | 0.0297 | 0.0395 | 22% |
| Tl–Hg | 2.885 | 1 | 0.0016 | 0.0028 | 0.0050 | 0.0074 | 0.0110 | 0.0146 | 70% |

Where a shell is narrow, a measurement sees its thermal σ² and the static variance of its lengths added together. By kind, and split at any gap of over 0.2 Å, these are:

| Pair | Contacts in the primitive cell | Mean length (Å) | Static variance (Å²) | Thermal σ² at 20 K (Å²) | At 300 K | Range of lengths (Å) | Range of σ² at 300 K |
| --- | --- | --- | --- | --- | --- | --- | --- |
| Na–Na | 2 | 2.824 | 0.0013 | 0.0065 | 0.0152 | 2.787 to 2.860 | 0.0147 to 0.0156 |
| Na–Ag | 2 | 2.968 | 0.0018 | 0.0048 | 0.0147 | 2.925 to 3.011 | 0.0137 to 0.0156 |
| Na–Au | 36 | 2.986 | 0.0102 | 0.0045 | 0.0144 | 2.811 to 3.183 | 0.0100 to 0.0198 |
| Na–Hg | 3 | 2.932 | 0.0005 | 0.0042 | 0.0123 | 2.911 to 2.964 | 0.0116 to 0.0130 |
| Na–Tl | 3 | 2.906 | 0.0018 | 0.0037 | 0.0100 | 2.847 to 2.943 | 0.0089 to 0.0108 |
| Zn–Zn from 2.89 Å | 12 | 2.914 | 0.0005 | 0.0038 | 0.0151 | 2.891 to 2.956 | 0.0146 to 0.0159 |
| Zn–Zn from 3.30 Å | 6 | 3.332 | 0.0008 | 0.0044 | 0.0201 | 3.304 to 3.387 | 0.0198 to 0.0206 |
| Zn–Ag | 4 | 2.805 | 0.0003 | 0.0033 | 0.0129 | 2.781 to 2.826 | 0.0122 to 0.0135 |
| Zn–Au | 104 | 2.722 | 0.0030 | 0.0027 | 0.0107 | 2.653 to 2.884 | 0.0081 to 0.0166 |
| Ag–Ag | 1 | 3.050 | 0.0000 | 0.0034 | 0.0175 | 3.050 to 3.050 | 0.0175 to 0.0175 |
| Ag–Au | 23 | 2.950 | 0.0113 | 0.0026 | 0.0134 | 2.842 to 3.239 | 0.0091 to 0.0268 |
| Ag–Hg | 5 | 2.869 | 0.0039 | 0.0022 | 0.0097 | 2.793 to 2.933 | 0.0075 to 0.0117 |
| Tl–Ag | 1 | 2.938 | 0.0000 | 0.0023 | 0.0110 | 2.938 to 2.938 | 0.0110 to 0.0110 |
| Au–Au | 117 | 2.924 | 0.0056 | 0.0020 | 0.0114 | 2.842 to 3.243 | 0.0079 to 0.0270 |
| Hg–Au | 27 | 2.978 | 0.0125 | 0.0022 | 0.0137 | 2.844 to 3.303 | 0.0088 to 0.0262 |
| Tl–Au | 19 | 3.010 | 0.0101 | 0.0022 | 0.0133 | 2.880 to 3.215 | 0.0086 to 0.0201 |
| Tl–Hg | 1 | 2.885 | 0.0000 | 0.0016 | 0.0074 | 2.885 to 2.885 | 0.0074 to 0.0074 |

#### Pair distribution

Every pair within 13.5 Å adds a Gaussian of variance σ² at its distance. With ρᵢⱼ(r) the pairs of two elements per Å and per atom, each counted from both of its atoms, ρ the atoms per Å³ and w an element's weight, G(r) = Σ wᵢ·wⱼ·ρᵢⱼ(r)/(⟨w⟩²·r) − 4πr·ρ. Here ρ = 1/16.739. For X-rays w is taken as the atomic number, and for neutrons it is the natural element's scattering length in pymatgen's table. At 300 K, in 1/Å²:

| r (Å) | X-rays | neutrons |
| --- | --- | --- |
| 1.20 | −0.90 | −0.90 |
| 1.30 | −0.98 | −0.98 |
| 1.40 | −1.05 | −1.05 |
| 1.50 | −1.13 | −1.13 |
| 1.60 | −1.20 | −1.20 |
| 1.70 | −1.28 | −1.28 |
| 1.80 | −1.35 | −1.35 |
| 1.90 | −1.43 | −1.43 |
| 2.00 | −1.50 | −1.50 |
| 2.10 | −1.58 | −1.58 |
| 2.20 | −1.65 | −1.65 |
| 2.30 | −1.73 | −1.73 |
| 2.40 | −1.77 | −1.75 |
| 2.50 | −1.47 | −1.30 |
| 2.60 | −0.07 | 0.65 |
| 2.70 | 2.57 | 3.60 |
| 2.80 | 6.88 | 6.93 |
| 2.90 | 9.49 | 8.59 |
| 3.00 | 5.77 | 5.17 |
| 3.10 | 1.17 | 1.08 |
| 3.20 | −0.94 | −0.90 |
| 3.30 | −1.80 | −1.75 |
| 3.40 | −2.25 | −2.21 |
| 3.50 | −2.47 | −2.45 |
| 3.60 | −2.47 | −2.48 |
| 3.70 | −2.26 | −2.27 |
| 3.80 | −1.89 | −1.85 |
| 3.90 | −1.22 | −1.15 |
| 4.00 | −0.19 | −0.24 |
| 4.10 | 0.36 | 0.13 |
| 4.20 | −0.32 | −0.57 |
| 4.30 | −1.44 | −1.60 |
| 4.40 | −2.01 | −2.14 |
| 4.50 | −2.08 | −2.22 |
| 4.60 | −1.87 | −1.90 |
| 4.70 | −0.96 | −0.68 |
| 4.80 | 1.11 | 1.75 |
| 4.90 | 4.09 | 4.73 |
| 5.00 | 6.02 | 6.20 |
| 5.10 | 5.00 | 4.77 |
| 5.20 | 2.23 | 1.83 |
| 5.30 | −0.04 | −0.52 |
| 5.40 | −1.31 | −1.72 |
| 5.50 | −1.90 | −1.98 |
| 5.60 | −1.67 | −1.40 |
| 5.70 | −0.68 | −0.32 |
| 5.80 | 0.06 | 0.26 |
| 5.90 | −0.28 | −0.30 |
| 6.00 | −1.09 | −1.20 |
| 6.10 | −1.45 | −1.49 |
| 6.20 | −1.23 | −1.14 |
| 6.30 | −0.35 | −0.26 |
| 6.40 | 1.15 | 1.09 |
| 6.50 | 2.08 | 1.91 |
| 6.60 | 1.16 | 1.06 |
| 6.70 | −0.93 | −0.88 |
| 6.80 | −2.43 | −2.32 |
| 6.90 | −2.62 | −2.58 |
| 7.00 | −2.14 | −2.14 |
| 7.10 | −1.62 | −1.63 |
| 7.20 | −1.05 | −1.06 |
| 7.30 | −0.09 | −0.06 |
| 7.40 | 1.23 | 1.42 |
| 7.50 | 2.79 | 3.17 |
| 7.60 | 4.51 | 4.88 |
| 7.70 | 5.31 | 5.36 |
| 7.80 | 3.76 | 3.51 |
| 7.90 | 0.51 | 0.22 |
| 8.00 | −2.20 | −2.39 |

#### Kinetic energies and isotopes

An atom's kinetic energy K is half of its share of every mode's energy, and its mean force constant is its mass times its mean square angular frequency. K exceeds the classical 3kT/2 by an amount that, when hot, goes as the force constant over the mass, so among one element's sites the stiffest draws the heavy isotopes most. Modes too soft to count elsewhere are given their classical energy here. For a nominal isotope one unit heavier than the element's mean mass m, whether or not it has one, ln β = (K/kT − 3/2)/(m + 1), to first order in the mass. For the first site below at 300 K that is (42.527/25.852 − 1.5)/(22.99 + 1) = 6.04×10⁻³. Between two phases at equilibrium the difference of their 1000 ln β is the vibrational part of the fractionation, per thousand. In the heaviest elements the nucleus's size matters more.

| Element | Atoms | Nearest neighbour (Å) | K at 20 K (meV) | K at 300 K | K at 600 K | Force constant (N/m) | 1000 ln β at 300 K | At 600 K |
| --- | --- | --- | --- | --- | --- | --- | --- | --- |
| Na | 1 | 2.811 | 20.842 | 42.527 | 79.459 | 70 | 6.04 | 1.53 |
| Na | 1 | 2.787 | 20.035 | 42.292 | 79.339 | 65 | 5.67 | 1.44 |
| Na | 1 | 2.787 | 19.155 | 41.985 | 79.181 | 60 | 5.17 | 1.31 |
| Na | 1 | 2.847 | 20.664 | 42.496 | 79.444 | 69 | 6.00 | 1.52 |
| Zn | 1 | 2.663 | 13.717 | 40.490 | 78.418 | 90 | 1.00 | 0.25 |
| Zn | 1 | 2.673 | 13.496 | 40.435 | 78.391 | 87 | 0.97 | 0.24 |
| Zn | 1 | 2.665 | 13.564 | 40.456 | 78.401 | 88 | 0.98 | 0.25 |
| Zn | 1 | 2.689 | 13.234 | 40.362 | 78.354 | 83 | 0.92 | 0.23 |
| Zn | 1 | 2.667 | 13.586 | 40.459 | 78.403 | 88 | 0.98 | 0.25 |
| Zn | 1 | 2.682 | 13.428 | 40.414 | 78.380 | 86 | 0.95 | 0.24 |
| Zn | 1 | 2.684 | 13.212 | 40.361 | 78.353 | 83 | 0.92 | 0.23 |
| Zn | 1 | 2.684 | 13.190 | 40.354 | 78.350 | 82 | 0.92 | 0.23 |
| Zn | 1 | 2.672 | 13.693 | 40.482 | 78.414 | 89 | 0.99 | 0.25 |
| Zn | 1 | 2.679 | 13.356 | 40.401 | 78.373 | 85 | 0.95 | 0.24 |
| Zn | 1 | 2.653 | 13.567 | 40.451 | 78.399 | 88 | 0.98 | 0.25 |
| Zn | 1 | 2.682 | 13.234 | 40.363 | 78.354 | 83 | 0.92 | 0.23 |
| Ag | 1 | 2.781 | 9.790 | 39.677 | 78.008 | 77 | 0.32 | 0.08 |
| Ag | 1 | 2.794 | 10.250 | 39.757 | 78.048 | 84 | 0.35 | 0.09 |
| Ag | 1 | 2.793 | 10.007 | 39.713 | 78.026 | 80 | 0.33 | 0.08 |
| Au | 1 | 2.728 | 7.307 | 39.298 | 77.817 | 82 | 0.10 | 0.03 |
| Au | 1 | 2.743 | 7.396 | 39.306 | 77.821 | 83 | 0.10 | 0.03 |
| Au | 1 | 2.673 | 8.397 | 39.466 | 77.902 | 108 | 0.13 | 0.03 |
| Au | 1 | 2.665 | 8.246 | 39.447 | 77.892 | 105 | 0.13 | 0.03 |
| Au | 1 | 2.682 | 7.593 | 39.338 | 77.837 | 88 | 0.11 | 0.03 |
| Au | 1 | 2.679 | 7.986 | 39.398 | 77.867 | 97 | 0.12 | 0.03 |
| Au | 1 | 2.811 | 7.473 | 39.326 | 77.831 | 86 | 0.11 | 0.03 |
| Au | 1 | 2.667 | 8.213 | 39.437 | 77.887 | 104 | 0.13 | 0.03 |
| Au | 1 | 2.685 | 8.164 | 39.426 | 77.882 | 102 | 0.13 | 0.03 |
| Au | 1 | 2.686 | 7.833 | 39.372 | 77.854 | 93 | 0.12 | 0.03 |
| Au | 1 | 2.684 | 7.841 | 39.375 | 77.856 | 94 | 0.12 | 0.03 |
| Au | 1 | 2.683 | 7.708 | 39.354 | 77.845 | 90 | 0.11 | 0.03 |
| Au | 1 | 2.696 | 7.185 | 39.285 | 77.811 | 80 | 0.10 | 0.02 |
| Au | 1 | 2.673 | 7.237 | 39.299 | 77.817 | 82 | 0.10 | 0.03 |
| Au | 1 | 2.689 | 8.007 | 39.403 | 77.870 | 98 | 0.12 | 0.03 |
| Au | 1 | 2.672 | 8.054 | 39.412 | 77.874 | 100 | 0.12 | 0.03 |
| Au | 1 | 2.689 | 7.925 | 39.385 | 77.861 | 95 | 0.12 | 0.03 |
| Au | 1 | 2.688 | 8.019 | 39.398 | 77.867 | 97 | 0.12 | 0.03 |
| Au | 1 | 2.685 | 7.295 | 39.299 | 77.818 | 82 | 0.10 | 0.03 |
| Au | 1 | 2.677 | 7.188 | 39.286 | 77.811 | 80 | 0.10 | 0.02 |
| Au | 1 | 2.682 | 8.053 | 39.409 | 77.873 | 99 | 0.12 | 0.03 |
| Au | 1 | 2.672 | 8.079 | 39.413 | 77.875 | 100 | 0.12 | 0.03 |
| Au | 1 | 2.683 | 7.919 | 39.388 | 77.862 | 96 | 0.12 | 0.03 |
| Au | 1 | 2.682 | 7.915 | 39.388 | 77.862 | 96 | 0.12 | 0.03 |
| Au | 1 | 2.671 | 7.270 | 39.304 | 77.820 | 83 | 0.10 | 0.03 |
| Au | 1 | 2.702 | 7.295 | 39.294 | 77.815 | 81 | 0.10 | 0.03 |
| Au | 1 | 2.690 | 8.165 | 39.430 | 77.883 | 102 | 0.13 | 0.03 |
| Au | 1 | 2.653 | 8.144 | 39.430 | 77.884 | 103 | 0.13 | 0.03 |
| Au | 1 | 2.698 | 7.991 | 39.395 | 77.866 | 97 | 0.12 | 0.03 |
| Au | 1 | 2.677 | 7.142 | 39.279 | 77.807 | 79 | 0.10 | 0.02 |
| Au | 1 | 2.723 | 7.248 | 39.289 | 77.812 | 80 | 0.10 | 0.03 |
| Au | 1 | 2.721 | 7.179 | 39.275 | 77.805 | 78 | 0.10 | 0.02 |
| Au | 1 | 2.683 | 8.416 | 39.469 | 77.903 | 109 | 0.14 | 0.03 |
| Au | 1 | 2.670 | 8.078 | 39.417 | 77.877 | 100 | 0.12 | 0.03 |
| Au | 1 | 2.679 | 7.929 | 39.389 | 77.863 | 96 | 0.12 | 0.03 |
| Au | 1 | 2.663 | 7.868 | 39.381 | 77.859 | 95 | 0.12 | 0.03 |
| Hg | 1 | 2.793 | 7.394 | 39.310 | 77.823 | 85 | 0.10 | 0.03 |
| Hg | 1 | 2.844 | 7.396 | 39.321 | 77.828 | 87 | 0.10 | 0.03 |
| Hg | 1 | 2.794 | 7.883 | 39.378 | 77.857 | 96 | 0.12 | 0.03 |
| Tl | 1 | 2.882 | 7.522 | 39.329 | 77.833 | 90 | 0.10 | 0.03 |
| Tl | 1 | 2.847 | 7.312 | 39.307 | 77.822 | 86 | 0.10 | 0.03 |

### Limits

As a test, six supercells were drawn from the harmonic phonons' own distribution of displacements, with zero-point motion. This is the rms force that the harmonic constants miss in them, as a share of the whole, at the first of 100, 300 and 600 K where it passes 40%. The test's supercell is smaller than the phonons', and has harmonic constants of its own. A large share need not shift an element's mean frequency much.

| T (K) | All atoms of ordering F3-106 | Au | Zn | Hg | Ag | Na | Tl |
| --- | --- | --- | --- | --- | --- | --- | --- |
| 600 | 45% | 46% | 46% | 45% | 43% | 32% | 43% |

| T (K) | All atoms of ordering F3-1 | Na | Zn | Ag | Au | Hg | Tl |
| --- | --- | --- | --- | --- | --- | --- | --- |
| 600 | 47% | 30% | 47% | 41% | 48% | 45% | 38% |

| T (K) | All atoms of ordering F3-298 | Au | Zn | Hg | Ag | Tl | Na |
| --- | --- | --- | --- | --- | --- | --- | --- |
| 600 | 46% | 46% | 45% | 47% | 49% | 46% | 32% |

The motion is harmonic, so the peaks are symmetric. These values have no error bar of their own. In ordering F3-106 45% of the rms force at 600 K isn't harmonic, so its values at that temperature and above are rough. In ordering F3-1 47% of the rms force at 600 K isn't harmonic, so its values at that temperature and above are rough. In ordering F3-298 46% of the rms force at 600 K isn't harmonic, so its values at that temperature and above are rough. No separate long-range electric term is added to the phonons, so the splitting of longitudinal from transverse optical modes is missing at Γ and rough near it. Neutrons are strongly absorbed by natural Hg, and that absorption is left out.

## Fermi surface and conduction of Na4Tl2Zn12Ag3Hg3Au36 (F3)

The bands are VASP's, in r²SCAN, with a Hubbard U where the polymorph has one.

The values are those of state F3-1, which stands for 36% of the polymorph at 300 K. The other orderings are left out.

The cell, in Å, is the one relaxed in r²SCAN+rVV10, with 60 atoms. Tensors are in its Cartesian frame.

```
    9.6931    -0.0032    -0.0317
    1.9016    10.4053     0.0178
    2.8080     0.5649    10.1864
```

The density was found in r²SCAN without spin polarisation or U, in VASP, with plane waves to 500 eV on a 4×3×3 mesh. The levels were then calculated on a 6×6×6 mesh, at 112 distinct points, and BoltzTraP2's Fourier series carried them to a 55×49×49 one. All that took 9124 s on 60 CPUs (AMD EPYC). These are the levels of the 8 bands that come nearest to the Fermi level, in eV from VASP's value of it, at the 112 points where one is nearest.

| k | Band 499 | Band 500 | Band 501 | Band 502 | Band 503 | Band 504 | Band 505 | Band 506 |
| --- | --- | --- | --- | --- | --- | --- | --- | --- |
| (0.167, 0, 0) | −0.378 | −0.271 | −0.196 | 0.000 | 0.045 | 0.097 | 0.302 | 0.344 |
| (−0.333, 0.333, 0.167) | −0.375 | −0.099 | −0.049 | 0.000 | 0.131 | 0.190 | 0.308 | 0.488 |
| (0.5, 0.333, 0) | −0.222 | −0.146 | −0.002 | 0.124 | 0.144 | 0.220 | 0.333 | 0.469 |
| (−0.333, 0.5, 0.167) | −0.508 | −0.445 | −0.203 | 0.002 | 0.226 | 0.370 | 0.477 | 0.525 |
| (0.5, 0.5, 0.5) | −0.709 | −0.507 | −0.172 | −0.158 | 0.002 | 0.150 | 0.406 | 0.448 |
| (0.5, 0.333, 0.167) | −0.400 | −0.220 | −0.108 | 0.003 | 0.080 | 0.117 | 0.342 | 0.599 |
| (0, 0.167, 0) | −0.249 | −0.184 | −0.132 | −0.041 | 0.004 | 0.224 | 0.390 | 0.553 |
| (0.5, −0.333, 0.167) | −0.378 | −0.305 | −0.169 | −0.106 | −0.004 | 0.207 | 0.244 | 0.367 |
| (0, −0.167, 0.167) | −0.242 | −0.175 | −0.004 | 0.015 | 0.202 | 0.296 | 0.400 | 0.486 |
| (0.167, 0.333, 0.333) | −0.491 | −0.148 | 0.006 | 0.232 | 0.526 | 0.601 | 0.644 | 0.940 |
| (−0.333, 0.5, 0.333) | −0.361 | −0.341 | −0.106 | −0.006 | 0.085 | 0.170 | 0.376 | 0.555 |
| (0, 0, 0.333) | −0.224 | −0.148 | −0.056 | −0.007 | 0.281 | 0.352 | 0.537 | 0.589 |
| (−0.333, 0.167, 0.333) | −0.348 | −0.307 | −0.209 | −0.060 | −0.007 | 0.175 | 0.194 | 0.349 |
| (−0.167, 0.167, 0) | −0.343 | −0.264 | −0.184 | −0.073 | 0.008 | 0.205 | 0.321 | 0.458 |
| (0.333, 0.5, 0) | −0.421 | −0.324 | −0.205 | −0.130 | −0.008 | 0.180 | 0.298 | 0.441 |
| (0, 0.333, 0.167) | −0.536 | −0.291 | −0.008 | 0.075 | 0.300 | 0.813 | 0.888 | 0.964 |
| (−0.333, −0.167, 0.167) | −0.214 | −0.110 | −0.057 | 0.009 | 0.102 | 0.240 | 0.274 | 0.454 |
| (0.333, 0.333, 0.5) | −0.566 | −0.307 | −0.148 | −0.120 | 0.010 | 0.141 | 0.342 | 0.825 |
| (−0.333, 0.167, 0.5) | −0.408 | −0.357 | −0.289 | −0.155 | −0.030 | −0.012 | 0.174 | 0.363 |
| (0.167, 0.167, 0.167) | −0.370 | −0.289 | −0.183 | −0.013 | 0.034 | 0.199 | 0.438 | 0.561 |
| (0, −0.167, 0.333) | −0.153 | 0.013 | 0.103 | 0.170 | 0.285 | 0.359 | 0.455 | 0.572 |
| (0.333, 0.167, 0.333) | −0.447 | −0.363 | −0.118 | −0.014 | 0.079 | 0.249 | 0.371 | 0.530 |
| (−0.167, −0.333, 0.333) | −0.247 | −0.184 | −0.068 | −0.015 | 0.220 | 0.308 | 0.390 | 0.580 |
| (0.167, 0.333, 0.5) | −0.462 | −0.086 | −0.015 | 0.117 | 0.343 | 0.595 | 0.647 | 0.733 |
| (0.5, −0.167, 0.167) | −0.285 | −0.187 | −0.081 | 0.016 | 0.086 | 0.171 | 0.284 | 0.364 |
| (0, 0, 0) | −0.359 | −0.305 | −0.138 | −0.065 | −0.017 | 0.044 | 0.524 | 0.603 |
| (−0.167, −0.167, 0.167) | −0.302 | −0.282 | −0.220 | −0.018 | 0.099 | 0.203 | 0.340 | 0.439 |
| (−0.167, 0.5, 0.333) | −0.252 | −0.071 | −0.018 | 0.057 | 0.167 | 0.328 | 0.376 | 0.403 |
| (0, 0.5, 0.333) | −0.218 | −0.152 | −0.056 | −0.019 | 0.209 | 0.414 | 0.492 | 0.828 |
| (0.333, −0.333, 0.333) | −0.638 | −0.379 | −0.105 | −0.019 | 0.049 | 0.097 | 0.238 | 0.425 |
| (−0.333, 0, 0.167) | −0.440 | −0.344 | −0.130 | −0.076 | −0.021 | 0.159 | 0.282 | 0.382 |
| (0.333, 0.5, 0.167) | −0.544 | −0.364 | −0.264 | −0.062 | −0.022 | 0.143 | 0.193 | 0.450 |
| (0.333, 0.333, 0.333) | −0.526 | −0.232 | −0.139 | −0.024 | 0.150 | 0.311 | 0.411 | 0.688 |
| (0.167, 0.167, 0.5) | −0.194 | −0.170 | 0.024 | 0.177 | 0.335 | 0.421 | 0.447 | 0.513 |
| (0.5, 0, 0) | −0.305 | −0.211 | −0.074 | 0.025 | 0.291 | 0.367 | 0.505 | 0.638 |
| (0.167, 0.167, 0.333) | −0.285 | −0.137 | 0.025 | 0.104 | 0.270 | 0.332 | 0.665 | 0.794 |
| (0.167, 0.333, 0.167) | −0.501 | −0.401 | −0.162 | 0.026 | 0.098 | 0.187 | 0.381 | 0.734 |
| (0.333, −0.333, 0.167) | −0.455 | −0.369 | −0.203 | −0.139 | 0.026 | 0.051 | 0.223 | 0.280 |
| (0.333, −0.167, 0.167) | −0.384 | −0.269 | −0.106 | 0.026 | 0.167 | 0.312 | 0.407 | 0.481 |
| (−0.167, 0.333, 0.333) | −0.308 | −0.144 | −0.026 | 0.094 | 0.175 | 0.330 | 0.492 | 0.724 |
| (0.5, −0.167, 0.333) | −0.572 | −0.431 | −0.322 | −0.139 | 0.026 | 0.110 | 0.154 | 0.498 |
| (0.167, −0.333, 0.333) | −0.353 | −0.200 | 0.027 | 0.097 | 0.318 | 0.362 | 0.445 | 0.594 |
| (−0.167, −0.333, 0.167) | −0.417 | −0.300 | −0.093 | −0.028 | 0.131 | 0.334 | 0.503 | 0.569 |
| (−0.167, 0.167, 0.5) | −0.260 | −0.141 | −0.028 | 0.162 | 0.284 | 0.566 | 0.589 | 0.658 |
| (0.5, 0.333, 0.5) | −0.627 | −0.499 | −0.284 | −0.256 | −0.028 | 0.225 | 0.438 | 0.585 |
| (0.333, 0.333, 0.167) | −0.439 | −0.364 | −0.252 | −0.040 | 0.029 | 0.294 | 0.344 | 0.623 |
| (0.5, 0.5, 0.167) | −0.530 | −0.360 | −0.294 | −0.229 | −0.078 | 0.029 | 0.108 | 0.450 |
| (−0.333, −0.167, 0.333) | −0.517 | −0.393 | −0.325 | 0.029 | 0.171 | 0.362 | 0.423 | 0.522 |
| (0.5, 0.167, 0) | −0.108 | 0.030 | 0.118 | 0.153 | 0.213 | 0.341 | 0.396 | 0.564 |
| (0.333, 0, 0.167) | −0.287 | −0.214 | −0.082 | 0.030 | 0.226 | 0.319 | 0.382 | 0.494 |
| (−0.167, 0, 0.167) | −0.372 | −0.273 | −0.180 | −0.060 | 0.030 | 0.125 | 0.222 | 0.333 |
| (−0.167, 0.5, 0.167) | −0.396 | −0.128 | −0.051 | 0.030 | 0.247 | 0.479 | 0.590 | 0.800 |
| (0.167, −0.167, 0.167) | −0.210 | −0.142 | −0.062 | 0.030 | 0.095 | 0.297 | 0.325 | 0.448 |
| (−0.167, 0.333, 0.5) | −0.434 | −0.131 | 0.030 | 0.116 | 0.160 | 0.283 | 0.388 | 0.561 |
| (0.333, 0, 0.333) | −0.371 | −0.218 | −0.173 | −0.112 | −0.031 | 0.152 | 0.342 | 0.397 |
| (0.167, 0.333, 0) | −0.372 | −0.277 | −0.090 | −0.051 | 0.032 | 0.117 | 0.225 | 0.370 |
| (0, 0.167, 0.167) | −0.219 | −0.088 | −0.032 | 0.065 | 0.148 | 0.367 | 0.556 | 0.681 |
| (0, 0, 0.5) | −0.321 | −0.225 | −0.120 | 0.032 | 0.191 | 0.368 | 0.708 | 0.777 |
| (0.167, 0.5, 0.167) | −0.427 | −0.228 | −0.127 | −0.033 | 0.097 | 0.231 | 0.508 | 0.648 |
| (0, 0.167, 0.333) | −0.205 | −0.033 | 0.068 | 0.292 | 0.399 | 0.494 | 0.625 | 0.738 |
| (0.333, 0.167, 0) | −0.153 | 0.034 | 0.088 | 0.204 | 0.321 | 0.396 | 0.480 | 0.581 |
| (0, 0, 0.167) | −0.346 | −0.180 | −0.094 | 0.035 | 0.097 | 0.255 | 0.337 | 0.441 |
| (0.333, 0.5, 0.333) | −0.470 | −0.315 | −0.191 | −0.035 | 0.043 | 0.129 | 0.444 | 0.454 |
| (0.5, 0, 0.167) | −0.239 | −0.220 | −0.136 | −0.051 | 0.036 | 0.273 | 0.343 | 0.448 |
| (−0.167, 0.333, 0.167) | −0.491 | −0.249 | −0.038 | 0.185 | 0.423 | 0.574 | 0.612 | 0.733 |
| (0.167, 0, 0.167) | −0.370 | −0.210 | −0.120 | −0.040 | 0.064 | 0.172 | 0.312 | 0.457 |
| (0, 0.5, 0.167) | −0.239 | −0.108 | 0.041 | 0.153 | 0.346 | 0.616 | 0.747 | 0.783 |
| (−0.333, 0, 0.333) | −0.472 | −0.377 | −0.271 | −0.134 | −0.042 | 0.104 | 0.235 | 0.451 |
| (0, 0.333, 0) | −0.337 | −0.179 | 0.043 | 0.177 | 0.255 | 0.335 | 0.492 | 0.687 |
| (−0.167, 0, 0.333) | −0.446 | −0.370 | −0.205 | −0.043 | 0.285 | 0.412 | 0.483 | 0.695 |
| (0.5, 0.167, 0.167) | −0.044 | 0.045 | 0.086 | 0.139 | 0.172 | 0.221 | 0.342 | 0.434 |
| (−0.333, 0.167, 0.167) | −0.305 | −0.224 | −0.044 | 0.045 | 0.105 | 0.223 | 0.321 | 0.484 |
| (0.167, 0.5, 0.5) | −0.396 | −0.100 | −0.045 | 0.147 | 0.264 | 0.330 | 0.403 | 0.601 |
| (0.167, 0, 0.333) | −0.290 | −0.188 | −0.173 | −0.046 | 0.049 | 0.220 | 0.277 | 0.427 |
| (0.5, 0.333, 0.333) | −0.303 | −0.180 | −0.144 | −0.110 | −0.046 | 0.263 | 0.319 | 0.394 |
| (0.333, 0.167, 0.5) | −0.561 | −0.373 | −0.293 | −0.075 | 0.047 | 0.176 | 0.339 | 0.461 |
| (0.5, 0, 0.333) | −0.412 | −0.306 | −0.248 | −0.166 | −0.101 | 0.049 | 0.099 | 0.276 |
| (−0.333, 0.333, 0.333) | −0.410 | −0.288 | −0.164 | −0.120 | 0.049 | 0.335 | 0.395 | 0.523 |
| (0.5, −0.333, 0.333) | −0.663 | −0.500 | −0.418 | −0.405 | −0.267 | 0.054 | 0.617 | 0.685 |
| (0, −0.333, 0.167) | −0.091 | 0.055 | 0.102 | 0.174 | 0.241 | 0.346 | 0.423 | 0.579 |
| (0.5, 0.5, 0.333) | −0.657 | −0.485 | −0.256 | −0.223 | −0.055 | 0.109 | 0.398 | 0.453 |
| (−0.167, −0.167, 0.333) | −0.336 | −0.116 | −0.089 | 0.055 | 0.269 | 0.296 | 0.406 | 0.670 |
| (−0.333, 0.333, 0.5) | −0.495 | −0.429 | −0.185 | 0.056 | 0.127 | 0.224 | 0.417 | 0.472 |
| (0, 0.5, 0) | −0.198 | −0.061 | 0.085 | 0.220 | 0.337 | 0.371 | 0.445 | 0.569 |
| (0.333, −0.167, 0.333) | −0.466 | −0.345 | −0.290 | −0.154 | −0.061 | 0.301 | 0.408 | 0.546 |
| (0.5, 0.167, 0.333) | −0.388 | −0.377 | −0.270 | −0.063 | 0.138 | 0.249 | 0.261 | 0.364 |
| (0.333, 0, 0.5) | −0.492 | −0.356 | −0.269 | −0.145 | 0.065 | 0.163 | 0.241 | 0.342 |
| (0.167, 0, 0.5) | −0.342 | −0.276 | −0.156 | 0.066 | 0.143 | 0.233 | 0.587 | 0.658 |
| (0, −0.333, 0.333) | −0.280 | −0.236 | −0.179 | 0.067 | 0.244 | 0.475 | 0.519 | 0.625 |
| (0.333, 0.167, 0.167) | −0.362 | −0.306 | −0.197 | 0.069 | 0.135 | 0.399 | 0.597 | 0.651 |
| (−0.333, −0.333, 0.167) | −0.407 | −0.381 | −0.248 | 0.071 | 0.267 | 0.438 | 0.489 | 0.594 |
| (0.5, 0, 0.5) | −0.451 | −0.424 | −0.358 | −0.260 | −0.142 | −0.112 | 0.071 | 0.112 |
| (0.167, 0.167, 0) | −0.492 | −0.381 | −0.225 | −0.081 | 0.072 | 0.275 | 0.378 | 0.549 |
| (0.167, 0.5, 0.333) | −0.487 | −0.277 | −0.173 | −0.072 | 0.387 | 0.444 | 0.736 | 0.930 |
| (0, 0.333, 0.5) | −0.335 | −0.158 | 0.073 | 0.147 | 0.273 | 0.472 | 0.520 | 0.630 |
| (0.167, −0.333, 0.167) | −0.285 | −0.179 | −0.075 | 0.158 | 0.229 | 0.357 | 0.523 | 0.628 |
| (0.167, 0.5, 0) | −0.408 | −0.115 | −0.078 | 0.090 | 0.131 | 0.250 | 0.494 | 0.549 |
| (0.5, 0.167, 0.5) | −0.655 | −0.369 | −0.289 | −0.237 | −0.174 | 0.080 | 0.142 | 0.380 |
| (0.333, 0, 0) | −0.361 | −0.297 | −0.219 | −0.081 | 0.323 | 0.358 | 0.498 | 0.627 |
| (0, 0.167, 0.5) | −0.153 | −0.108 | 0.083 | 0.206 | 0.306 | 0.369 | 0.641 | 0.840 |
| (−0.333, −0.333, 0.333) | −0.526 | −0.369 | −0.212 | 0.090 | 0.294 | 0.372 | 0.492 | 0.644 |
| (−0.167, 0.167, 0.167) | −0.456 | −0.244 | −0.225 | −0.091 | 0.164 | 0.306 | 0.437 | 0.602 |
| (0.333, 0.333, 0) | −0.430 | −0.309 | −0.211 | −0.092 | 0.223 | 0.430 | 0.499 | 0.667 |
| (0.333, 0.5, 0.5) | −0.574 | −0.394 | −0.184 | −0.095 | 0.239 | 0.385 | 0.419 | 0.529 |
| (−0.167, 0.167, 0.333) | −0.292 | −0.164 | −0.096 | 0.145 | 0.216 | 0.382 | 0.480 | 0.669 |
| (−0.333, 0.167, 0) | −0.264 | −0.216 | −0.104 | 0.107 | 0.140 | 0.281 | 0.348 | 0.447 |
| (0.5, 0.5, 0) | −0.450 | −0.406 | −0.239 | −0.185 | 0.107 | 0.258 | 0.313 | 0.340 |
| (−0.333, 0.333, 0) | −0.288 | −0.235 | −0.185 | −0.125 | 0.120 | 0.190 | 0.313 | 0.578 |
| (0, 0.333, 0.333) | −0.254 | −0.193 | 0.121 | 0.247 | 0.381 | 0.634 | 0.783 | 0.944 |
| (−0.167, 0.333, 0) | −0.386 | −0.233 | 0.124 | 0.251 | 0.296 | 0.427 | 0.486 | 0.565 |
| (0, 0.5, 0.5) | −0.433 | −0.319 | −0.236 | 0.125 | 0.187 | 0.254 | 0.345 | 0.726 |
| (0.167, −0.167, 0.333) | −0.304 | −0.282 | −0.161 | 0.194 | 0.232 | 0.322 | 0.425 | 0.475 |

For the density VASP printed:

```
       N       E                     dE             d eps       ncg     rms          rms(c)
DAV:   1    -0.223873772426E+04   -0.22387E+04   -0.24754E+01 34890   0.359E+01    0.218E+01
DAV:   2    -0.223783072422E+04    0.90700E+00   -0.57613E+00 38955   0.242E+01    0.152E+01
DAV:   3    -0.223788052455E+04   -0.49800E-01   -0.12410E+00 38265   0.117E+01    0.436E+00
DAV:   4    -0.223786100956E+04    0.19515E-01   -0.42751E-01 36480   0.808E+00    0.127E+00
DAV:   5    -0.223785865971E+04    0.23499E-02   -0.90713E-02 38550   0.230E+00    0.546E-01
DAV:   6    -0.223786019429E+04   -0.15346E-02   -0.28065E-02 31620   0.157E+00    0.255E-01
DAV:   7    -0.223786054668E+04   -0.35239E-03   -0.96236E-03 22245   0.111E+00    0.984E-02
DAV:   8    -0.223786093308E+04   -0.38641E-03   -0.48719E-03 17895   0.497E-01    0.685E-02
DAV:   9    -0.223786103854E+04   -0.10545E-03   -0.18369E-03 14460   0.299E-01    0.415E-02
DAV:  10    -0.223786103785E+04    0.68443E-06   -0.60972E-04 14190   0.191E-01    0.218E-02
DAV:  11    -0.223786103725E+04    0.60757E-06   -0.27893E-04 13500   0.122E-01    0.988E-03
DAV:  12    -0.223786103728E+04   -0.39465E-07   -0.10366E-04 12540   0.653E-02
   1 F= -.22378610E+04 E0= -.22378294E+04  d E =-.632767E-01
```

### The Fermi surface

Counting the electrons on the fine mesh at 300 K puts the Fermi level +4 meV from VASP's. The sheets are:

| Band | Share of the zone filled | States per eV and cell | Speed (10⁶ m/s) | Width (eV) |
| --- | --- | --- | --- | --- |
| 500 | 0.979 | 0.770 | 0.42 | 0.56 |
| 501 | 0.842 | 3.65 | 0.37 | 0.54 |
| 502 | 0.493 | 6.79 | 0.32 | 0.70 |
| 503 | 0.169 | 3.80 | 0.34 | 0.79 |
| 504 | 0.017 | 0.673 | 0.34 | 0.92 |

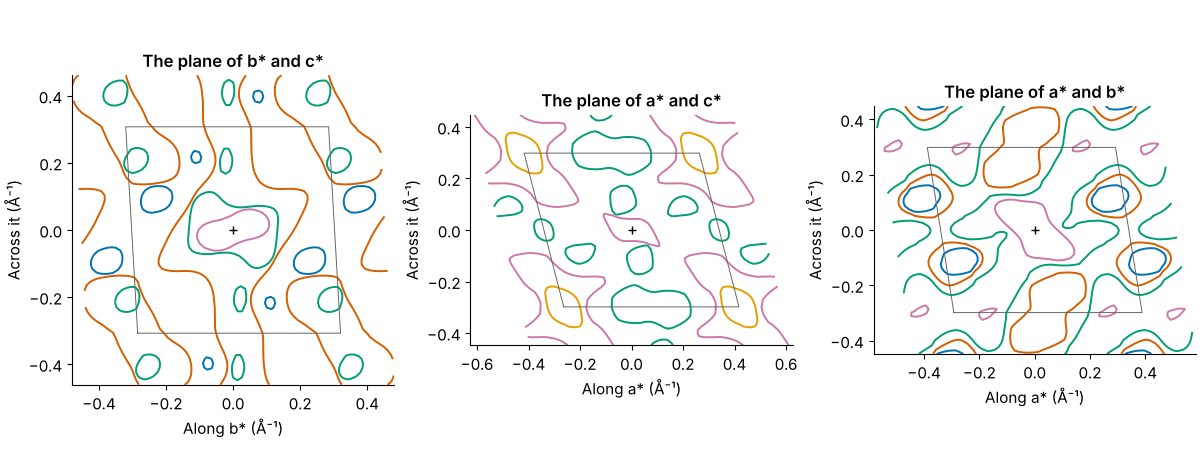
The Fermi surface of Na4Tl2Zn12Ag3Hg3Au36 (F3), cut by three planes through Γ, which the cross marks. The grey outline is one cell of the reciprocal lattice, whose a*, b* and c* lie along the Cartesian directions (0.95, −0.17, −0.25), (0.00, 1.00, −0.06) and (0.00, 0.00, 1.00). Colours tell the bands apart.

### Conduction

With one time τ between collisions, σ/τ = e² ∑ vv (−∂f/∂E) over a unit volume. At 300 K, in 10¹⁹ S/(m s), it is:

```
   10.980    -0.034     0.001
   -0.034    10.330    -0.369
    0.001    -0.369     7.578
```

Each principal value gives a plasma energy ħ√(σ/τε₀). With one free path λ instead, σ/λ is the same sum with each term over its speed. In 10¹⁴ S/m² it is:

```
    2.884    -0.024     0.068
   -0.024     2.705    -0.081
    0.068    -0.081     2.147
```

5 bands cross the Fermi level, with 0.26 states per eV and atom and a root mean square speed of 0.34×10⁶ m/s. The unscreened plasma energies along the principal axes are 1.9, 2.3 and 2.3 eV. The product of the resistivity and the free path is 39×10⁻¹⁶ Ω m², the inverse of the mean σ/λ, which is for grains side by side.

| T (K) | Fermi level (meV) | States per eV and atom | σ/τ (S/(m s)) | σ/τ on the coarser mesh | S (μV/K) | S on the coarser mesh |
| --- | --- | --- | --- | --- | --- | --- |
| 300 | +4 | 0.263 | 9.63×10¹⁹ | 2.96×10¹⁹ | −1.5 | −10.5 |
| 600 | +6 | 0.258 | 9.60×10¹⁹ | 2.91×10¹⁹ | −2.1 | −26.0 |
| 900 | +7 | 0.256 | 9.63×10¹⁹ | 2.90×10¹⁹ | −3.8 | −34.3 |

### Limits

The cell has an odd number of electrons, so without spin polarisation it must come out as a metal. A doubled cell or magnetic order may open a gap, and this calculation tried neither. With the bands that adjoin them, those at the Fermi level span at least 2.5 eV. A large cell folds its bands, so one band's width doesn't show that the electrons are localised. Two bands touch within 0.1 eV of the Fermi level. The Fourier series rounds that crossing, which tends to make the density of states too high and the speeds too low. Spin–orbit coupling, which is strong on Au, Hg and Tl, may split bands and reshape the sheets. A mesh twice as coarse, on the same density, changes the mean σ/τ by 69%, and a Fourier series smooths the places where bands cross. Spin–orbit coupling is left out. The time between collisions wasn't calculated, since that needs the coupling to phonons, so no resistivity is predicted. One time for all carriers often gives a metal's Seebeck coefficient the wrong sign.
